# Simulated properties of TlPPo3, polymorph S3

The nominal charges in TlPPo3 are Tl +1, P +5 and Po -2. A structure search gave the polymorphs and their orderings their names. “The learned potential” is the interatomic potential of that search. PET-MAD and PET-OMat are open learned potentials, and are named wherever they're used. Our DFT code, like VASP, is a plane-wave DFT code. These logs supplement a report on the compound, whose other calculations supply the inputs that aren't derived here.

S3, an ordered state, as partly relaxed in r²SCAN+rVV10 with no U, in fractional coordinates:
P1; a 6.478, b 13.520, c 16.587, α 93.1, β 99.0, γ 102.7
Tl 0.538 0.633 0.652
Tl 0.157 0.031 0.943
Tl 0.486 0.140 0.642
Tl 0.279 0.102 0.168
Tl 0.086 0.569 0.838
Tl 0.459 0.587 0.266
Tl 0.597 0.075 0.836
Tl 0.791 0.082 0.276
Po 0.192 0.326 0.457
Po 0.787 0.584 0.465
Po 0.656 0.340 0.261
Po 0.856 0.803 0.847
Po 0.701 0.405 0.678
Po 0.742 0.565 0.058
Po 0.888 0.818 0.446
Po 0.557 0.073 0.453
Po 0.784 0.826 0.247
Po 0.739 0.335 0.860
Po 0.871 0.889 0.667
Po 0.045 0.104 0.748
Po 0.696 0.339 0.457
Po 0.282 0.582 0.457
Po 0.147 0.330 0.259
Po 0.367 0.820 0.846
Po 0.200 0.404 0.679
Po 0.243 0.568 0.052
Po 0.397 0.834 0.444
Po 0.076 0.097 0.469
Po 0.275 0.835 0.244
Po 0.246 0.331 0.861
Po 0.362 0.870 0.661
Po 0.757 0.068 0.050
P 0.617 0.358 0.090
P 0.873 0.769 0.017
P 0.686 0.857 0.077
P 0.808 0.275 0.028
P 0.123 0.358 0.090
P 0.369 0.773 0.015
P 0.185 0.861 0.076
P 0.305 0.267 0.031
Tl has 5 to 8 Po at 3.34–4.16 Å (uncounted ones from 4.12); P has 1 or 2 Po at 2.80–2.99 Å; P–P contacts of 2.17–2.18 Å; Po–Po contacts of 3.02–3.24 Å.
By those neighbours, the Tl polyhedra share corners, edges and faces with one another and form a three-dimensional network; the P polyhedra share corners with one another and form isolated groups. All the bonds between cations and anions together form isolated groups and a three-dimensional network.

A calculation below may use another cell or other axes, or relax the structure again.

## Charges and bonding of TlPPo3 in polymorph S3

It is one ordered structure, in space group P1.

Bader's analysis divides space at the surfaces across which the electron density has no gradient, so that each nucleus has a basin. The basins were found in the density of all electrons, rebuilt from the projector-augmented waves, with the weights of Yu and Trinkle in critic2. The smooth valence density was then added up in them, since a grid can't resolve the cusps at the nuclei.

The cell has 40 atoms, and these vectors in Å, which fix the axes x, y and z and all fractional coordinates: a₁ = (6.4780, -0.0238, -0.0205); a₂ = (-2.9328, 13.1983, 0.0328); a₃ = (-2.5357, -1.5370, 16.3201). The density is that of r²SCAN+rVV10 in VASP at 600 eV, on a 6×3×2 mesh of k-points, and is tabulated on a grid of 96×200×240 points.

```
       N       E                     dE             d eps       ncg     rms          rms(c)
DAV:   1    -0.190408863447E+04   -0.19041E+04   -0.93501E+00 17224   0.183E+01    0.252E+00
DAV:   2    -0.190394479100E+04    0.14384E+00   -0.25767E+00 20392   0.132E+01    0.205E+00
DAV:   3    -0.190391700821E+04    0.27783E-01   -0.56646E-01 20368   0.446E+00    0.196E+00
DAV:   4    -0.190393077467E+04   -0.13766E-01   -0.13735E-01 20672   0.168E+00    0.164E+00
DAV:   5    -0.190393762209E+04   -0.68474E-02   -0.46718E-02 20688   0.172E+00    0.286E-01
DAV:   6    -0.190393545583E+04    0.21663E-02   -0.17898E-02 21072   0.925E-01    0.113E-01
DAV:   7    -0.190393539975E+04    0.56074E-04   -0.38982E-03 20040   0.446E-01    0.657E-02
DAV:   8    -0.190393544208E+04   -0.42331E-04   -0.12237E-03 19592   0.214E-01    0.467E-02
DAV:   9    -0.190393545591E+04   -0.13825E-04   -0.25255E-04 18192   0.104E-01    0.232E-02
DAV:  10    -0.190393545596E+04   -0.46144E-07   -0.38571E-05 11024   0.482E-02
   1 F= -.19039355E+04 E0= -.19038965E+04  d E =-.779897E-01
```

This is critic2's table, with the atoms in order of atomic number. Volumes are in bohr³, each of 0.14818 Å³. The last column has the valence electrons in each basin, and the columns cp, ncp and mult, which label the sites, aren't used. Nor are Pop and Lap, the sums of the whole density and its Laplacian, which the cusps spoil.

```
* Integrated atomic properties
# Integrable properties 1 to 4
# Id   cp   ncp   Name  Z   mult     Volume            Pop             Lap          electrons
  1    1    1      P    15  --   1.43159561E+02  1.49320789E+01 -3.99331182E-02  5.21650851E+00
  2    2    2      P    15  --   1.46853198E+02  1.54977069E+01  1.04213899E-01  5.21465007E+00
  3    3    3      P    15  --   1.44282437E+02  1.49104595E+01  5.54485076E-01  5.19945145E+00
  4    4    4      P    15  --   1.45046101E+02  1.50617345E+01 -1.56876087E+00  5.20887136E+00
  5    5    5      P    15  --   1.42899921E+02  1.49388196E+01 -9.26630205E+00  5.21939203E+00
  6    6    6      P    15  --   1.43573726E+02  1.48472215E+01  3.46149537E+00  5.21702311E+00
  7    7    7      P    15  --   1.48501015E+02  1.51484932E+01  4.80428508E-01  5.20104945E+00
  8    8    8      P    15  --   1.52463934E+02  1.48105975E+01 -4.29055025E-01  5.21554344E+00
  9    9    9      Tl   81  --   2.48738012E+02  7.47088070E+01 -3.73194854E+00  1.46272495E+01
  10   10   10     Tl   81  --   2.04796013E+02  8.59936637E+01 -2.04226153E+00  1.46167271E+01
  11   11   11     Tl   81  --   2.21591683E+02  8.34669977E+01 -2.91625450E+00  1.46133932E+01
  12   12   12     Tl   81  --   2.23831498E+02  7.54721563E+01  1.64220688E+00  1.45578797E+01
  13   13   13     Tl   81  --   2.48226041E+02  8.01135792E+01  3.01316032E+00  1.45876714E+01
  14   14   14     Tl   81  --   2.40119230E+02  7.69883528E+01 -2.21153123E-01  1.45657273E+01
  15   15   15     Tl   81  --   2.07117653E+02  7.59128950E+01 -1.77546357E+00  1.46458876E+01
  16   16   16     Tl   81  --   2.23249266E+02  7.55554969E+01  1.21440265E-01  1.46295007E+01
  17   17   17     Po   84  --   2.43014040E+02  7.86202959E+01 -4.86099693E+00  1.79619388E+01
  18   18   18     Po   84  --   2.87815248E+02  7.75711831E+01  3.16540869E+00  1.80602659E+01
  19   19   19     Po   84  --   2.66204726E+02  8.26400343E+01  6.36881327E+01  1.79825537E+01
  20   20   20     Po   84  --   2.63620925E+02  7.78459176E+01  1.83834119E+01  1.79922362E+01
  21   21   21     Po   84  --   2.79296628E+02  8.62493855E+01  8.08320446E+00  1.82111770E+01
  22   22   22     Po   84  --   2.92393388E+02  9.55939569E+01 -1.25718770E+01  1.78862879E+01
  23   23   23     Po   84  --   2.59447724E+02  8.03368235E+01  1.24643770E+00  1.81063479E+01
  24   24   24     Po   84  --   2.78717710E+02  7.72235701E+01  8.39850304E-01  1.81600914E+01
  25   25   25     Po   84  --   2.59110723E+02  8.32968608E+01 -4.27517009E+00  1.79786038E+01
  26   26   26     Po   84  --   2.51197122E+02  8.19489880E+01 -5.32263045E+00  1.79669439E+01
  27   27   27     Po   84  --   2.61230636E+02  8.30278262E+01  1.88868116E+00  1.80526321E+01
  28   28   28     Po   84  --   2.82503732E+02  7.87508237E+01  3.02239953E+00  1.82223661E+01
  29   29   29     Po   84  --   2.58061296E+02  8.52542410E+01 -5.83275171E+00  1.81248967E+01
  30   30   30     Po   84  --   2.85941227E+02  7.84059708E+01 -3.28091872E+00  1.82534992E+01
  31   31   31     Po   84  --   2.54426908E+02  1.48870302E+02 -4.02652267E+01  1.79887441E+01
  32   32   32     Po   84  --   2.49823902E+02  9.92555011E+01 -1.67031770E+01  1.79988342E+01
  33   33   33     Po   84  --   2.96686788E+02  9.36431206E+01 -7.12271905E+00  1.82115587E+01
  34   34   34     Po   84  --   2.48374905E+02  7.68580346E+01  1.24988573E+01  1.78868694E+01
  35   35   35     Po   84  --   2.45076905E+02  7.87398499E+01 -1.80650443E+00  1.79914149E+01
  36   36   36     Po   84  --   2.80436008E+02  7.72787938E+01 -1.00778615E+00  1.81542723E+01
  37   37   37     Po   84  --   2.77845978E+02  7.75972900E+01  6.64429014E+00  1.79956325E+01
  38   38   38     Po   84  --   2.51390248E+02  7.89031832E+01  3.91654500E+00  1.79298063E+01
  39   39   39     Po   84  --   2.83967138E+02  8.81420214E+01 -5.39739251E+00  1.82458380E+01
  40   40   40     Po   84  --   2.64458398E+02  8.07159533E+01 -2.31636607E+00  1.81006644E+01
------------------------------------------------------------------------------------------------
  Sum                            9.40549159E+03  2.79512899E+03  2.60547139E-12  5.92000001E+02
```

critic2 took 17.2 s, reading the grids included, with 16 threads (AMD EPYC).

The basins hold 592.000 of the cell's 592 valence electrons, and fill 1393.75 of its 1393.75 Å³. An atom's charge is the valence count that the calculation gives it, less the electrons N in its basin. Its radius is that of a sphere of the basin's volume.

| Site | Atoms | Fractional position | Valence | N | Charge (e) | Volume (Å³) | Radius (Å) |
| --- | --- | --- | --- | --- | --- | --- | --- |
| Tl1 | 1 | 0.538 0.633 0.652 | 15 | 14.627 | +0.373 | 36.86 | 2.06 |
| Tl2 | 1 | 0.157 0.031 0.943 | 15 | 14.617 | +0.383 | 30.35 | 1.93 |
| Tl3 | 1 | 0.486 0.140 0.642 | 15 | 14.613 | +0.387 | 32.84 | 1.99 |
| Tl4 | 1 | 0.279 0.102 0.168 | 15 | 14.558 | +0.442 | 33.17 | 1.99 |
| Tl5 | 1 | 0.086 0.569 0.838 | 15 | 14.588 | +0.412 | 36.78 | 2.06 |
| Tl6 | 1 | 0.459 0.587 0.266 | 15 | 14.566 | +0.434 | 35.58 | 2.04 |
| Tl7 | 1 | 0.597 0.075 0.836 | 15 | 14.646 | +0.354 | 30.69 | 1.94 |
| Tl8 | 1 | 0.791 0.082 0.276 | 15 | 14.630 | +0.370 | 33.08 | 1.99 |
| Po1 | 1 | 0.192 0.326 0.457 | 18 | 17.962 | +0.038 | 36.01 | 2.05 |
| Po2 | 1 | 0.787 0.584 0.465 | 18 | 18.060 | -0.060 | 42.65 | 2.17 |
| Po3 | 1 | 0.656 0.340 0.261 | 18 | 17.983 | +0.017 | 39.45 | 2.11 |
| Po4 | 1 | 0.856 0.803 0.847 | 18 | 17.992 | +0.008 | 39.06 | 2.10 |
| Po5 | 1 | 0.701 0.405 0.678 | 18 | 18.211 | -0.211 | 41.39 | 2.15 |
| Po6 | 1 | 0.742 0.565 0.058 | 18 | 17.886 | +0.114 | 43.33 | 2.18 |
| Po7 | 1 | 0.888 0.818 0.446 | 18 | 18.106 | -0.106 | 38.45 | 2.09 |
| Po8 | 1 | 0.557 0.073 0.453 | 18 | 18.160 | -0.160 | 41.30 | 2.14 |
| Po9 | 1 | 0.784 0.826 0.247 | 18 | 17.979 | +0.021 | 38.40 | 2.09 |
| Po10 | 1 | 0.739 0.335 0.860 | 18 | 17.967 | +0.033 | 37.22 | 2.07 |
| Po11 | 1 | 0.871 0.889 0.667 | 18 | 18.053 | -0.053 | 38.71 | 2.10 |
| Po12 | 1 | 0.045 0.104 0.748 | 18 | 18.222 | -0.222 | 41.86 | 2.15 |
| Po13 | 1 | 0.696 0.339 0.457 | 18 | 18.125 | -0.125 | 38.24 | 2.09 |
| Po14 | 1 | 0.282 0.582 0.457 | 18 | 18.253 | -0.253 | 42.37 | 2.16 |
| Po15 | 1 | 0.147 0.330 0.259 | 18 | 17.989 | +0.011 | 37.70 | 2.08 |
| Po16 | 1 | 0.367 0.820 0.846 | 18 | 17.999 | +0.001 | 37.02 | 2.07 |
| Po17 | 1 | 0.200 0.404 0.679 | 18 | 18.212 | -0.212 | 43.96 | 2.19 |
| Po18 | 1 | 0.243 0.568 0.052 | 18 | 17.887 | +0.113 | 36.81 | 2.06 |
| Po19 | 1 | 0.397 0.834 0.444 | 18 | 17.991 | +0.009 | 36.32 | 2.05 |
| Po20 | 1 | 0.076 0.097 0.469 | 18 | 18.154 | -0.154 | 41.56 | 2.15 |
| Po21 | 1 | 0.275 0.835 0.244 | 18 | 17.996 | +0.004 | 41.17 | 2.14 |
| Po22 | 1 | 0.246 0.331 0.861 | 18 | 17.930 | +0.070 | 37.25 | 2.07 |
| Po23 | 1 | 0.362 0.870 0.661 | 18 | 18.246 | -0.246 | 42.08 | 2.16 |
| Po24 | 1 | 0.757 0.068 0.050 | 18 | 18.101 | -0.101 | 39.19 | 2.11 |
| P1 | 1 | 0.617 0.358 0.090 | 5 | 5.216 | -0.216 | 21.21 | 1.72 |
| P2 | 1 | 0.873 0.769 0.017 | 5 | 5.215 | -0.215 | 21.76 | 1.73 |
| P3 | 1 | 0.686 0.857 0.077 | 5 | 5.199 | -0.199 | 21.38 | 1.72 |
| P4 | 1 | 0.808 0.275 0.028 | 5 | 5.209 | -0.209 | 21.49 | 1.72 |
| P5 | 1 | 0.123 0.358 0.090 | 5 | 5.219 | -0.219 | 21.18 | 1.72 |
| P6 | 1 | 0.369 0.773 0.015 | 5 | 5.217 | -0.217 | 21.28 | 1.72 |
| P7 | 1 | 0.185 0.861 0.076 | 5 | 5.201 | -0.201 | 22.01 | 1.74 |
| P8 | 1 | 0.305 0.267 0.031 | 5 | 5.215 | -0.215 | 22.59 | 1.75 |

For an error bar the charges were found again in r²SCAN with lighter settings: 500 eV, a 4×2×2 mesh, a grid of 80×160×200 points and no rVV10.

```
* Integrated atomic properties
# Integrable properties 1 to 4
# Id   cp   ncp   Name  Z   mult     Volume            Pop             Lap          electrons
  1    1    1      P    15  --   1.43312878E+02  1.52416714E+01 -1.53698717E+00  5.22257894E+00
  2    2    2      P    15  --   1.46838280E+02  1.52017367E+01  3.99975095E-01  5.21542152E+00
  3    3    3      P    15  --   1.44126772E+02  1.54003681E+01 -6.32234234E-01  5.19397794E+00
  4    4    4      P    15  --   1.44866461E+02  1.48791864E+01 -1.27668325E+00  5.20296358E+00
  5    5    5      P    15  --   1.43026776E+02  1.55617844E+01  1.68567012E-01  5.22665322E+00
  6    6    6      P    15  --   1.43608888E+02  1.49681210E+01  1.14061380E+00  5.21701043E+00
  7    7    7      P    15  --   1.48576092E+02  1.61579516E+01  1.76245968E-01  5.20376232E+00
  8    8    8      P    15  --   1.52274503E+02  1.48210430E+01 -6.58281568E-01  5.20688525E+00
  9    9    9      Tl   81  --   2.48232986E+02  7.44434650E+01 -3.02871240E+00  1.46225152E+01
  10   10   10     Tl   81  --   2.04677655E+02  7.41490782E+01 -4.36173025E-01  1.46124982E+01
  11   11   11     Tl   81  --   2.21408481E+02  7.47314107E+01 -2.05049034E+00  1.46082648E+01
  12   12   12     Tl   81  --   2.23610054E+02  7.35892910E+01 -4.56688333E-01  1.45534484E+01
  13   13   13     Tl   81  --   2.47477307E+02  7.61110633E+01  3.23737283E+00  1.45800472E+01
  14   14   14     Tl   81  --   2.39670121E+02  8.63240300E+01 -8.35161134E+00  1.45601640E+01
  15   15   15     Tl   81  --   2.07027264E+02  8.80466014E+01  2.75359399E+00  1.46423416E+01
  16   16   16     Tl   81  --   2.23128369E+02  8.30029958E+01  7.41802823E-01  1.46271913E+01
  17   17   17     Po   84  --   2.42238956E+02  7.88263906E+01 -4.49010567E+00  1.79368031E+01
  18   18   18     Po   84  --   2.87029460E+02  7.86824461E+01 -7.67989195E+00  1.80524325E+01
  19   19   19     Po   84  --   2.66253903E+02  7.72200499E+01  1.59493810E+01  1.79807345E+01
  20   20   20     Po   84  --   2.63690807E+02  7.70717178E+01  3.89065156E+00  1.79834189E+01
  21   21   21     Po   84  --   2.79696246E+02  8.48019598E+01  4.39321791E+00  1.82227755E+01
  22   22   22     Po   84  --   2.92940776E+02  7.68387515E+01  7.71135056E-02  1.79042315E+01
  23   23   23     Po   84  --   2.59603097E+02  1.29350921E+02 -4.08193165E+01  1.81014165E+01
  24   24   24     Po   84  --   2.78734192E+02  7.73482961E+01  6.71627623E+00  1.81690541E+01
  25   25   25     Po   84  --   2.59284701E+02  7.73342305E+01  1.51606067E+00  1.79818286E+01
  26   26   26     Po   84  --   2.51339972E+02  8.18208928E+01 -6.23194936E+00  1.79647083E+01
  27   27   27     Po   84  --   2.61439194E+02  7.68571795E+01  8.25531221E+00  1.80561366E+01
  28   28   28     Po   84  --   2.82457926E+02  7.72935090E+01  1.42133595E+00  1.82242963E+01
  29   29   29     Po   84  --   2.58391018E+02  7.68994730E+01  9.52493923E-01  1.81233625E+01
  30   30   30     Po   84  --   2.86943402E+02  7.72917818E+01  2.89648095E+00  1.82832862E+01
  31   31   31     Po   84  --   2.54487103E+02  8.46705806E+01 -3.29200960E+00  1.79855263E+01
  32   32   32     Po   84  --   2.49685346E+02  8.32152594E+01 -1.33350561E+00  1.79909553E+01
  33   33   33     Po   84  --   2.97197587E+02  8.55054404E+01  1.35002060E+00  1.82233324E+01
  34   34   34     Po   84  --   2.48620969E+02  7.66400364E+01 -1.02346293E+00  1.79015568E+01
  35   35   35     Po   84  --   2.44376206E+02  7.73466973E+01  3.85608000E+01  1.79688978E+01
  36   36   36     Po   84  --   2.80389506E+02  7.77627404E+01 -2.60379062E+00  1.81593425E+01
  37   37   37     Po   84  --   2.78184932E+02  7.82098782E+01  3.80520857E+00  1.80003146E+01
  38   38   38     Po   84  --   2.51524777E+02  8.37574327E+01  7.78509789E-01  1.79271381E+01
  39   39   39     Po   84  --   2.84436182E+02  8.97908889E+01 -1.30913701E+01  1.82574862E+01
  40   40   40     Po   84  --   2.64682446E+02  8.25653981E+01 -1.87770256E-01  1.81052353E+01
------------------------------------------------------------------------------------------------
  Sum                            9.40549159E+03  2.71973175E+03 -1.62668767E-11  5.91999994E+02
```

critic2 took 10.1 s, reading the grids included, with 16 threads (AMD EPYC).

The error bar is the size of the change in each element's mean. It covers the settings, but neither the functional nor the choice of how to divide space.

| Element | First run (e) | Lighter settings (e) | ± |
| --- | --- | --- | --- |
| Tl | +0.395 | +0.399 | 0.005 |
| Po | -0.061 | -0.063 | 0.002 |
| P | -0.212 | -0.211 | 0.000 |

Hirshfeld's rule divides space otherwise. It shares the density at each point among the atoms in proportion to their free, neutral densities, and usually gives smaller charges. Here it was applied to the smooth valence density of the first run.

```
* Integrated atomic properties
# Integrable properties 1 to 4
# Id   cp   ncp   Name  Z   mult     Volume            Pop             Lap          electrons
  1    1    1      P    15  --   1.37111168E+02  1.47580565E+01 -4.73514838E-02  5.04428428E+00
  2    2    2      P    15  --   1.39873146E+02  1.53246302E+01 -5.92240738E-02  5.04331113E+00
  3    3    3      P    15  --   1.37137964E+02  1.47501902E+01 -6.71261829E-02  5.04094830E+00
  4    4    4      P    15  --   1.37246586E+02  1.48956692E+01 -7.40716979E-02  5.04460709E+00
  5    5    5      P    15  --   1.36101687E+02  1.47628596E+01 -5.73318718E-02  5.04516559E+00
  6    6    6      P    15  --   1.36766667E+02  1.46771027E+01 -6.01465702E-02  5.04862079E+00
  7    7    7      P    15  --   1.40743461E+02  1.50242329E+01 -7.54810421E-02  5.07771078E+00
  8    8    8      P    15  --   1.42963358E+02  1.46857823E+01 -1.04869947E-01  5.09132700E+00
  9    9    9      Tl   81  --   2.86885103E+02  7.49904051E+01  2.56739757E-01  1.49102878E+01
  10   10   10     Tl   81  --   2.27497320E+02  8.62806178E+01  2.44369108E-01  1.49044768E+01
  11   11   11     Tl   81  --   2.53600251E+02  8.37608469E+01  2.82715035E-01  1.49085054E+01
  12   12   12     Tl   81  --   2.51591027E+02  7.57675958E+01  3.00452105E-01  1.48533131E+01
  13   13   13     Tl   81  --   2.87850121E+02  8.04057911E+01  2.77363027E-01  1.48810360E+01
  14   14   14     Tl   81  --   2.84306105E+02  7.73103019E+01  3.41812858E-01  1.48884551E+01
  15   15   15     Tl   81  --   2.30259407E+02  7.61817967E+01  2.39300317E-01  1.49160146E+01
  16   16   16     Tl   81  --   2.52505725E+02  7.58382095E+01  2.71697887E-01  1.49132441E+01
  17   17   17     Po   84  --   2.44883500E+02  7.86158859E+01 -2.33274429E-02  1.79577144E+01
  18   18   18     Po   84  --   2.75847576E+02  7.75402869E+01 -4.82349954E-02  1.80292192E+01
  19   19   19     Po   84  --   2.59526058E+02  8.26597307E+01 -5.67519510E-02  1.80012513E+01
  20   20   20     Po   84  --   2.55086027E+02  7.78462120E+01 -6.01902062E-02  1.79913311E+01
  21   21   21     Po   84  --   2.65260945E+02  8.61000025E+01 -1.13541217E-01  1.80610073E+01
  22   22   22     Po   84  --   2.82069853E+02  9.56960840E+01 -3.50092801E-02  1.79870066E+01
  23   23   23     Po   84  --   2.54034505E+02  8.02449549E+01 -9.38573695E-02  1.80146237E+01
  24   24   24     Po   84  --   2.64893584E+02  7.71160815E+01 -7.48066040E-02  1.80516658E+01
  25   25   25     Po   84  --   2.55950070E+02  8.33128651E+01 -2.58949448E-02  1.79932226E+01
  26   26   26     Po   84  --   2.48784500E+02  8.19685442E+01 -1.32702997E-02  1.79851964E+01
  27   27   27     Po   84  --   2.57223927E+02  8.29464709E+01 -7.68430455E-02  1.79713161E+01
  28   28   28     Po   84  --   2.67448208E+02  7.86223504E+01 -9.57245077E-02  1.80926664E+01
  29   29   29     Po   84  --   2.51179890E+02  8.51540511E+01 -1.03161471E-01  1.80248428E+01
  30   30   30     Po   84  --   2.68915901E+02  7.82484673E+01 -1.22594466E-01  1.80951060E+01
  31   31   31     Po   84  --   2.50123644E+02  1.48878068E+02 -4.58597526E-02  1.79952418E+01
  32   32   32     Po   84  --   2.44490035E+02  9.92521977E+01 -3.67910591E-02  1.79941547E+01
  33   33   33     Po   84  --   2.77586578E+02  9.34983496E+01 -1.23470506E-01  1.80663296E+01
  34   34   34     Po   84  --   2.49957400E+02  7.69320732E+01 -1.85490404E-02  1.79589486E+01
  35   35   35     Po   84  --   2.45722304E+02  7.87218446E+01 -3.31017631E-02  1.79736050E+01
  36   36   36     Po   84  --   2.68315026E+02  7.71705299E+01 -8.39013556E-02  1.80452372E+01
  37   37   37     Po   84  --   2.68417820E+02  7.76141465E+01 -6.97678979E-02  1.80116823E+01
  38   38   38     Po   84  --   2.49507847E+02  7.89214031E+01 -3.08102284E-02  1.79474767E+01
  39   39   39     Po   84  --   2.66021839E+02  8.79853735E+01 -1.40097494E-01  1.80888059E+01
  40   40   40     Po   84  --   2.51805462E+02  8.06689252E+01 -1.43290321E-01  1.80510418E+01
------------------------------------------------------------------------------------------------
  Sum                            9.40549159E+03  2.79512899E+03  5.63514357E-09  5.92000001E+02
```

critic2 took 30.9 s, reading the grids included, with 16 threads (AMD EPYC).

| Element | Valence | Mean N | Hirshfeld charge (e) | Bader charge (e) |
| --- | --- | --- | --- | --- |
| Tl | 15 | 14.897 | +0.103 | +0.395 |
| Po | 18 | 18.016 | -0.016 | -0.061 |
| P | 5 | 5.054 | -0.054 | -0.212 |

The nominal charges are oxidation states that were assumed with the composition, and not calculated, so they need not be this structure's. Against them the mean Bader charges are Tl +0.39 for +1 (39%), Po -0.06 for -2 (3%) and P -0.21 for +5 (the opposite sign).

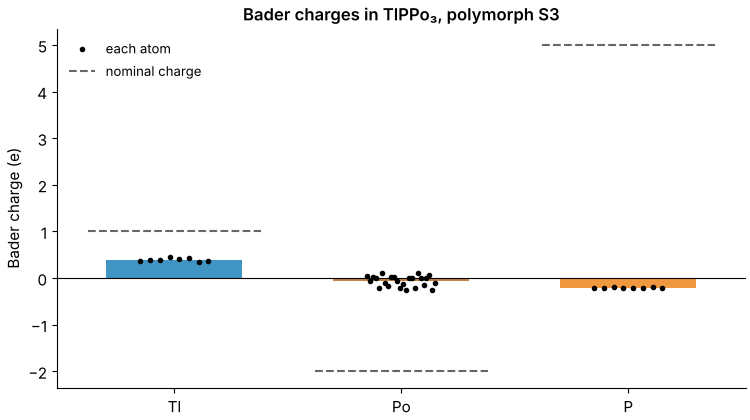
The Bader charge of each atom (dots) and each element's mean (bars), with the assumed nominal charges (dashed).

Neighbours are pairs with no third atom in the sphere that they span, and within 1.2 times either atom's nearest distance, with each distance scaled by the two covalent radii. A contact with under a fifth of the density of the densest one between the same elements is left out, as is one whose line dips twice. Along each pair's straight line the density of all electrons was interpolated, and its least value found. That lies close to the bond critical point of an unbent bond. It is low where closed shells touch, and higher where electrons are shared. Its place divides the distance into two radii.

| Pair | Distance (Å) | In the cell | Least density (e/Å³) | First radius (Å) | Second radius (Å) |
| --- | --- | --- | --- | --- | --- |
| P4–P5 | 2.166 | 1 | 0.833 | 1.08 | 1.08 |
| P1–P8 | 2.169 | 1 | 0.822 | 1.11 | 1.06 |
| P3–P6 | 2.170 | 1 | 0.825 | 1.08 | 1.08 |
| P5–P8 | 2.171 | 1 | 0.822 | 1.11 | 1.06 |
| P6–P7 | 2.173 | 1 | 0.821 | 1.11 | 1.06 |
| P1–P4 | 2.178 | 1 | 0.817 | 1.09 | 1.09 |
| P2–P7 | 2.179 | 1 | 0.810 | 1.11 | 1.07 |
| P2–P3 | 2.180 | 1 | 0.816 | 1.09 | 1.09 |
| Po24–P4 | 2.799 | 1 | 0.350 | 1.40 | 1.40 |
| Po15–P5 | 2.823 | 1 | 0.348 | 1.44 | 1.38 |
| Po21–P7 | 2.823 | 1 | 0.347 | 1.44 | 1.38 |
| Po3–P1 | 2.825 | 1 | 0.346 | 1.41 | 1.41 |
| Po18–P6 | 2.838 | 1 | 0.340 | 1.45 | 1.39 |
| Po6–P1 | 2.841 | 1 | 0.336 | 1.42 | 1.42 |
| Po6–P2 | 2.850 | 1 | 0.329 | 1.43 | 1.43 |
| Po24–P3 | 2.859 | 1 | 0.316 | 1.43 | 1.43 |
| Po4–P2 | 2.864 | 1 | 0.327 | 1.46 | 1.40 |
| Po9–P3 | 2.877 | 1 | 0.319 | 1.47 | 1.41 |
| Po16–P6 | 2.909 | 1 | 0.298 | 1.45 | 1.45 |
| Po18–P5 | 2.912 | 1 | 0.301 | 1.46 | 1.46 |
| Po10–P4 | 2.939 | 1 | 0.287 | 1.47 | 1.47 |
| Po22–P8 | 2.988 | 1 | 0.269 | 1.52 | 1.46 |
| Po11–Po12 | 3.024 | 1 | 0.326 | 1.54 | 1.48 |
| Po1–Po20 | 3.038 | 1 | 0.320 | 1.52 | 1.52 |
| Po2–Po7 | 3.133 | 1 | 0.273 | 1.54 | 1.60 |
| Po19–Po8 | 3.154 | 1 | 0.268 | 1.58 | 1.58 |
| Po21–Po9 | 3.164 | 1 | 0.256 | 1.58 | 1.58 |
| Po16–Po23 | 3.169 | 1 | 0.262 | 1.55 | 1.62 |
| Po10–Po22 | 3.183 | 1 | 0.252 | 1.59 | 1.59 |
| Po10–Po5 | 3.199 | 1 | 0.252 | 1.57 | 1.63 |
| Po17–Po22 | 3.221 | 1 | 0.245 | 1.64 | 1.58 |
| Po15–Po3 | 3.222 | 1 | 0.235 | 1.61 | 1.61 |
| Po16–Po4 | 3.226 | 1 | 0.234 | 1.61 | 1.61 |
| Po18–Po6 | 3.228 | 1 | 0.230 | 1.61 | 1.61 |
| Po1–Po13 | 3.230 | 1 | 0.235 | 1.61 | 1.61 |
| Po13–Po3 | 3.230 | 1 | 0.239 | 1.65 | 1.58 |
| Po13–Po2 | 3.232 | 1 | 0.232 | 1.65 | 1.58 |
| Po19–Po7 | 3.232 | 1 | 0.234 | 1.62 | 1.62 |
| Po17–Po5 | 3.235 | 1 | 0.225 | 1.62 | 1.62 |
| Po11–Po23 | 3.236 | 1 | 0.229 | 1.62 | 1.62 |
| Po14–Po2 | 3.240 | 1 | 0.225 | 1.62 | 1.62 |
| Po14–Po2 | 3.244 | 1 | 0.224 | 1.62 | 1.62 |
| Po17–Po5 | 3.244 | 1 | 0.221 | 1.62 | 1.62 |
| Po18–Po6 | 3.254 | 1 | 0.220 | 1.63 | 1.63 |
| Po20–Po8 | 3.254 | 1 | 0.221 | 1.63 | 1.63 |
| Po1–Po13 | 3.257 | 1 | 0.225 | 1.63 | 1.63 |
| Po19–Po7 | 3.260 | 1 | 0.225 | 1.63 | 1.63 |
| Po15–Po3 | 3.262 | 1 | 0.220 | 1.63 | 1.63 |
| Po11–Po23 | 3.264 | 1 | 0.218 | 1.63 | 1.63 |
| Po1–Po15 | 3.265 | 1 | 0.227 | 1.67 | 1.60 |
| Po7–Po9 | 3.267 | 1 | 0.228 | 1.67 | 1.60 |
| Po16–Po4 | 3.268 | 1 | 0.219 | 1.63 | 1.63 |
| Po20–Po8 | 3.272 | 1 | 0.215 | 1.64 | 1.64 |
| Po11–Po4 | 3.274 | 1 | 0.226 | 1.67 | 1.60 |
| Po19–Po21 | 3.290 | 1 | 0.217 | 1.68 | 1.61 |
| Po10–Po22 | 3.297 | 1 | 0.209 | 1.65 | 1.65 |
| Po21–Po9 | 3.320 | 1 | 0.199 | 1.66 | 1.66 |
| Po14–Po19 | 3.346 | 1 | 0.192 | 1.71 | 1.64 |
| Po1–Po14 | 3.386 | 1 | 0.177 | 1.66 | 1.73 |
| Po12–Po22 | 3.387 | 1 | 0.177 | 1.63 | 1.76 |
| Po13–Po8 | 3.506 | 1 | 0.146 | 1.79 | 1.72 |
| Po19–Po23 | 3.661 | 1 | 0.114 | 1.83 | 1.83 |
| Po20–Po7 | 3.675 | 1 | 0.107 | 1.80 | 1.87 |
| Po13–Po5 | 3.723 | 1 | 0.102 | 1.86 | 1.86 |
| Po1–Po17 | 3.766 | 1 | 0.098 | 1.88 | 1.88 |
| Tl4–P8 | 3.261 | 1 | 0.136 | 1.60 | 1.66 |
| Tl2–P7 | 3.274 | 1 | 0.134 | 1.64 | 1.64 |
| Tl2–P8 | 3.319 | 1 | 0.117 | 1.66 | 1.66 |
| Tl4–P7 | 3.405 | 1 | 0.099 | 1.70 | 1.70 |
| Tl3–Po8 | 3.340 | 1 | 0.165 | 1.57 | 1.77 |
| Tl1–Po14 | 3.365 | 1 | 0.160 | 1.58 | 1.78 |
| Tl7–Po12 | 3.404 | 1 | 0.152 | 1.60 | 1.80 |
| Tl8–Po20 | 3.405 | 1 | 0.148 | 1.60 | 1.80 |
| Tl2–Po4 | 3.414 | 1 | 0.147 | 1.60 | 1.81 |
| Tl7–Po10 | 3.415 | 1 | 0.149 | 1.61 | 1.81 |
| Tl2–Po12 | 3.457 | 1 | 0.141 | 1.62 | 1.83 |
| Tl2–Po24 | 3.468 | 1 | 0.135 | 1.63 | 1.84 |
| Tl8–Po9 | 3.469 | 1 | 0.137 | 1.63 | 1.84 |
| Tl5–Po16 | 3.470 | 1 | 0.133 | 1.67 | 1.80 |
| Tl1–Po17 | 3.471 | 1 | 0.130 | 1.63 | 1.84 |
| Tl7–Po16 | 3.471 | 1 | 0.130 | 1.67 | 1.80 |
| Tl1–Po5 | 3.497 | 1 | 0.122 | 1.68 | 1.82 |
| Tl8–Po8 | 3.499 | 1 | 0.123 | 1.64 | 1.85 |
| Tl6–Po9 | 3.502 | 1 | 0.123 | 1.65 | 1.86 |
| Tl3–Po20 | 3.519 | 1 | 0.117 | 1.65 | 1.87 |
| Tl5–Po10 | 3.519 | 1 | 0.116 | 1.69 | 1.83 |
| Tl6–Po14 | 3.534 | 1 | 0.116 | 1.66 | 1.87 |
| Tl3–Po5 | 3.538 | 1 | 0.119 | 1.70 | 1.84 |
| Tl3–Po12 | 3.539 | 1 | 0.118 | 1.66 | 1.88 |
| Tl4–Po24 | 3.551 | 1 | 0.120 | 1.67 | 1.88 |
| Tl5–Po18 | 3.551 | 1 | 0.118 | 1.67 | 1.88 |
| Tl7–Po24 | 3.560 | 1 | 0.116 | 1.67 | 1.89 |
| Tl6–Po18 | 3.567 | 1 | 0.114 | 1.68 | 1.89 |
| Tl5–Po5 | 3.598 | 1 | 0.103 | 1.73 | 1.87 |
| Tl6–Po15 | 3.599 | 1 | 0.106 | 1.69 | 1.91 |
| Tl3–Po23 | 3.603 | 1 | 0.109 | 1.69 | 1.91 |
| Tl5–Po22 | 3.614 | 1 | 0.098 | 1.73 | 1.88 |
| Tl5–Po17 | 3.617 | 1 | 0.102 | 1.70 | 1.92 |
| Tl1–Po11 | 3.624 | 1 | 0.093 | 1.78 | 1.85 |
| Tl1–Po23 | 3.627 | 1 | 0.102 | 1.70 | 1.92 |
| Tl6–Po2 | 3.645 | 1 | 0.099 | 1.71 | 1.93 |
| Tl4–Po3 | 3.675 | 1 | 0.095 | 1.73 | 1.95 |
| Tl8–Po15 | 3.677 | 1 | 0.093 | 1.73 | 1.95 |
| Tl4–Po15 | 3.679 | 1 | 0.092 | 1.73 | 1.95 |
| Tl8–Po24 | 3.718 | 1 | 0.089 | 1.75 | 1.97 |
| Tl7–Po12 | 3.757 | 1 | 0.087 | 1.77 | 1.99 |
| Tl7–Po23 | 3.779 | 1 | 0.082 | 1.78 | 2.00 |
| Tl8–Po3 | 3.788 | 1 | 0.081 | 1.78 | 2.01 |
| Tl5–Po4 | 3.790 | 1 | 0.077 | 1.78 | 2.01 |
| Tl2–Po16 | 3.795 | 1 | 0.077 | 1.78 | 2.01 |
| Tl1–Po2 | 3.810 | 1 | 0.076 | 1.79 | 2.02 |
| Tl6–Po21 | 3.811 | 1 | 0.075 | 1.79 | 2.02 |
| Tl6–Po3 | 3.826 | 1 | 0.073 | 1.80 | 2.03 |
| Tl1–Po4 | 3.872 | 1 | 0.067 | 1.86 | 2.01 |
| Tl4–Po21 | 3.893 | 1 | 0.068 | 1.83 | 2.06 |
| Tl3–Po12 | 3.911 | 1 | 0.067 | 1.84 | 2.07 |
| Tl2–Po24 | 3.926 | 1 | 0.065 | 1.85 | 2.08 |
| Tl4–Po24 | 4.005 | 1 | 0.056 | 1.88 | 2.12 |
| Tl6–Po6 | 4.164 | 1 | 0.045 | 1.96 | 2.21 |
| Tl3–Tl7 | 3.385 | 1 | 0.108 | 1.69 | 1.69 |
| Tl2–Tl7 | 3.547 | 1 | 0.084 | 1.77 | 1.77 |
| Tl4–Tl8 | 3.590 | 1 | 0.078 | 1.79 | 1.79 |
| Tl2–Tl4 | 3.717 | 1 | 0.059 | 1.86 | 1.86 |
| Tl4–Tl8 | 3.844 | 1 | 0.049 | 1.92 | 1.92 |
| Tl2–Tl7 | 3.974 | 1 | 0.043 | 1.99 | 1.99 |

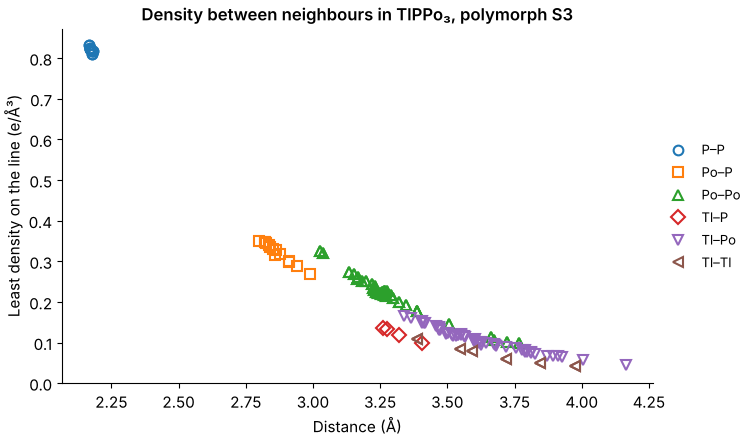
The least electron density on the straight line between each pair of neighbours, against their distance.

This is the density in e/Å³ along the densest contact of each pair of elements, against the share of the way from the first atom to the second.

| Share | P–P, 2.17 Å | Po–P, 2.80 Å | Po–Po, 3.02 Å | Tl–P, 3.26 Å | Tl–Po, 3.34 Å | Tl–Tl, 3.39 Å |
| --- | --- | --- | --- | --- | --- | --- |
| 0.15 | 13.4 | 24 | 19.6 | 14.4 | 13.5 | 12.9 |
| 0.20 | 3.47 | 9.68 | 7.03 | 5.35 | 4.84 | 4.56 |
| 0.25 | 1.37 | 3.65 | 2.53 | 1.98 | 1.76 | 1.67 |
| 0.30 | 0.993 | 1.54 | 1.14 | 0.822 | 0.739 | 0.707 |
| 0.35 | 0.912 | 0.795 | 0.658 | 0.392 | 0.367 | 0.345 |
| 0.40 | 0.872 | 0.502 | 0.455 | 0.218 | 0.221 | 0.193 |
| 0.45 | 0.844 | 0.382 | 0.361 | 0.151 | 0.17 | 0.128 |
| 0.50 | 0.833 | 0.35 | 0.327 | 0.137 | 0.171 | 0.108 |
| 0.55 | 0.845 | 0.372 | 0.341 | 0.16 | 0.211 | 0.125 |
| 0.60 | 0.874 | 0.443 | 0.417 | 0.219 | 0.299 | 0.188 |
| 0.65 | 0.916 | 0.56 | 0.607 | 0.322 | 0.463 | 0.34 |
| 0.70 | 0.997 | 0.705 | 1.09 | 0.477 | 0.792 | 0.703 |
| 0.75 | 1.38 | 0.863 | 2.52 | 0.667 | 1.64 | 1.67 |
| 0.80 | 3.47 | 1.22 | 7.04 | 0.886 | 4.52 | 4.58 |
| 0.85 | 13.4 | 4 | 19.5 | 1.92 | 14.4 | 12.9 |

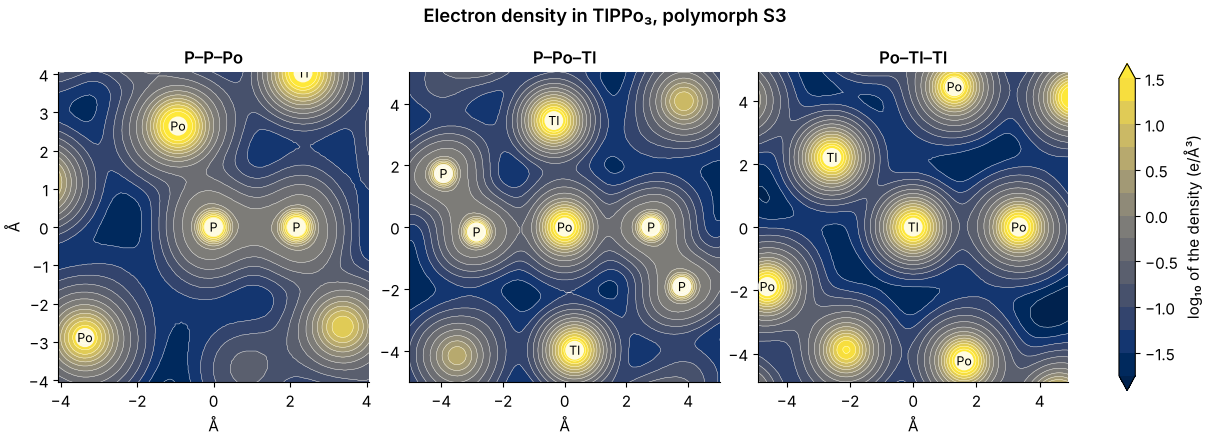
The density of all electrons in planes through P–P–Po, P–Po–Tl and Po–Tl–Tl, with contours a quarter of a decade apart. Atoms within 0.35 Å of a plane are labelled.

The electron localisation function, ELF, is near 1 where electrons pair, 0.5 in a uniform gas, and near 0 between closed shells. It was found from the smooth valence orbitals on a grid of 40×84×100 points, so it is only qualitative near a nucleus, and means nothing inside the cores. These are its values along the same lines.

| Share | P–P | Po–P | Po–Po | Tl–P | Tl–Po | Tl–Tl |
| --- | --- | --- | --- | --- | --- | --- |
| 0.25 | 0.65 | 0.28 | 0.38 | 0.28 | 0.30 | 0.33 |
| 0.30 | 0.80 | 0.42 | 0.51 | 0.38 | 0.38 | 0.42 |
| 0.35 | 0.86 | 0.42 | 0.50 | 0.33 | 0.31 | 0.38 |
| 0.40 | 0.88 | 0.35 | 0.52 | 0.22 | 0.23 | 0.29 |
| 0.45 | 0.89 | 0.35 | 0.56 | 0.16 | 0.22 | 0.17 |
| 0.50 | 0.89 | 0.46 | 0.53 | 0.20 | 0.31 | 0.11 |
| 0.55 | 0.89 | 0.64 | 0.46 | 0.42 | 0.50 | 0.15 |
| 0.60 | 0.89 | 0.80 | 0.39 | 0.72 | 0.61 | 0.26 |
| 0.65 | 0.86 | 0.89 | 0.41 | 0.86 | 0.58 | 0.36 |
| 0.70 | 0.80 | 0.92 | 0.45 | 0.91 | 0.59 | 0.41 |
| 0.75 | 0.66 | 0.91 | 0.34 | 0.91 | 0.52 | 0.32 |

| Pair | Mean ELF where the density is least |
| --- | --- |
| P–P | 0.89 |
| Po–P | 0.48 |
| Po–Po | 0.39 |
| Tl–P | 0.15 |
| Tl–Po | 0.16 |
| Tl–Tl | 0.07 |

Its maxima above 0.6 that lie over 0.45 Å from every nucleus mark bonding pairs, lone pairs, or the closed outer shell of an anion or a cation. One this close to a heavy atom can lie inside its core. In a void with almost no density the function is unreliable. Those over 0.5 Å beyond the nearest atom's covalent radius aren't listed. This is the highest beside each site.

| Nearest site | ELF | Fractional position | Distance (Å) | Next nearest | Its distance (Å) |
| --- | --- | --- | --- | --- | --- |
| P7 | 0.95 | 0.200 0.929 0.070 | 0.90 | Tl2 | 2.60 |
| P8 | 0.95 | 0.275 0.202 0.040 | 0.88 | Tl4 | 2.57 |
| P5 | 0.93 | 0.150 0.417 0.080 | 0.81 | Po18 | 2.10 |
| P3 | 0.93 | 0.700 0.917 0.070 | 0.81 | Po24 | 2.05 |
| P4 | 0.93 | 0.800 0.286 0.980 | 0.81 | Po10 | 2.14 |
| P1 | 0.93 | 0.650 0.417 0.080 | 0.81 | Po6 | 2.03 |
| P2 | 0.92 | 0.850 0.714 0.030 | 0.77 | Po6 | 2.09 |
| P6 | 0.92 | 0.350 0.774 0.970 | 0.74 | Po16 | 2.19 |
| Po6 | 0.82 | 0.800 0.595 0.150 | 1.52 | Tl6 | 3.13 |
| Po3 | 0.78 | 0.725 0.452 0.270 | 1.48 | Tl6 | 2.77 |
| Po21 | 0.78 | 0.200 0.726 0.230 | 1.43 | Tl6 | 2.81 |
| Po2 | 0.77 | 0.850 0.607 0.560 | 1.57 | Tl1 | 2.79 |
| Po4 | 0.77 | 0.775 0.690 0.820 | 1.51 | Tl5 | 2.86 |
| Po23 | 0.74 | 0.275 0.762 0.630 | 1.48 | Tl1 | 2.69 |
| Po10 | 0.74 | 0.775 0.440 0.890 | 1.44 | Tl5 | 2.64 |
| Po9 | 0.73 | 0.750 0.714 0.230 | 1.48 | Tl6 | 2.43 |
| Po18 | 0.73 | 0.200 0.524 0.970 | 1.42 | Tl5 | 2.36 |
| Po15 | 0.73 | 0.100 0.226 0.240 | 1.38 | Tl4 | 2.58 |
| Po20 | 0.73 | 0.100 0.107 0.560 | 1.49 | Tl3 | 2.58 |
| Po8 | 0.73 | 0.500 0.095 0.370 | 1.43 | Tl8 | 2.65 |
| Po12 | 0.72 | 0.950 0.155 0.680 | 1.47 | Tl3 | 2.93 |
| Po16 | 0.71 | 0.350 0.714 0.820 | 1.45 | Tl5 | 2.37 |
| Po22 | 0.71 | 0.325 0.429 0.900 | 1.39 | Tl5 | 2.84 |
| Po17 | 0.71 | 0.125 0.298 0.640 | 1.49 | Po1 | 3.16 |
| Po24 | 0.71 | 0.550 0.071 0.070 | 1.44 | Tl4 | 2.65 |
| Po14 | 0.71 | 0.200 0.560 0.370 | 1.44 | Tl6 | 2.58 |
| Po5 | 0.69 | 0.775 0.512 0.700 | 1.42 | Tl1 | 2.56 |
| Po11 | 0.64 | 0.825 0.929 0.590 | 1.43 | Po7 | 2.88 |
| Po1 | 0.62 | 0.325 0.357 0.530 | 1.36 | Po17 | 2.80 |
| Po19 | 0.61 | 0.500 0.821 0.520 | 1.37 | Po23 | 2.73 |
| Po7 | 0.61 | 0.975 0.893 0.510 | 1.38 | Po11 | 2.79 |
| Po13 | 0.61 | 0.750 0.298 0.530 | 1.39 | Po5 | 2.89 |

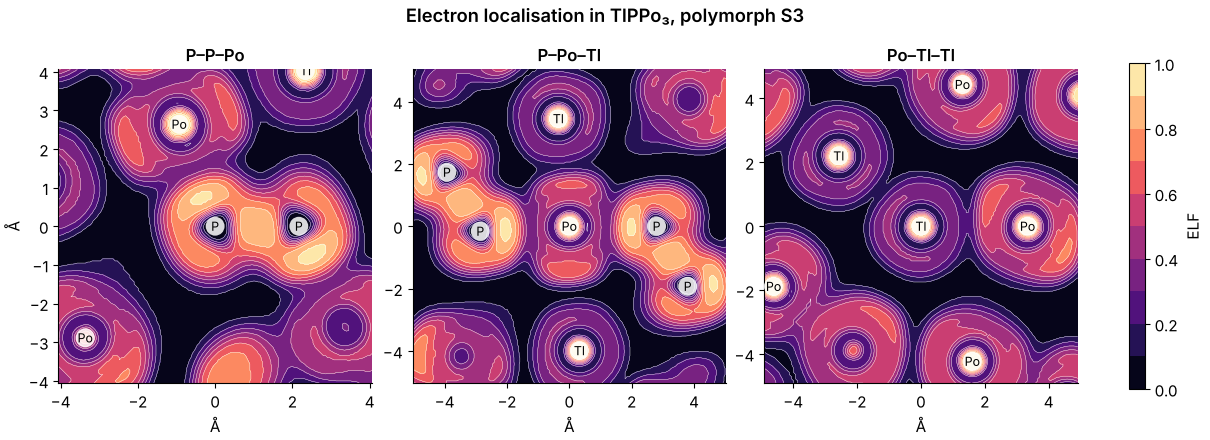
The electron localisation function of the valence electrons in planes through P–P–Po, P–Po–Tl and Po–Tl–Tl. Atoms within 0.35 Å of a plane are labelled, and values inside their cores mean nothing. Any specks or ragged edges where the density is low are numerical noise.

VASP averages an electron's electrostatic energy in the smooth density over a small sphere round each nucleus. Between atoms of one element, a lower energy tends to bind the core electrons more tightly. It isn't a core level, which also feels exchange and correlation, and the true shape of the atom's own shells inside its sphere. So calculated core levels can split by more or less. These are VASP's values in eV, with the atoms in order of atomic number.

```
 average (electrostatic) potential at core
       1-136.2100       2-136.2322       3-136.1994       4-136.1778       5-136.2138
       6-136.1817       7-135.9638       8-135.8777       9 -56.5162      10 -56.6082
      11 -56.5309      12 -56.8643      13 -56.7090      14 -56.5507      15 -56.6405
      16 -56.6526      17 -66.4962      18 -66.1488      19 -66.2891      20 -66.3741
      21 -66.0258      22 -66.3075      23 -66.2248      24 -66.1050      25 -66.3321
      26 -66.3729      27 -66.3842      28 -65.8503      29 -66.1448      30 -65.8567
      31 -66.3631      32 -66.3364      33 -65.9754      34 -66.5011      35 -66.4011
      36 -66.1403      37 -66.2231      38 -66.5084      39 -65.8681      40 -66.0043
```

| Site | Energy at the core (eV) | Below the element's mean (eV) | Madelung potential of the Bader charges (V) | Of the nominal charges (V) |
| --- | --- | --- | --- | --- |
| Tl1 | -56.516 | -0.12 | -2.24 | -54.74 |
| Tl2 | -56.608 | -0.03 | -1.68 | +52.43 |
| Tl3 | -56.531 | -0.10 | -2.30 | -57.15 |
| Tl4 | -56.864 | +0.23 | -1.83 | +49.21 |
| Tl5 | -56.709 | +0.07 | -1.77 | +2.39 |
| Tl6 | -56.551 | -0.08 | -2.39 | -5.41 |
| Tl7 | -56.641 | +0.01 | -1.08 | +5.86 |
| Tl8 | -56.653 | +0.02 | -1.31 | -2.73 |
| Po1 | -66.496 | +0.28 | -1.01 | -48.17 |
| Po2 | -66.149 | -0.07 | -0.39 | -48.02 |
| Po3 | -66.289 | +0.07 | -0.12 | +25.90 |
| Po4 | -66.374 | +0.16 | +0.34 | +34.14 |
| Po5 | -66.026 | -0.19 | +1.25 | -33.95 |
| Po6 | -66.308 | +0.09 | -1.30 | +80.01 |
| Po7 | -66.225 | +0.01 | +0.02 | -47.37 |
| Po8 | -66.105 | -0.11 | +0.79 | -43.55 |
| Po9 | -66.332 | +0.11 | -0.08 | +28.36 |
| Po10 | -66.373 | +0.15 | +0.04 | +33.31 |
| Po11 | -66.384 | +0.17 | +0.03 | -37.49 |
| Po12 | -65.850 | -0.37 | +2.15 | -10.71 |
| Po13 | -66.145 | -0.07 | +0.09 | -48.02 |
| Po14 | -65.857 | -0.36 | +1.07 | -46.23 |
| Po15 | -66.363 | +0.15 | +0.06 | +27.32 |
| Po16 | -66.336 | +0.12 | +0.38 | +33.40 |
| Po17 | -65.975 | -0.24 | +1.11 | -34.51 |
| Po18 | -66.501 | +0.28 | -1.02 | +80.61 |
| Po19 | -66.401 | +0.18 | -0.82 | -47.16 |
| Po20 | -66.140 | -0.08 | +0.68 | -46.16 |
| Po21 | -66.223 | +0.01 | -0.01 | +30.48 |
| Po22 | -66.508 | +0.29 | -0.42 | +32.61 |
| Po23 | -65.868 | -0.35 | +1.52 | -37.20 |
| Po24 | -66.004 | -0.21 | +0.92 | +94.97 |
| P1 | -136.210 | +0.08 | -0.13 | +58.23 |
| P2 | -136.232 | +0.10 | -0.03 | +59.70 |
| P3 | -136.199 | +0.07 | -0.21 | +61.96 |
| P4 | -136.178 | +0.05 | -0.16 | +62.58 |
| P5 | -136.214 | +0.08 | -0.07 | +58.56 |
| P6 | -136.182 | +0.05 | +0.05 | +60.26 |
| P7 | -135.964 | -0.17 | +0.18 | +64.39 |
| P8 | -135.878 | -0.25 | +0.30 | +65.49 |

The Madelung potentials are Ewald sums over point charges at the other nuclei. A higher one binds electrons more tightly, but it leaves out the atom's own charge and the shapes of its neighbours, so it need not follow small shifts. Their energy, E = ½ Σ qV, is -0.10 eV per atom with the Bader charges and 31.26 with the nominal ones.

## Vibrations at the zone centre, in DFT: polymorph S3 of TlPPo3

### The relaxed cell

Frequencies are curvatures of the energy at its minimum, and a low one moves a lot with a small error in the structure. So the cell and the atoms were relaxed again with the settings that give the forces: r²SCAN+rVV10 in our DFT code, with projector-augmented waves up to 500 eV and a mesh of 6×3×2 k-points through Γ. All the runs here are without spin polarisation or spin–orbit coupling, so what follows holds for the unpolarised crystal only. Our DFT code's steps follow, between which the energy can also shift slightly as the basis follows the cell. The aim was forces under 0.004 eV/Å and stresses under 0.01 GPa.

| Step | Energy above the lowest (meV/atom) | Largest force component (eV/Å) | Pressure (GPa) |
| --- | --- | --- | --- |
| 1 | 8.587 | 0.4389 | -0.148 |
| 2 | 2.185 | 0.1269 | 0.076 |
| 3 | 0.990 | 0.0600 | 0.047 |
| 4 | 0.552 | 0.0518 | -0.036 |
| 5 | 0.138 | 0.0214 | -0.018 |
| 6 | 0.005 | 0.0144 | 0.015 |
| 7 | 0.041 | 0.0071 | 0.006 |
| 8 | 0.059 | 0.0068 | -0.002 |
| 9 | 0.052 | 0.0059 | -0.002 |
| 10 | 0.036 | 0.0071 | -0.001 |
| 11 | 0.026 | 0.0087 | -0.002 |
| 12 | 0.000 | 0.0105 | 0.008 |
| 13 | 0.028 | 0.0077 | 0.000 |
| 14 | 0.052 | 0.0045 | -0.007 |
| 15 | 0.024 | 0.0047 | 0.003 |
| 16 | 0.030 | 0.0041 | 0.001 |
| 17 | 0.035 | 0.0032 | 0.001 |
| 18 | 1.409 | 0.0032 | -0.091 |
| 19 | 0.708 | 0.0138 | 0.007 |
| 20 | 0.606 | 0.0096 | 0.010 |
| 21 | 0.632 | 0.0043 | -0.003 |
| 22 | 0.617 | 0.0041 | -0.002 |
| 23 | 0.601 | 0.0012 | 0.001 |
| 24 | 1.215 | 0.0012 | -0.021 |
| 25 | 0.947 | 0.0049 | 0.009 |
| 26 | 1.007 | 0.0041 | -0.004 |
| 27 | 1.006 | 0.0016 | -0.001 |
| 28 | 1.181 | 0.0016 | -0.004 |
| 29 | 1.120 | 0.0030 | -0.001 |
| 30 | 1.164 | 0.0030 | -0.001 |
| 31 | 1.137 | 0.0028 | 0.000 |
| 32 | 1.154 | 0.0028 | 0.000 |
| 33 | 1.153 | 0.0029 | 0.001 |
| 34 | 1.145 | 0.0027 | 0.001 |
| 35 | 1.143 | 0.0027 | 0.001 |
| 36 | 1.144 | 0.0014 | 0.000 |
| 37 | 1.150 | 0.0014 | 0.000 |

The volume went from 34.844 to 34.375 Å³ per atom. The total energy at rest is -12583.9641 eV per atom, which compares only with runs of the same build and settings. The space group is P1 and the point group 1. The primitive cell that it returned, averaged over that symmetry, has these vectors, as rows in Å. They fix the Cartesian axes x, y and z of every tensor below:

```
 6.5394   0.0034  -0.0863
-3.0026  13.0308   0.0961
-2.8242  -1.4311  16.1651
```

| Atom | Fractional coordinates in the primitive cell |
| --- | --- |
| P1 | 0.63010 0.35522 0.09162 |
| P2 | 0.86227 0.77117 0.01749 |
| P3 | 0.67960 0.85797 0.07864 |
| P4 | 0.81583 0.28013 0.02282 |
| P5 | 0.13508 0.35784 0.08881 |
| P6 | 0.36027 0.77762 0.01353 |
| P7 | 0.17841 0.86327 0.07493 |
| P8 | 0.31358 0.26913 0.02764 |
| Tl1 | 0.53844 0.63302 0.65297 |
| Tl2 | 0.16739 0.03043 0.94431 |
| Tl3 | 0.48498 0.13066 0.64388 |
| Tl4 | 0.27701 0.10485 0.16779 |
| Tl5 | 0.04910 0.57401 0.82982 |
| Tl6 | 0.49936 0.58027 0.26634 |
| Tl7 | 0.60450 0.07429 0.83960 |
| Tl8 | 0.78869 0.08154 0.27548 |
| Po1 | 0.19370 0.32965 0.45699 |
| Po2 | 0.80738 0.58787 0.47191 |
| Po3 | 0.65917 0.33506 0.26630 |
| Po4 | 0.83872 0.80808 0.84645 |
| Po5 | 0.65805 0.39362 0.67174 |
| Po6 | 0.74623 0.56409 0.06577 |
| Po7 | 0.92070 0.82625 0.44597 |
| Po8 | 0.56982 0.07942 0.45462 |
| Po9 | 0.80442 0.82634 0.25264 |
| Po10 | 0.72931 0.34066 0.85474 |
| Po11 | 0.85759 0.89166 0.66995 |
| Po12 | 0.04325 0.11224 0.75042 |
| Po13 | 0.69439 0.33014 0.45730 |
| Po14 | 0.29196 0.57836 0.45496 |
| Po15 | 0.15168 0.32767 0.26322 |
| Po16 | 0.34788 0.82279 0.84126 |
| Po17 | 0.16676 0.40817 0.67792 |
| Po18 | 0.23789 0.56561 0.04712 |
| Po19 | 0.42086 0.83132 0.44192 |
| Po20 | 0.07834 0.08286 0.47090 |
| Po21 | 0.30267 0.83282 0.24827 |
| Po22 | 0.23280 0.33547 0.85660 |
| Po23 | 0.33916 0.86320 0.65586 |
| Po24 | 0.74787 0.06873 0.05068 |

On the 6×3×2 k-mesh, r²SCAN+rVV10 gives this structure no gap. The levels are filled as a metal's, with a Gaussian smearing of 0.1 eV, and the frequencies can depend on both that width and the mesh. The response to an electric field wasn't calculated, as that is done here only for gaps above 0.3 eV.

### Displaced cells and force constants

Each atom that symmetry doesn't relate to an earlier one was moved by 0.015 Å, in as many directions as its site's symmetry needs, and in both senses unless symmetry turns one into the other. That takes 240 cells, where there would be 240 without symmetry. Our DFT code returned these energies in eV (at zero smearing) and forces along x, y and z in eV/Å, with the shifts in Å:

```
at rest; energy -503358.564046
P1 -0.00019 0.00056 -0.00084
P2 0.00083 -0.00036 -0.00028
P3 -0.00080 0.00109 0.00016
P4 -0.00046 -0.00009 -0.00072
P5 0.00011 0.00125 -0.00018
P6 0.00022 0.00003 -0.00013
P7 -0.00033 0.00046 -0.00044
P8 0.00051 0.00010 -0.00063
Tl1 -0.00088 -0.00007 0.00038
Tl2 -0.00003 0.00015 -0.00007
Tl3 -0.00052 0.00019 0.00039
Tl4 -0.00021 0.00008 -0.00011
Tl5 -0.00015 -0.00032 -0.00062
Tl6 0.00056 -0.00008 -0.00038
Tl7 0.00005 -0.00003 -0.00003
Tl8 -0.00011 -0.00019 -0.00009
Po1 -0.00031 0.00060 -0.00070
Po2 0.00048 0.00138 -0.00030
Po3 0.00011 -0.00065 0.00103
Po4 -0.00028 -0.00047 -0.00006
Po5 -0.00032 0.00013 0.00058
Po6 -0.00022 -0.00049 0.00039
Po7 0.00009 -0.00109 0.00030
Po8 0.00078 -0.00020 0.00013
Po9 0.00062 -0.00041 -0.00015
Po10 -0.00032 0.00016 0.00038
Po11 0.00026 -0.00035 0.00022
Po12 -0.00034 0.00015 0.00047
Po13 0.00015 -0.00045 -0.00046
Po14 0.00040 -0.00099 0.00029
Po15 0.00037 -0.00055 0.00027
Po16 -0.00051 -0.00017 0.00066
Po17 -0.00017 -0.00004 0.00039
Po18 -0.00036 -0.00053 0.00030
Po19 0.00018 0.00113 -0.00071
Po20 0.00015 0.00057 -0.00025
Po21 0.00051 -0.00011 0.00034
Po22 0.00011 -0.00002 0.00024
Po23 -0.00025 -0.00024 0.00002
Po24 0.00022 -0.00013 0.00018

P1 moved by 0.01500 0.00001 -0.00020; energy -503358.562530
P1 -0.20396 -0.00332 0.01410
P2 0.00014 0.00126 -0.00082
P3 -0.00067 0.00473 0.00011
P4 0.09020 -0.03826 -0.05325
P5 0.02384 0.00205 -0.00270
P6 0.00029 0.00094 -0.00055
P7 -0.00014 -0.00090 -0.00090
P8 0.08182 0.04247 0.04143
Tl1 -0.00102 0.00001 0.00037
Tl2 -0.00013 0.00133 0.00061
Tl3 -0.00056 0.00000 0.00048
Tl4 -0.00013 0.00222 -0.00114
Tl5 0.00015 -0.00040 -0.00057
Tl6 0.00034 -0.00005 -0.00025
Tl7 0.00008 -0.00014 -0.00015
Tl8 -0.00016 -0.00004 -0.00038
Po1 -0.00043 0.00057 -0.00008
Po2 0.00059 0.00174 0.00022
Po3 0.00582 -0.00094 0.00023
Po4 -0.00013 -0.00082 -0.00003
Po5 -0.00078 -0.00042 0.00282
Po6 0.00908 0.00124 0.00038
Po7 0.00012 -0.00110 -0.00029
Po8 0.00066 -0.00081 0.00008
Po9 0.00073 -0.00047 0.00055
Po10 -0.00017 0.00170 -0.00539
Po11 0.00005 -0.00050 0.00035
Po12 -0.00030 0.00079 0.00011
Po13 -0.00083 -0.00004 -0.00410
Po14 0.00051 -0.00109 -0.00006
Po15 -0.00185 -0.00023 0.00210
Po16 -0.00075 -0.00040 0.00073
Po17 -0.00018 0.00088 -0.00205
Po18 -0.00535 -0.00278 0.00087
Po19 0.00012 0.00106 -0.00096
Po20 0.00023 0.00059 -0.00030
Po21 0.00061 -0.00031 0.00059
Po22 0.00168 -0.00219 0.00718
Po23 0.00005 -0.00019 0.00007
Po24 0.00041 -0.00816 0.00058

P1 moved by -0.01500 -0.00001 0.00020; energy -503358.562504
P1 0.20321 0.01031 -0.00907
P2 0.00151 -0.00206 0.00027
P3 -0.00095 -0.00258 0.00023
P4 -0.08724 0.03539 0.04827
P5 -0.02359 0.00040 0.00217
P6 0.00016 -0.00090 0.00025
P7 -0.00055 0.00179 0.00006
P8 -0.08436 -0.04521 -0.04563
Tl1 -0.00075 -0.00014 0.00040
Tl2 0.00007 -0.00100 -0.00075
Tl3 -0.00048 0.00037 0.00031
Tl4 -0.00028 -0.00208 0.00095
Tl5 -0.00045 -0.00023 -0.00065
Tl6 0.00079 -0.00011 -0.00054
Tl7 0.00003 0.00008 0.00008
Tl8 -0.00006 -0.00032 0.00021
Po1 -0.00018 0.00062 -0.00129
Po2 0.00038 0.00102 -0.00082
Po3 -0.00566 -0.00036 0.00180
Po4 -0.00040 -0.00009 -0.00016
Po5 0.00015 0.00072 -0.00171
Po6 -0.00947 -0.00221 0.00041
Po7 0.00006 -0.00108 0.00087
Po8 0.00091 0.00040 0.00018
Po9 0.00052 -0.00034 -0.00081
Po10 -0.00044 -0.00146 0.00617
Po11 0.00046 -0.00023 0.00013
Po12 -0.00038 -0.00050 0.00086
Po13 0.00111 -0.00083 0.00319
Po14 0.00031 -0.00089 0.00064
Po15 0.00268 -0.00090 -0.00153
Po16 -0.00028 0.00002 0.00056
Po17 -0.00014 -0.00094 0.00282
Po18 0.00458 0.00180 -0.00030
Po19 0.00025 0.00122 -0.00045
Po20 0.00008 0.00056 -0.00020
Po21 0.00039 0.00009 0.00008
Po22 -0.00148 0.00214 -0.00676
Po23 -0.00056 -0.00030 -0.00001
Po24 0.00004 0.00789 -0.00026

P1 moved by -0.00337 0.01462 0.00011; energy -503358.563002
P1 0.03731 -0.13331 -0.04461
P2 0.00313 0.01230 -0.00234
P3 0.00210 0.00288 -0.00132
P4 -0.05481 0.05384 0.04453
P5 -0.00756 -0.00991 -0.01262
P6 -0.00074 0.00025 0.00028
P7 0.00021 0.00192 -0.00227
P8 0.02536 0.04153 0.02530
Tl1 -0.00095 -0.00045 0.00017
Tl2 0.00011 -0.00104 -0.00075
Tl3 -0.00047 0.00043 -0.00001
Tl4 0.00072 0.00166 -0.00011
Tl5 -0.00004 -0.00067 -0.00102
Tl6 -0.00009 -0.00060 0.00109
Tl7 0.00005 0.00023 -0.00023
Tl8 0.00001 -0.00003 -0.00011
Po1 -0.00002 0.00082 -0.00025
Po2 0.00059 0.00065 -0.00069
Po3 -0.00051 0.00785 -0.01141
Po4 -0.00093 -0.00019 0.00280
Po5 -0.00063 0.00100 -0.00242
Po6 -0.00203 0.02611 -0.00821
Po7 0.00015 -0.00116 0.00072
Po8 0.00080 0.00061 0.00079
Po9 0.00070 0.00006 -0.00081
Po10 0.00127 -0.00203 0.00710
Po11 0.00019 0.00074 -0.00111
Po12 -0.00027 -0.00027 0.00043
Po13 -0.00003 -0.00271 0.00137
Po14 0.00034 -0.00139 0.00018
Po15 0.00079 0.00023 -0.00108
Po16 -0.00046 0.00006 0.00114
Po17 0.00020 0.00134 -0.00224
Po18 -0.00073 -0.00035 -0.00032
Po19 0.00005 0.00088 -0.00073
Po20 0.00007 0.00078 -0.00027
Po21 0.00071 -0.00096 0.00081
Po22 -0.00073 -0.00306 0.00502
Po23 0.00018 -0.00007 -0.00073
Po24 -0.00406 0.00209 0.00392

P1 moved by 0.00337 -0.01462 -0.00011; energy -503358.563012
P1 -0.03996 0.13203 0.04575
P2 -0.00143 -0.01273 0.00169
P3 -0.00367 -0.00070 0.00159
P4 0.05620 -0.05435 -0.04798
P5 0.00781 0.01242 0.01229
P6 0.00121 -0.00028 -0.00059
P7 -0.00096 -0.00101 0.00141
P8 -0.02468 -0.04099 -0.02702
Tl1 -0.00084 0.00030 0.00059
Tl2 -0.00020 0.00138 0.00061
Tl3 -0.00057 -0.00005 0.00081
Tl4 -0.00114 -0.00152 -0.00009
Tl5 -0.00026 0.00003 -0.00022
Tl6 0.00120 0.00045 -0.00184
Tl7 0.00007 -0.00029 0.00017
Tl8 -0.00023 -0.00034 -0.00005
Po1 -0.00058 0.00038 -0.00110
Po2 0.00038 0.00213 0.00009
Po3 0.00068 -0.00891 0.01369
Po4 0.00039 -0.00072 -0.00299
Po5 0.00000 -0.00069 0.00353
Po6 0.00186 -0.02504 0.00867
Po7 0.00003 -0.00103 -0.00013
Po8 0.00077 -0.00104 -0.00054
Po9 0.00056 -0.00088 0.00056
Po10 -0.00188 0.00228 -0.00631
Po11 0.00035 -0.00146 0.00159
Po12 -0.00042 0.00057 0.00055
Po13 0.00033 0.00182 -0.00247
Po14 0.00047 -0.00057 0.00038
Po15 -0.00007 -0.00134 0.00159
Po16 -0.00056 -0.00044 0.00017
Po17 -0.00054 -0.00139 0.00304
Po18 -0.00006 -0.00061 0.00090
Po19 0.00032 0.00139 -0.00070
Po20 0.00023 0.00036 -0.00024
Po21 0.00030 0.00073 -0.00010
Po22 0.00096 0.00300 -0.00454
Po23 -0.00068 -0.00041 0.00080
Po24 0.00459 -0.00244 -0.00359

P1 moved by -0.00257 -0.00130 0.01472; energy -503358.563053
P1 0.04351 -0.02713 -0.14562
P2 0.00075 -0.00321 -0.00138
P3 -0.00131 -0.00233 -0.00054
P4 -0.05887 0.03368 0.06388
P5 -0.00241 -0.01137 -0.01317
P6 0.00080 0.00039 0.00088
P7 0.00028 0.00075 -0.00062
P8 0.02240 0.02381 0.04244
Tl1 -0.00067 0.00011 0.00080
Tl2 -0.00041 0.00063 0.00076
Tl3 -0.00034 0.00038 0.00026
Tl4 -0.00174 -0.00077 -0.00187
Tl5 -0.00027 -0.00024 -0.00032
Tl6 0.00012 0.00137 -0.00093
Tl7 0.00006 -0.00022 0.00022
Tl8 0.00016 -0.00159 -0.00011
Po1 -0.00251 0.00053 -0.00080
Po2 0.00039 0.00062 -0.00068
Po3 -0.00247 -0.00861 0.02512
Po4 -0.00064 -0.00048 0.00061
Po5 0.00011 -0.00135 0.00396
Po6 -0.00260 -0.01295 0.00985
Po7 0.00015 -0.00046 0.00127
Po8 0.00085 0.00075 -0.00011
Po9 0.00032 0.00014 -0.00083
Po10 -0.00501 0.00342 0.00219
Po11 0.00043 0.00036 -0.00045
Po12 -0.00020 -0.00059 0.00006
Po13 0.00010 -0.00203 0.01010
Po14 0.00045 -0.00053 0.00013
Po15 0.00289 -0.00020 -0.00144
Po16 -0.00040 -0.00009 0.00072
Po17 -0.00050 -0.00180 0.00290
Po18 -0.00008 -0.00283 0.00294
Po19 0.00001 0.00081 -0.00029
Po20 -0.00002 -0.00009 -0.00041
Po21 0.00066 -0.00083 0.00022
Po22 0.00450 0.00360 0.00089
Po23 -0.00006 -0.00014 -0.00025
Po24 0.00154 0.00849 -0.00042

P1 moved by 0.00257 0.00130 -0.01472; energy -503358.562837
P1 -0.04647 0.03096 0.14268
P2 0.00086 0.00227 0.00077
P3 -0.00033 0.00449 0.00092
P4 0.06076 -0.03580 -0.06643
P5 0.00267 0.01385 0.01280
P6 -0.00034 -0.00036 -0.00118
P7 -0.00095 0.00013 -0.00017
P8 -0.02152 -0.02397 -0.04318
Tl1 -0.00111 -0.00024 -0.00003
Tl2 0.00034 -0.00028 -0.00090
Tl3 -0.00071 0.00000 0.00055
Tl4 0.00129 0.00091 0.00161
Tl5 -0.00002 -0.00039 -0.00092
Tl6 0.00098 -0.00150 0.00017
Tl7 0.00005 0.00016 -0.00028
Tl8 -0.00037 0.00119 -0.00006
Po1 0.00185 0.00069 -0.00058
Po2 0.00058 0.00215 0.00007
Po3 0.00251 0.00692 -0.02161
Po4 0.00010 -0.00044 -0.00078
Po5 -0.00068 0.00159 -0.00286
Po6 0.00224 0.01231 -0.00876
Po7 0.00004 -0.00172 -0.00068
Po8 0.00072 -0.00115 0.00036
Po9 0.00093 -0.00095 0.00054
Po10 0.00445 -0.00315 -0.00153
Po11 0.00009 -0.00110 0.00091
Po12 -0.00048 0.00089 0.00089
Po13 0.00015 0.00112 -0.01052
Po14 0.00036 -0.00142 0.00043
Po15 -0.00206 -0.00092 0.00190
Po16 -0.00063 -0.00027 0.00058
Po17 0.00015 0.00173 -0.00212
Po18 -0.00067 0.00182 -0.00236
Po19 0.00036 0.00147 -0.00110
Po20 0.00032 0.00120 -0.00011
Po21 0.00034 0.00058 0.00043
Po22 -0.00434 -0.00362 -0.00050
Po23 -0.00044 -0.00035 0.00031
Po24 -0.00105 -0.00878 0.00072

P2 moved by 0.01500 0.00001 -0.00020; energy -503358.562694
P1 -0.00087 0.00281 -0.00081
P2 -0.19801 -0.00881 0.00534
P3 0.08177 -0.04002 -0.04012
P4 -0.00055 0.00264 -0.00117
P5 0.00048 0.00195 -0.00020
P6 0.02276 0.00118 -0.00181
P7 0.08554 0.05303 0.03673
P8 0.00072 -0.00114 -0.00153
Tl1 -0.00075 -0.00054 0.00030
Tl2 -0.00030 0.00104 -0.00188
Tl3 -0.00065 0.00044 0.00052
Tl4 -0.00033 0.00116 0.00062
Tl5 -0.00042 -0.00034 -0.00074
Tl6 0.00067 -0.00028 -0.00006
Tl7 0.00033 0.00028 -0.00035
Tl8 -0.00002 0.00001 0.00016
Po1 -0.00013 0.00097 -0.00103
Po2 0.00040 0.00157 -0.00004
Po3 0.00010 -0.00097 0.00163
Po4 0.00618 -0.00109 -0.00193
Po5 -0.00043 0.00033 0.00060
Po6 0.00692 -0.00113 -0.00025
Po7 -0.00031 -0.00126 0.00327
Po8 0.00080 0.00020 0.00022
Po9 0.00025 0.00006 -0.00667
Po10 -0.00030 -0.00014 0.00073
Po11 -0.00102 0.00068 -0.00077
Po12 0.00030 -0.00022 0.00175
Po13 0.00012 -0.00052 -0.00084
Po14 0.00044 -0.00143 0.00029
Po15 0.00020 -0.00112 0.00040
Po16 -0.00269 -0.00053 0.00359
Po17 -0.00024 -0.00008 0.00040
Po18 -0.00464 -0.00306 0.00052
Po19 -0.00018 0.00136 -0.00455
Po20 0.00025 0.00059 -0.00063
Po21 0.00253 -0.00070 0.00894
Po22 0.00004 -0.00015 0.00024
Po23 -0.00015 0.00017 -0.00099
Po24 0.00114 -0.00693 0.00012

P2 moved by -0.01500 -0.00001 0.00020; energy -503358.562415
P1 0.00048 -0.00161 -0.00088
P2 0.19967 0.00153 -0.01176
P3 -0.08704 0.04524 0.04343
P4 -0.00037 -0.00283 -0.00033
P5 -0.00026 0.00056 -0.00011
P6 -0.02228 -0.00098 0.00165
P7 -0.08253 -0.04880 -0.03487
P8 0.00033 0.00140 0.00026
Tl1 -0.00103 0.00039 0.00048
Tl2 0.00024 -0.00074 0.00171
Tl3 -0.00039 -0.00005 0.00028
Tl4 -0.00009 -0.00099 -0.00084
Tl5 0.00012 -0.00030 -0.00050
Tl6 0.00045 0.00012 -0.00071
Tl7 -0.00023 -0.00033 0.00028
Tl8 -0.00019 -0.00038 -0.00034
Po1 -0.00050 0.00024 -0.00036
Po2 0.00057 0.00119 -0.00057
Po3 0.00010 -0.00030 0.00049
Po4 -0.00673 0.00016 0.00178
Po5 -0.00021 -0.00006 0.00060
Po6 -0.00746 0.00008 0.00104
Po7 0.00049 -0.00090 -0.00262
Po8 0.00077 -0.00057 0.00003
Po9 0.00098 -0.00087 0.00631
Po10 -0.00033 0.00044 0.00000
Po11 0.00158 -0.00142 0.00127
Po12 -0.00096 0.00055 -0.00075
Po13 0.00018 -0.00038 -0.00011
Po14 0.00037 -0.00055 0.00028
Po15 0.00055 0.00002 0.00013
Po16 0.00161 0.00019 -0.00225
Po17 -0.00011 0.00001 0.00041
Po18 0.00401 0.00192 0.00010
Po19 0.00051 0.00092 0.00315
Po20 0.00006 0.00054 0.00014
Po21 -0.00150 0.00044 -0.00825
Po22 0.00019 0.00011 0.00018
Po23 -0.00037 -0.00066 0.00097
Po24 -0.00070 0.00669 0.00028

P2 moved by -0.00337 0.01462 0.00011; energy -503358.563020
P1 0.00152 0.01279 -0.00219
P2 0.04131 -0.13845 -0.04802
P3 -0.06401 0.06716 0.04702
P4 0.00255 0.00215 -0.00330
P5 -0.00117 0.00170 0.00031
P6 -0.00732 -0.01337 -0.01579
P7 0.02918 0.04772 0.02522
P8 0.00118 0.00089 -0.00224
Tl1 -0.00116 -0.00051 0.00030
Tl2 0.00021 0.00115 -0.00127
Tl3 -0.00064 0.00025 0.00037
Tl4 0.00033 -0.00078 -0.00024
Tl5 -0.00032 -0.00060 -0.00029
Tl6 0.00088 -0.00020 -0.00104
Tl7 0.00019 -0.00004 -0.00020
Tl8 -0.00018 0.00004 -0.00029
Po1 0.00017 0.00062 -0.00086
Po2 0.00036 0.00112 -0.00027
Po3 -0.00061 0.00003 0.00359
Po4 -0.00196 0.00952 -0.00926
Po5 -0.00031 0.00009 0.00072
Po6 -0.00288 0.01244 -0.00691
Po7 -0.00052 -0.00063 -0.00211
Po8 0.00107 0.00013 0.00005
Po9 0.00271 -0.00222 0.00731
Po10 -0.00014 0.00049 0.00058
Po11 0.00129 -0.00121 0.00029
Po12 -0.00031 0.00000 0.00112
Po13 -0.00009 -0.00047 -0.00216
Po14 0.00058 -0.00134 0.00089
Po15 0.00036 -0.00045 0.00014
Po16 0.00013 0.00022 0.00067
Po17 -0.00027 0.00034 0.00046
Po18 0.00021 -0.00028 0.00051
Po19 0.00062 0.00140 -0.00498
Po20 0.00019 0.00074 0.00006
Po21 0.00043 -0.00168 0.00903
Po22 0.00021 -0.00012 -0.00054
Po23 -0.00006 0.00015 -0.00074
Po24 -0.00380 0.00121 0.00405

P2 moved by 0.00337 -0.01462 -0.00011; energy -503358.562909
P1 -0.00196 -0.01199 0.00045
P2 -0.03699 0.13834 0.04420
P3 0.05947 -0.06392 -0.04454
P4 -0.00352 -0.00237 0.00188
P5 0.00139 0.00085 -0.00059
P6 0.00773 0.01337 0.01546
P7 -0.02934 -0.04705 -0.02548
P8 -0.00009 -0.00069 0.00101
Tl1 -0.00061 0.00036 0.00048
Tl2 -0.00026 -0.00079 0.00113
Tl3 -0.00040 0.00014 0.00043
Tl4 -0.00073 0.00094 0.00001
Tl5 0.00002 -0.00004 -0.00097
Tl6 0.00023 0.00004 0.00030
Tl7 -0.00009 -0.00002 0.00014
Tl8 -0.00004 -0.00041 0.00010
Po1 -0.00079 0.00059 -0.00052
Po2 0.00060 0.00164 -0.00033
Po3 0.00080 -0.00129 -0.00147
Po4 0.00146 -0.01060 0.00879
Po5 -0.00033 0.00018 0.00046
Po6 0.00226 -0.01455 0.00827
Po7 0.00071 -0.00156 0.00269
Po8 0.00051 -0.00051 0.00019
Po9 -0.00145 0.00138 -0.00755
Po10 -0.00051 -0.00016 0.00014
Po11 -0.00078 0.00040 0.00040
Po12 -0.00037 0.00034 -0.00013
Po13 0.00040 -0.00043 0.00121
Po14 0.00023 -0.00064 -0.00031
Po15 0.00041 -0.00065 0.00037
Po16 -0.00113 -0.00056 0.00063
Po17 -0.00008 -0.00037 0.00034
Po18 -0.00089 -0.00080 0.00010
Po19 -0.00026 0.00086 0.00358
Po20 0.00011 0.00038 -0.00056
Po21 0.00056 0.00146 -0.00838
Po22 0.00001 0.00010 0.00093
Po23 -0.00048 -0.00065 0.00076
Po24 0.00418 -0.00134 -0.00365

P2 moved by -0.00257 -0.00130 0.01472; energy -503358.562932
P1 -0.00076 -0.00305 -0.00206
P2 0.04319 -0.03189 -0.12535
P3 -0.05331 0.03712 0.05550
P4 -0.00126 -0.00416 -0.00076
P5 0.00094 0.00135 0.00039
P6 -0.00286 -0.01160 -0.01016
P7 0.01795 0.02394 0.03617
P8 0.00010 -0.00032 -0.00010
Tl1 -0.00098 -0.00023 0.00087
Tl2 -0.00063 -0.00019 -0.00113
Tl3 -0.00062 0.00045 0.00041
Tl4 -0.00016 0.00033 0.00016
Tl5 -0.00079 0.00043 -0.00064
Tl6 0.00064 0.00009 -0.00040
Tl7 -0.00021 -0.00024 0.00013
Tl8 -0.00013 -0.00082 -0.00021
Po1 -0.00046 0.00063 -0.00061
Po2 0.00037 0.00126 -0.00004
Po3 0.00023 -0.00054 0.00051
Po4 -0.00197 -0.00814 0.01890
Po5 -0.00034 0.00003 0.00044
Po6 -0.00168 -0.00926 0.01113
Po7 0.00047 -0.00193 0.00175
Po8 0.00063 -0.00045 0.00025
Po9 -0.00426 0.00308 0.00226
Po10 -0.00041 0.00094 0.00044
Po11 0.00020 -0.00683 0.01068
Po12 -0.00022 0.00227 0.00182
Po13 0.00033 -0.00017 -0.00026
Po14 0.00042 -0.00067 -0.00006
Po15 0.00052 -0.00050 0.00017
Po16 0.00239 -0.00030 -0.00025
Po17 0.00000 0.00043 0.00016
Po18 -0.00025 -0.00154 0.00070
Po19 0.00044 -0.00013 0.00247
Po20 0.00007 0.00035 0.00008
Po21 0.00342 0.00334 -0.00068
Po22 0.00033 -0.00091 -0.00018
Po23 -0.00310 -0.00029 -0.00171
Po24 0.00172 0.00811 -0.00088

P2 moved by 0.00257 0.00130 -0.01472; energy -503358.563242
P1 0.00039 0.00429 0.00044
P2 -0.03940 0.02917 0.12658
P3 0.04967 -0.03331 -0.05477
P4 0.00036 0.00395 -0.00076
P5 -0.00073 0.00116 -0.00069
P6 0.00328 0.01169 0.00999
P7 -0.01875 -0.02296 -0.03770
P8 0.00094 0.00055 -0.00121
Tl1 -0.00079 0.00006 -0.00011
Tl2 0.00060 0.00050 0.00100
Tl3 -0.00042 -0.00006 0.00037
Tl4 -0.00025 -0.00018 -0.00037
Tl5 0.00051 -0.00110 -0.00062
Tl6 0.00048 -0.00026 -0.00035
Tl7 0.00031 0.00019 -0.00020
Tl8 -0.00009 0.00045 0.00003
Po1 -0.00016 0.00057 -0.00078
Po2 0.00059 0.00148 -0.00055
Po3 -0.00004 -0.00075 0.00159
Po4 0.00154 0.00762 -0.02054
Po5 -0.00032 0.00025 0.00075
Po6 0.00115 0.00774 -0.01042
Po7 -0.00035 -0.00020 -0.00114
Po8 0.00094 0.00008 0.00000
Po9 0.00545 -0.00390 -0.00242
Po10 -0.00022 -0.00062 0.00032
Po11 0.00034 0.00635 -0.01059
Po12 -0.00046 -0.00201 -0.00087
Po13 -0.00002 -0.00072 -0.00070
Po14 0.00040 -0.00130 0.00064
Po15 0.00023 -0.00061 0.00036
Po16 -0.00349 -0.00007 0.00162
Po17 -0.00034 -0.00047 0.00063
Po18 -0.00046 0.00048 -0.00011
Po19 -0.00007 0.00240 -0.00386
Po20 0.00023 0.00080 -0.00058
Po21 -0.00236 -0.00360 0.00142
Po22 -0.00011 0.00087 0.00062
Po23 0.00266 -0.00018 0.00170
Po24 -0.00131 -0.00835 0.00126

P3 moved by 0.01500 0.00001 -0.00020; energy -503358.562441
P1 -0.00006 0.00358 -0.00103
P2 0.08706 -0.04613 -0.04414
P3 -0.20524 0.00934 0.00173
P4 -0.00365 -0.00135 0.00018
P5 -0.00055 -0.00131 0.00010
P6 0.08376 0.03766 0.04252
P7 0.02218 0.00052 -0.00110
P8 0.00065 -0.00019 -0.00078
Tl1 -0.00101 -0.00011 0.00046
Tl2 0.00031 0.00055 0.00021
Tl3 -0.00060 -0.00016 0.00039
Tl4 -0.00112 0.00012 -0.00043
Tl5 -0.00008 -0.00026 -0.00059
Tl6 0.00050 -0.00028 -0.00025
Tl7 -0.00011 0.00008 -0.00017
Tl8 -0.00005 -0.00001 -0.00018
Po1 -0.00034 0.00043 -0.00011
Po2 0.00034 0.00125 -0.00037
Po3 0.00008 -0.00016 0.00124
Po4 0.00070 0.00092 -0.00728
Po5 -0.00034 0.00013 0.00065
Po6 -0.00045 -0.00643 0.00139
Po7 -0.00090 -0.00173 0.00293
Po8 0.00090 -0.00011 0.00017
Po9 0.00591 -0.00016 -0.00009
Po10 0.00002 0.00060 0.00022
Po11 0.00038 -0.00100 0.00224
Po12 -0.00063 0.00014 0.00100
Po13 0.00009 -0.00052 -0.00068
Po14 0.00053 -0.00091 0.00020
Po15 0.00053 -0.00036 -0.00018
Po16 0.00010 -0.00198 0.00708
Po17 0.00006 0.00029 0.00014
Po18 0.00040 0.00584 -0.00043
Po19 -0.00003 0.00128 -0.00180
Po20 0.00005 0.00056 0.00003
Po21 -0.00013 -0.00085 -0.00040
Po22 -0.00009 -0.00006 0.00012
Po23 -0.00039 0.00089 -0.00284
Po24 0.01120 -0.00011 -0.00018

P3 moved by -0.01500 -0.00001 0.00020; energy -503358.562583
P1 -0.00033 -0.00246 -0.00062
P2 -0.08174 0.04226 0.04061
P3 0.20390 -0.00105 0.00491
P4 0.00274 0.00101 -0.00165
P5 0.00078 0.00379 -0.00039
P6 -0.08721 -0.04053 -0.04598
P7 -0.02286 0.00033 0.00010
P8 0.00038 0.00040 -0.00050
Tl1 -0.00076 -0.00004 0.00032
Tl2 -0.00036 -0.00024 -0.00033
Tl3 -0.00044 0.00055 0.00040
Tl4 0.00070 0.00004 0.00021
Tl5 -0.00022 -0.00038 -0.00065
Tl6 0.00063 0.00014 -0.00051
Tl7 0.00022 -0.00013 0.00012
Tl8 -0.00017 -0.00037 -0.00002
Po1 -0.00028 0.00077 -0.00129
Po2 0.00063 0.00152 -0.00023
Po3 0.00012 -0.00111 0.00085
Po4 -0.00123 -0.00187 0.00715
Po5 -0.00030 0.00014 0.00055
Po6 0.00004 0.00549 -0.00061
Po7 0.00107 -0.00043 -0.00235
Po8 0.00067 -0.00029 0.00008
Po9 -0.00454 -0.00070 -0.00019
Po10 -0.00067 -0.00030 0.00048
Po11 0.00014 0.00027 -0.00183
Po12 -0.00005 0.00016 -0.00003
Po13 0.00022 -0.00038 -0.00024
Po14 0.00028 -0.00106 0.00037
Po15 0.00022 -0.00074 0.00072
Po16 -0.00116 0.00159 -0.00574
Po17 -0.00040 -0.00035 0.00067
Po18 -0.00116 -0.00686 0.00100
Po19 0.00036 0.00097 0.00042
Po20 0.00025 0.00056 -0.00051
Po21 0.00103 0.00059 0.00107
Po22 0.00031 0.00003 0.00030
Po23 -0.00011 -0.00139 0.00284
Po24 -0.01077 0.00004 0.00052

P3 moved by -0.00337 0.01462 0.00011; energy -503358.563090
P1 0.00334 0.00250 -0.00337
P2 -0.05795 0.06498 0.04106
P3 0.04818 -0.13544 -0.04485
P4 -0.00107 0.01873 -0.00216
P5 -0.00265 0.00436 -0.00367
P6 0.02025 0.04242 0.02372
P7 -0.00472 -0.01420 -0.01408
P8 0.00020 -0.00142 -0.00180
Tl1 -0.00063 -0.00031 0.00047
Tl2 0.00044 -0.00135 -0.00247
Tl3 -0.00031 0.00029 0.00038
Tl4 0.00053 0.00077 0.00135
Tl5 -0.00030 -0.00038 -0.00100
Tl6 0.00057 -0.00011 -0.00001
Tl7 0.00002 0.00043 -0.00166
Tl8 0.00014 -0.00109 0.00233
Po1 0.00014 0.00083 -0.00129
Po2 0.00042 0.00193 0.00003
Po3 -0.00019 -0.00076 0.00100
Po4 -0.00005 -0.00246 0.00755
Po5 -0.00037 0.00071 -0.00037
Po6 -0.00527 -0.00017 0.00417
Po7 0.00048 -0.00377 -0.00077
Po8 0.00071 -0.00038 0.00018
Po9 -0.00176 0.01005 -0.00969
Po10 -0.00028 -0.00014 0.00294
Po11 -0.00030 0.00114 -0.00221
Po12 -0.00002 -0.00064 0.00086
Po13 -0.00028 -0.00060 -0.00029
Po14 0.00051 -0.00114 -0.00005
Po15 0.00032 -0.00011 0.00151
Po16 -0.00267 -0.00088 0.00575
Po17 -0.00027 -0.00002 -0.00007
Po18 0.00293 -0.00434 0.00538
Po19 -0.00094 0.00130 -0.00120
Po20 0.00008 0.00074 -0.00151
Po21 0.00127 0.00067 0.00095
Po22 0.00028 -0.00014 0.00120
Po23 0.00136 0.00084 -0.00240
Po24 -0.00215 0.01713 -0.00596

P3 moved by 0.00337 -0.01462 -0.00011; energy -503358.562841
P1 -0.00366 -0.00138 0.00162
P2 0.06257 -0.06683 -0.04387
P3 -0.05274 0.13614 0.04797
P4 0.00019 -0.01854 0.00071
P5 0.00281 -0.00193 0.00328
P6 -0.01984 -0.04189 -0.02418
P7 0.00408 0.01502 0.01321
P8 0.00082 0.00171 0.00055
Tl1 -0.00114 0.00017 0.00031
Tl2 -0.00047 0.00164 0.00226
Tl3 -0.00072 0.00009 0.00042
Tl4 -0.00093 -0.00061 -0.00152
Tl5 0.00001 -0.00026 -0.00024
Tl6 0.00057 -0.00002 -0.00075
Tl7 0.00008 -0.00047 0.00156
Tl8 -0.00035 0.00068 -0.00246
Po1 -0.00078 0.00038 -0.00011
Po2 0.00056 0.00082 -0.00063
Po3 0.00039 -0.00054 0.00112
Po4 -0.00046 0.00153 -0.00768
Po5 -0.00027 -0.00044 0.00158
Po6 0.00495 -0.00084 -0.00340
Po7 -0.00031 0.00159 0.00120
Po8 0.00087 -0.00001 0.00006
Po9 0.00307 -0.01074 0.00973
Po10 -0.00036 0.00044 -0.00226
Po11 0.00082 -0.00187 0.00264
Po12 -0.00067 0.00093 0.00012
Po13 0.00059 -0.00028 -0.00066
Po14 0.00029 -0.00083 0.00061
Po15 0.00043 -0.00100 -0.00095
Po16 0.00162 0.00053 -0.00441
Po17 -0.00008 -0.00004 0.00091
Po18 -0.00374 0.00330 -0.00482
Po19 0.00129 0.00095 -0.00018
Po20 0.00022 0.00038 0.00100
Po21 -0.00029 -0.00091 -0.00029
Po22 -0.00006 0.00012 -0.00082
Po23 -0.00186 -0.00132 0.00244
Po24 0.00248 -0.01563 0.00588

P3 moved by -0.00257 -0.00130 0.01472; energy -503358.563174
P1 -0.00063 -0.00167 -0.00143
P2 -0.04923 0.03781 0.05511
P3 0.02964 -0.03304 -0.12543
P4 0.00078 -0.00152 -0.00117
P5 -0.00035 -0.00043 -0.00137
P6 0.02398 0.02157 0.04018
P7 -0.00592 -0.01242 -0.01237
P8 0.00030 -0.00185 -0.00047
Tl1 -0.00099 -0.00040 0.00038
Tl2 -0.00071 -0.00095 0.00165
Tl3 -0.00057 0.00033 0.00072
Tl4 -0.00031 0.00006 -0.00101
Tl5 -0.00023 -0.00101 -0.00071
Tl6 0.00021 -0.00154 -0.00009
Tl7 0.00004 -0.00010 0.00012
Tl8 -0.00074 0.00225 -0.00019
Po1 -0.00016 0.00068 -0.00039
Po2 0.00048 0.00146 0.00007
Po3 0.00047 -0.00168 0.00039
Po4 -0.00429 0.00346 0.00189
Po5 -0.00019 0.00033 -0.00024
Po6 0.00304 0.00569 -0.00154
Po7 0.00094 -0.00268 0.01096
Po8 0.00087 0.00019 0.00015
Po9 0.00142 -0.00809 0.01656
Po10 -0.00036 0.00086 0.00128
Po11 0.00055 -0.00161 0.00372
Po12 -0.00027 0.00020 0.00065
Po13 -0.00014 -0.00029 0.00011
Po14 0.00030 -0.00124 -0.00003
Po15 0.00041 -0.00043 -0.00008
Po16 0.00344 0.00206 0.00145
Po17 0.00001 0.00029 -0.00039
Po18 -0.00205 0.00480 -0.00029
Po19 0.00123 0.00053 -0.00306
Po20 0.00026 0.00032 -0.00052
Po21 -0.00018 0.00007 0.00125
Po22 0.00019 -0.00053 0.00088
Po23 0.00040 -0.00070 0.00220
Po24 -0.00167 -0.01077 0.01105

P3 moved by 0.00257 0.00130 -0.01472; energy -503358.563044
P1 0.00019 0.00277 -0.00021
P2 0.05284 -0.04009 -0.05599
P3 -0.03324 0.03764 0.12420
P4 -0.00169 0.00111 -0.00036
P5 0.00061 0.00289 0.00110
P6 -0.02378 -0.02204 -0.04001
P7 0.00526 0.01333 0.01152
P8 0.00074 0.00209 -0.00078
Tl1 -0.00077 0.00025 0.00041
Tl2 0.00067 0.00127 -0.00182
Tl3 -0.00047 0.00007 0.00008
Tl4 -0.00012 0.00010 0.00079
Tl5 -0.00007 0.00038 -0.00053
Tl6 0.00090 0.00135 -0.00067
Tl7 0.00008 0.00005 -0.00018
Tl8 0.00050 -0.00255 0.00001
Po1 -0.00047 0.00052 -0.00099
Po2 0.00049 0.00129 -0.00067
Po3 -0.00026 0.00037 0.00170
Po4 0.00384 -0.00444 -0.00210
Po5 -0.00046 -0.00007 0.00144
Po6 -0.00345 -0.00670 0.00228
Po7 -0.00078 0.00053 -0.00998
Po8 0.00070 -0.00056 0.00009
Po9 0.00017 0.00675 -0.01572
Po10 -0.00028 -0.00056 -0.00056
Po11 0.00002 0.00089 -0.00334
Po12 -0.00041 0.00010 0.00032
Po13 0.00045 -0.00058 -0.00105
Po14 0.00052 -0.00074 0.00059
Po15 0.00034 -0.00067 0.00060
Po16 -0.00450 -0.00238 -0.00022
Po17 -0.00035 -0.00035 0.00119
Po18 0.00132 -0.00577 0.00082
Po19 -0.00083 0.00173 0.00170
Po20 0.00004 0.00081 0.00002
Po21 0.00108 -0.00032 -0.00066
Po22 0.00003 0.00049 -0.00045
Po23 -0.00098 0.00018 -0.00216
Po24 0.00208 0.01089 -0.01047

P4 moved by 0.01500 0.00001 -0.00020; energy -503358.562557
P1 0.08660 -0.03480 -0.04864
P2 0.00074 0.00278 -0.00088
P3 -0.00401 -0.00020 0.00075
P4 -0.20967 -0.00365 -0.00280
P5 0.09225 0.04123 0.04968
P6 -0.00075 -0.00271 0.00005
P7 0.00030 0.00075 -0.00018
P8 0.02034 0.00080 -0.00115
Tl1 -0.00106 0.00002 0.00040
Tl2 -0.00087 0.00019 -0.00002
Tl3 -0.00049 0.00010 0.00037
Tl4 -0.00002 -0.00037 0.00000
Tl5 -0.00013 -0.00033 -0.00036
Tl6 0.00060 0.00002 -0.00035
Tl7 0.00014 0.00007 0.00010
Tl8 -0.00007 -0.00022 -0.00023
Po1 -0.00077 0.00083 -0.00216
Po2 0.00042 0.00118 -0.00051
Po3 0.00069 -0.00042 -0.00449
Po4 -0.00031 -0.00052 0.00042
Po5 -0.00136 -0.00108 0.00185
Po6 -0.00043 -0.00849 0.00078
Po7 0.00001 -0.00091 0.00084
Po8 0.00096 0.00006 0.00005
Po9 0.00089 -0.00044 -0.00046
Po10 0.00564 0.00029 0.00102
Po11 0.00038 -0.00004 -0.00020
Po12 -0.00054 -0.00019 0.00052
Po13 0.00021 -0.00020 0.00117
Po14 0.00036 -0.00079 0.00036
Po15 0.00089 -0.00134 0.00573
Po16 -0.00050 -0.00013 0.00020
Po17 -0.00077 0.00040 0.00007
Po18 0.00084 0.00640 -0.00045
Po19 0.00025 0.00090 -0.00079
Po20 0.00014 0.00044 -0.00033
Po21 0.00030 -0.00013 0.00029
Po22 -0.00150 0.00016 -0.00103
Po23 -0.00030 -0.00024 0.00021
Po24 0.01057 0.00059 0.00016

P4 moved by -0.01500 -0.00001 0.00020; energy -503358.562398
P1 -0.09088 0.03873 0.05051
P2 0.00091 -0.00349 0.00026
P3 0.00239 0.00252 -0.00042
P4 0.20851 -0.00227 -0.00584
P5 -0.08798 -0.03582 -0.04666
P6 0.00118 0.00276 -0.00034
P7 -0.00095 0.00015 -0.00064
P8 -0.01930 -0.00059 0.00012
Tl1 -0.00072 -0.00015 0.00037
Tl2 0.00080 0.00011 -0.00012
Tl3 -0.00056 0.00027 0.00043
Tl4 -0.00040 0.00053 -0.00024
Tl5 -0.00017 -0.00030 -0.00087
Tl6 0.00053 -0.00017 -0.00041
Tl7 -0.00002 -0.00011 -0.00014
Tl8 -0.00016 -0.00016 0.00003
Po1 0.00013 0.00037 0.00080
Po2 0.00055 0.00159 -0.00008
Po3 -0.00051 -0.00085 0.00648
Po4 -0.00023 -0.00042 -0.00058
Po5 0.00075 0.00131 -0.00064
Po6 -0.00001 0.00752 0.00004
Po7 0.00016 -0.00127 -0.00027
Po8 0.00061 -0.00046 0.00020
Po9 0.00036 -0.00036 0.00021
Po10 -0.00634 0.00002 -0.00024
Po11 0.00015 -0.00067 0.00066
Po12 -0.00015 0.00048 0.00043
Po13 0.00009 -0.00069 -0.00202
Po14 0.00044 -0.00118 0.00022
Po15 -0.00011 0.00026 -0.00525
Po16 -0.00053 -0.00023 0.00108
Po17 0.00044 -0.00045 0.00070
Po18 -0.00155 -0.00745 0.00107
Po19 0.00012 0.00136 -0.00064
Po20 0.00017 0.00070 -0.00017
Po21 0.00071 -0.00010 0.00039
Po22 0.00181 -0.00016 0.00144
Po23 -0.00019 -0.00024 -0.00014
Po24 -0.01009 -0.00104 0.00023

P4 moved by -0.00337 0.01462 0.00011; energy -503358.563096
P1 -0.05694 0.05482 0.04383
P2 0.00343 0.00181 -0.00344
P3 -0.00125 0.01953 0.00013
P4 0.04641 -0.12717 -0.05110
P5 0.02097 0.03990 0.02219
P6 -0.00239 0.00326 -0.00331
P7 -0.00047 -0.00065 -0.00234
P8 -0.00446 -0.01285 -0.01228
Tl1 -0.00073 -0.00026 0.00056
Tl2 -0.00055 0.00038 0.00120
Tl3 -0.00054 0.00018 0.00072
Tl4 -0.00109 -0.00067 -0.00144
Tl5 -0.00034 -0.00030 -0.00089
Tl6 0.00069 0.00014 -0.00066
Tl7 0.00034 0.00010 0.00316
Tl8 -0.00011 0.00012 -0.00120
Po1 0.00045 0.00072 -0.00359
Po2 0.00055 0.00188 -0.00015
Po3 0.00008 -0.00151 0.00898
Po4 -0.00016 -0.00058 -0.00028
Po5 -0.00033 -0.00025 -0.00296
Po6 -0.00652 0.00253 0.00547
Po7 0.00044 -0.00109 -0.00129
Po8 0.00057 -0.00077 0.00034
Po9 0.00080 0.00015 0.00236
Po10 -0.00178 0.00890 -0.00647
Po11 -0.00027 -0.00014 0.00098
Po12 -0.00010 0.00025 0.00001
Po13 0.00038 -0.00029 -0.00412
Po14 0.00036 -0.00086 0.00021
Po15 -0.00141 -0.00080 0.00513
Po16 -0.00065 0.00051 0.00138
Po17 -0.00050 -0.00036 0.00116
Po18 0.00409 -0.00313 0.00536
Po19 -0.00025 0.00121 -0.00170
Po20 0.00026 0.00027 -0.00018
Po21 0.00085 0.00005 0.00173
Po22 0.00025 0.00082 0.00004
Po23 0.00052 -0.00058 -0.00050
Po24 -0.00063 0.01480 -0.00710

P4 moved by 0.00337 -0.01462 -0.00011; energy -503358.562963
P1 0.05427 -0.05336 -0.04363
P2 -0.00185 -0.00255 0.00292
P3 -0.00038 -0.01782 0.00016
P4 -0.04502 0.12898 0.04731
P5 -0.02082 -0.03799 -0.02245
P6 0.00288 -0.00322 0.00310
P7 -0.00017 0.00151 0.00151
P8 0.00553 0.01323 0.01108
Tl1 -0.00105 0.00014 0.00021
Tl2 0.00051 -0.00008 -0.00140
Tl3 -0.00051 0.00019 0.00006
Tl4 0.00069 0.00085 0.00127
Tl5 0.00006 -0.00035 -0.00034
Tl6 0.00043 -0.00029 -0.00012
Tl7 -0.00023 -0.00013 -0.00328
Tl8 -0.00012 -0.00051 0.00106
Po1 -0.00108 0.00048 0.00221
Po2 0.00041 0.00089 -0.00045
Po3 0.00011 0.00024 -0.00694
Po4 -0.00039 -0.00033 0.00010
Po5 -0.00030 0.00047 0.00425
Po6 0.00593 -0.00331 -0.00462
Po7 -0.00026 -0.00110 0.00187
Po8 0.00100 0.00037 -0.00010
Po9 0.00046 -0.00095 -0.00262
Po10 0.00109 -0.00859 0.00680
Po11 0.00079 -0.00059 -0.00054
Po12 -0.00059 0.00005 0.00096
Po13 -0.00008 -0.00061 0.00323
Po14 0.00045 -0.00111 0.00037
Po15 0.00217 -0.00030 -0.00464
Po16 -0.00038 -0.00085 -0.00011
Po17 0.00016 0.00028 -0.00034
Po18 -0.00472 0.00214 -0.00477
Po19 0.00062 0.00105 0.00028
Po20 0.00005 0.00086 -0.00033
Po21 0.00015 -0.00026 -0.00106
Po22 -0.00001 -0.00081 0.00039
Po23 -0.00102 0.00009 0.00058
Po24 0.00114 -0.01673 0.00798

P4 moved by -0.00257 -0.00130 0.01472; energy -503358.562991
P1 -0.06252 0.03850 0.06486
P2 0.00021 -0.00384 -0.00023
P3 0.00074 -0.00144 -0.00027
P4 0.03651 -0.03847 -0.13589
P5 0.02708 0.02345 0.04482
P6 -0.00040 -0.00201 -0.00120
P7 -0.00070 -0.00177 0.00008
P8 -0.00381 -0.01255 -0.01197
Tl1 -0.00143 0.00114 0.00041
Tl2 0.00031 0.00002 -0.00075
Tl3 -0.00062 -0.00070 0.00019
Tl4 -0.00004 -0.00041 0.00147
Tl5 -0.00024 -0.00108 -0.00004
Tl6 0.00050 -0.00067 -0.00013
Tl7 0.00033 0.00276 0.00076
Tl8 -0.00030 -0.00005 -0.00013
Po1 -0.00086 -0.00002 0.00085
Po2 0.00044 0.00070 0.00017
Po3 -0.00295 0.00310 -0.00131
Po4 0.00025 -0.00079 -0.00029
Po5 0.00130 -0.00584 0.01189
Po6 0.00365 0.00863 -0.00069
Po7 0.00001 -0.00105 -0.00004
Po8 0.00059 -0.00033 0.00053
Po9 0.00044 0.00022 -0.00036
Po10 -0.00137 -0.00529 0.01378
Po11 -0.00021 -0.00031 0.00066
Po12 -0.00065 -0.00010 -0.00005
Po13 0.00072 -0.00160 0.00381
Po14 0.00023 -0.00114 0.00029
Po15 0.00525 0.00241 0.00062
Po16 -0.00050 0.00013 0.00039
Po17 0.00039 0.00042 -0.00129
Po18 -0.00230 0.00578 -0.00160
Po19 0.00045 0.00101 -0.00130
Po20 0.00019 0.00074 0.00026
Po21 0.00053 0.00000 0.00041
Po22 0.00074 0.00018 0.00000
Po23 0.00000 -0.00051 0.00059
Po24 -0.00201 -0.00921 0.01067

P4 moved by 0.00257 0.00130 -0.01472; energy -503358.563061
P1 0.05941 -0.03549 -0.06545
P2 0.00148 0.00315 -0.00039
P3 -0.00235 0.00383 0.00067
P4 -0.03478 0.03548 0.13497
P5 -0.02658 -0.02042 -0.04557
P6 0.00080 0.00211 0.00087
P7 0.00004 0.00265 -0.00094
P8 0.00481 0.01276 0.01072
Tl1 -0.00034 -0.00129 0.00036
Tl2 -0.00037 0.00029 0.00060
Tl3 -0.00042 0.00108 0.00059
Tl4 -0.00038 0.00057 -0.00167
Tl5 -0.00005 0.00047 -0.00121
Tl6 0.00062 0.00051 -0.00064
Tl7 -0.00023 -0.00288 -0.00083
Tl8 0.00007 -0.00032 -0.00007
Po1 0.00028 0.00124 -0.00226
Po2 0.00053 0.00207 -0.00076
Po3 0.00307 -0.00432 0.00330
Po4 -0.00080 -0.00015 0.00014
Po5 -0.00191 0.00621 -0.01112
Po6 -0.00410 -0.00959 0.00152
Po7 0.00017 -0.00114 0.00062
Po8 0.00097 -0.00005 -0.00028
Po9 0.00080 -0.00102 0.00009
Po10 0.00055 0.00607 -0.01392
Po11 0.00072 -0.00041 -0.00022
Po12 -0.00003 0.00041 0.00102
Po13 -0.00049 0.00072 -0.00453
Po14 0.00057 -0.00083 0.00028
Po15 -0.00443 -0.00351 0.00002
Po16 -0.00055 -0.00052 0.00092
Po17 -0.00075 -0.00050 0.00206
Po18 0.00158 -0.00692 0.00223
Po19 -0.00010 0.00124 -0.00012
Po20 0.00012 0.00039 -0.00075
Po21 0.00049 -0.00023 0.00029
Po22 -0.00046 -0.00018 0.00047
Po23 -0.00048 0.00004 -0.00054
Po24 0.00246 0.00852 -0.01051

P5 moved by 0.01500 0.00001 -0.00020; energy -503358.562388
P1 0.02355 -0.00175 0.00064
P2 0.00119 -0.00161 0.00052
P3 -0.00147 -0.00184 -0.00068
P4 0.08759 0.04004 0.04380
P5 -0.20619 0.00832 0.00286
P6 -0.00034 0.00286 0.00062
P7 0.00037 0.00072 -0.00084
P8 0.08668 -0.04778 -0.04746
Tl1 -0.00051 -0.00004 0.00051
Tl2 -0.00004 -0.00108 -0.00095
Tl3 -0.00050 0.00032 0.00054
Tl4 0.00014 -0.00162 0.00104
Tl5 -0.00035 -0.00020 -0.00069
Tl6 0.00064 -0.00050 -0.00048
Tl7 0.00000 0.00005 0.00010
Tl8 -0.00016 0.00000 0.00010
Po1 -0.00137 0.00098 -0.00303
Po2 0.00044 0.00128 -0.00026
Po3 -0.00232 -0.00076 0.00325
Po4 -0.00036 -0.00022 0.00005
Po5 -0.00077 0.00097 -0.00103
Po6 -0.00432 -0.00070 -0.00030
Po7 0.00030 -0.00094 0.00016
Po8 0.00074 0.00016 0.00006
Po9 0.00048 -0.00051 -0.00040
Po10 0.00103 -0.00111 0.00543
Po11 0.00018 -0.00022 -0.00003
Po12 -0.00024 -0.00042 0.00097
Po13 -0.00006 -0.00060 -0.00016
Po14 0.00046 -0.00072 0.00049
Po15 0.00683 -0.00047 -0.00129
Po16 -0.00044 0.00008 0.00085
Po17 0.00013 -0.00150 0.00269
Po18 0.00809 -0.00146 0.00028
Po19 -0.00015 0.00093 -0.00011
Po20 0.00013 0.00032 -0.00011
Po21 0.00031 0.00035 0.00016
Po22 0.00024 0.00165 -0.00695
Po23 -0.00011 -0.00023 -0.00046
Po24 0.00013 0.00724 0.00009

P5 moved by -0.01500 -0.00001 0.00020; energy -503358.562603
P1 -0.02399 0.00277 -0.00242
P2 0.00043 0.00086 -0.00109
P3 -0.00011 0.00398 0.00102
P4 -0.09259 -0.04318 -0.04859
P5 0.20700 0.00040 0.00328
P6 0.00075 -0.00282 -0.00087
P7 -0.00096 0.00016 0.00000
P8 -0.08213 0.04495 0.04321
Tl1 -0.00126 -0.00009 0.00026
Tl2 -0.00001 0.00139 0.00080
Tl3 -0.00054 0.00006 0.00025
Tl4 -0.00056 0.00176 -0.00122
Tl5 0.00005 -0.00044 -0.00052
Tl6 0.00047 0.00033 -0.00030
Tl7 0.00010 -0.00011 -0.00017
Tl8 -0.00006 -0.00037 -0.00028
Po1 0.00072 0.00024 0.00167
Po2 0.00053 0.00148 -0.00034
Po3 0.00262 -0.00056 -0.00114
Po4 -0.00019 -0.00070 -0.00020
Po5 0.00015 -0.00071 0.00220
Po6 0.00381 -0.00018 0.00105
Po7 -0.00012 -0.00124 0.00043
Po8 0.00082 -0.00054 0.00020
Po9 0.00077 -0.00029 0.00012
Po10 -0.00170 0.00139 -0.00468
Po11 0.00034 -0.00050 0.00047
Po12 -0.00044 0.00070 0.00000
Po13 0.00038 -0.00029 -0.00073
Po14 0.00035 -0.00124 0.00009
Po15 -0.00614 -0.00069 0.00181
Po16 -0.00059 -0.00045 0.00039
Po17 -0.00046 0.00143 -0.00195
Po18 -0.00875 0.00038 0.00030
Po19 0.00051 0.00132 -0.00131
Po20 0.00018 0.00083 -0.00039
Po21 0.00069 -0.00057 0.00051
Po22 -0.00001 -0.00171 0.00737
Po23 -0.00038 -0.00026 0.00054
Po24 0.00028 -0.00747 0.00022

P5 moved by -0.00337 0.01462 0.00011; energy -503358.562877
P1 -0.00491 -0.00990 -0.01462
P2 0.00140 0.00046 -0.00022
P3 -0.00320 0.00434 -0.00155
P4 0.01746 0.03842 0.02162
P5 0.04817 -0.13575 -0.04765
P6 0.00267 0.01057 -0.00134
P7 -0.00054 0.00043 -0.00272
P8 -0.06493 0.06552 0.04902
Tl1 -0.00109 -0.00050 0.00017
Tl2 -0.00084 -0.00033 -0.00031
Tl3 -0.00049 0.00019 0.00007
Tl4 -0.00109 0.00312 -0.00115
Tl5 -0.00024 -0.00061 -0.00239
Tl6 0.00115 -0.00025 0.00169
Tl7 0.00010 0.00002 -0.00018
Tl8 -0.00013 -0.00007 -0.00017
Po1 0.00004 -0.00162 -0.00176
Po2 0.00040 0.00124 -0.00079
Po3 0.00119 0.00059 -0.00053
Po4 0.00028 0.00004 -0.00006
Po5 0.00016 0.00125 -0.00250
Po6 -0.00037 -0.00111 0.00142
Po7 0.00042 -0.00137 0.00069
Po8 0.00072 0.00004 0.00018
Po9 0.00045 0.00009 -0.00072
Po10 -0.00158 -0.00220 0.00633
Po11 -0.00014 -0.00038 0.00050
Po12 -0.00031 0.00018 0.00047
Po13 0.00027 -0.00054 0.00017
Po14 0.00044 -0.00145 0.00031
Po15 -0.00050 0.00919 -0.00584
Po16 -0.00093 0.00003 0.00357
Po17 -0.00089 0.00198 -0.00294
Po18 -0.00199 0.02070 -0.00986
Po19 -0.00025 0.00124 -0.00136
Po20 0.00025 0.00087 0.00023
Po21 0.00111 -0.00085 0.00173
Po22 0.00221 -0.00318 0.00794
Po23 0.00021 0.00033 -0.00176
Po24 0.00527 -0.00072 0.00426

P5 moved by 0.00337 -0.01462 -0.00011; energy -503358.563046
P1 0.00452 0.01105 0.01296
P2 0.00021 -0.00126 -0.00038
P3 0.00152 -0.00211 0.00180
P4 -0.01835 -0.03808 -0.02335
P5 -0.05121 0.13710 0.05039
P6 -0.00220 -0.01017 0.00111
P7 0.00000 0.00048 0.00185
P8 0.06910 -0.06644 -0.05269
Tl1 -0.00067 0.00036 0.00061
Tl2 0.00080 0.00067 0.00017
Tl3 -0.00055 0.00020 0.00072
Tl4 0.00067 -0.00304 0.00098
Tl5 -0.00007 -0.00003 0.00114
Tl6 -0.00001 0.00009 -0.00244
Tl7 0.00001 -0.00007 0.00012
Tl8 -0.00009 -0.00030 0.00000
Po1 -0.00068 0.00283 0.00019
Po2 0.00057 0.00153 0.00018
Po3 -0.00098 -0.00188 0.00260
Po4 -0.00082 -0.00093 -0.00006
Po5 -0.00082 -0.00097 0.00367
Po6 -0.00009 0.00017 -0.00069
Po7 -0.00023 -0.00080 -0.00012
Po8 0.00085 -0.00042 0.00007
Po9 0.00080 -0.00092 0.00048
Po10 0.00093 0.00247 -0.00551
Po11 0.00064 -0.00033 -0.00006
Po12 -0.00037 0.00007 0.00053
Po13 0.00006 -0.00036 -0.00109
Po14 0.00036 -0.00050 0.00026
Po15 0.00119 -0.01023 0.00668
Po16 -0.00010 -0.00039 -0.00232
Po17 0.00056 -0.00204 0.00373
Po18 0.00134 -0.02028 0.00988
Po19 0.00059 0.00100 -0.00004
Po20 0.00005 0.00024 -0.00074
Po21 -0.00012 0.00061 -0.00106
Po22 -0.00195 0.00312 -0.00754
Po23 -0.00069 -0.00083 0.00183
Po24 -0.00483 0.00037 -0.00387

P5 moved by -0.00257 -0.00130 0.01472; energy -503358.563051
P1 -0.00694 -0.01110 -0.01447
P2 0.00066 0.00023 0.00012
P3 -0.00022 -0.00211 -0.00099
P4 0.02848 0.02139 0.04508
P5 0.03240 -0.03491 -0.13419
P6 0.00007 -0.00472 -0.00182
P7 -0.00106 0.00049 -0.00033
P8 -0.04769 0.03934 0.05592
Tl1 -0.00099 0.00002 0.00039
Tl2 0.00008 0.00164 0.00103
Tl3 -0.00058 0.00017 0.00038
Tl4 0.00071 0.00006 -0.00209
Tl5 -0.00026 -0.00029 -0.00063
Tl6 0.00110 0.00197 -0.00071
Tl7 0.00017 -0.00048 0.00018
Tl8 -0.00030 -0.00119 0.00017
Po1 -0.00056 -0.00104 0.00939
Po2 0.00046 0.00140 -0.00025
Po3 0.00170 0.00015 -0.00062
Po4 -0.00057 -0.00026 -0.00035
Po5 -0.00022 -0.00076 0.00307
Po6 0.00073 -0.00212 0.00193
Po7 -0.00013 -0.00094 0.00090
Po8 0.00087 -0.00090 -0.00029
Po9 0.00059 -0.00111 -0.00035
Po10 0.00312 0.00285 -0.00027
Po11 0.00075 -0.00051 0.00083
Po12 -0.00015 0.00018 -0.00046
Po13 -0.00191 -0.00067 -0.00068
Po14 0.00049 -0.00193 -0.00025
Po15 -0.00247 -0.00708 0.01915
Po16 -0.00033 0.00052 0.00095
Po17 -0.00019 -0.00120 0.00290
Po18 -0.00142 -0.00854 0.01290
Po19 0.00038 0.00182 -0.00055
Po20 0.00021 0.00089 -0.00043
Po21 0.00059 -0.00021 0.00019
Po22 -0.00516 0.00334 0.00493
Po23 -0.00060 -0.00031 -0.00030
Po24 -0.00184 0.00595 -0.00038

P5 moved by 0.00257 0.00130 -0.01472; energy -503358.563042
P1 0.00646 0.01217 0.01276
P2 0.00099 -0.00097 -0.00070
P3 -0.00135 0.00423 0.00138
P4 -0.02959 -0.02199 -0.04605
P5 -0.03388 0.03973 0.13242
P6 0.00034 0.00461 0.00150
P7 0.00040 0.00042 -0.00047
P8 0.05086 -0.04082 -0.05766
Tl1 -0.00078 -0.00015 0.00039
Tl2 -0.00012 -0.00130 -0.00118
Tl3 -0.00047 0.00021 0.00042
Tl4 -0.00111 0.00006 0.00187
Tl5 -0.00002 -0.00036 -0.00057
Tl6 0.00004 -0.00209 -0.00006
Tl7 -0.00006 0.00042 -0.00024
Tl8 0.00007 0.00078 -0.00035
Po1 -0.00011 0.00224 -0.01027
Po2 0.00051 0.00138 -0.00034
Po3 -0.00144 -0.00147 0.00262
Po4 0.00001 -0.00069 0.00021
Po5 -0.00044 0.00103 -0.00189
Po6 -0.00116 0.00119 -0.00117
Po7 0.00030 -0.00124 -0.00028
Po8 0.00071 0.00048 0.00052
Po9 0.00065 0.00030 0.00004
Po10 -0.00383 -0.00250 0.00098
Po11 -0.00021 -0.00020 -0.00041
Po12 -0.00054 0.00012 0.00140
Po13 0.00217 -0.00021 -0.00021
Po14 0.00032 -0.00004 0.00080
Po15 0.00301 0.00547 -0.01743
Po16 -0.00070 -0.00091 0.00031
Po17 -0.00010 0.00110 -0.00211
Po18 0.00074 0.00800 -0.01224
Po19 0.00000 0.00044 -0.00086
Po20 0.00009 0.00026 -0.00008
Po21 0.00042 -0.00002 0.00046
Po22 0.00549 -0.00337 -0.00464
Po23 0.00009 -0.00017 0.00039
Po24 0.00224 -0.00614 0.00070

P6 moved by 0.01500 0.00001 -0.00020; energy -503358.562581
P1 -0.00011 -0.00041 -0.00034
P2 0.02337 -0.00269 0.00053
P3 0.08661 0.04227 0.04402
P4 -0.00145 -0.00296 -0.00177
P5 -0.00043 0.00367 -0.00020
P6 -0.20182 -0.00054 0.00117
P7 0.08432 -0.04340 -0.04477
P8 0.00114 0.00117 -0.00078
Tl1 -0.00119 0.00014 0.00016
Tl2 0.00030 -0.00160 0.00161
Tl3 -0.00048 0.00000 0.00006
Tl4 -0.00013 -0.00094 -0.00054
Tl5 -0.00001 -0.00089 -0.00040
Tl6 0.00048 0.00010 -0.00041
Tl7 0.00014 -0.00006 -0.00038
Tl8 -0.00004 -0.00034 0.00004
Po1 -0.00024 0.00039 -0.00115
Po2 0.00053 0.00128 -0.00017
Po3 0.00001 -0.00062 0.00130
Po4 -0.00167 -0.00112 0.00293
Po5 -0.00025 -0.00006 0.00106
Po6 -0.00384 -0.00119 0.00005
Po7 -0.00004 -0.00098 -0.00088
Po8 0.00065 -0.00099 0.00008
Po9 0.00227 -0.00100 0.00462
Po10 -0.00014 0.00021 -0.00023
Po11 0.00075 -0.00009 -0.00035
Po12 -0.00015 0.00075 -0.00039
Po13 0.00017 -0.00012 -0.00045
Po14 0.00046 -0.00063 0.00063
Po15 0.00052 -0.00037 0.00058
Po16 0.00442 0.00110 -0.00055
Po17 -0.00050 -0.00041 0.00083
Po18 0.00717 0.00009 0.00050
Po19 0.00061 0.00123 0.00242
Po20 0.00004 0.00055 -0.00039
Po21 -0.00017 0.00128 -0.00802
Po22 -0.00005 0.00004 0.00024
Po23 -0.00198 0.00017 -0.00123
Po24 0.00066 0.00699 0.00053

P6 moved by -0.01500 -0.00001 0.00020; energy -503358.562484
P1 -0.00026 0.00157 -0.00133
P2 -0.02173 0.00197 -0.00093
P3 -0.08430 -0.03709 -0.04053
P4 0.00051 0.00280 0.00028
P5 0.00068 -0.00112 -0.00019
P6 0.20213 -0.00565 -0.00794
P7 -0.08873 0.04745 0.04707
P8 -0.00015 -0.00092 -0.00048
Tl1 -0.00058 -0.00031 0.00063
Tl2 -0.00037 0.00192 -0.00180
Tl3 -0.00056 0.00042 0.00073
Tl4 -0.00030 0.00111 0.00031
Tl5 -0.00029 0.00025 -0.00083
Tl6 0.00065 -0.00026 -0.00037
Tl7 -0.00003 0.00001 0.00032
Tl8 -0.00018 -0.00002 -0.00022
Po1 -0.00040 0.00082 -0.00028
Po2 0.00045 0.00149 -0.00044
Po3 0.00021 -0.00068 0.00078
Po4 0.00103 0.00024 -0.00309
Po5 -0.00040 0.00034 0.00011
Po6 0.00349 0.00016 0.00074
Po7 0.00019 -0.00118 0.00152
Po8 0.00093 0.00063 0.00016
Po9 -0.00099 0.00018 -0.00499
Po10 -0.00050 0.00010 0.00098
Po11 -0.00025 -0.00062 0.00074
Po12 -0.00052 -0.00046 0.00140
Po13 0.00014 -0.00078 -0.00046
Po14 0.00035 -0.00135 -0.00007
Po15 0.00021 -0.00071 0.00003
Po16 -0.00539 -0.00144 0.00186
Po17 0.00016 0.00035 -0.00002
Po18 -0.00797 -0.00121 0.00009
Po19 -0.00029 0.00103 -0.00374
Po20 0.00027 0.00057 -0.00010
Po21 0.00117 -0.00151 0.00867
Po22 0.00028 -0.00007 0.00018
Po23 0.00152 -0.00071 0.00127
Po24 -0.00020 -0.00729 -0.00008

P6 moved by -0.00337 0.01462 0.00011; energy -503358.563036
P1 0.00070 0.00131 -0.00037
P2 -0.00337 -0.01298 -0.01308
P3 0.01875 0.04290 0.02393
P4 -0.00290 0.00314 -0.00276
P5 0.00295 0.01157 -0.00335
P6 0.04905 -0.13302 -0.05211
P7 -0.06921 0.06633 0.05076
P8 -0.00010 0.00081 -0.00103
Tl1 -0.00065 -0.00014 0.00051
Tl2 -0.00151 0.00203 -0.00132
Tl3 -0.00081 0.00048 0.00104
Tl4 -0.00083 -0.00079 -0.00044
Tl5 0.00023 -0.00014 0.00132
Tl6 0.00033 0.00015 -0.00148
Tl7 -0.00020 0.00010 -0.00015
Tl8 -0.00027 -0.00001 -0.00035
Po1 -0.00038 0.00085 -0.00262
Po2 0.00062 0.00137 0.00037
Po3 0.00044 -0.00047 0.00120
Po4 0.00066 0.00122 -0.00214
Po5 -0.00041 -0.00004 -0.00011
Po6 0.00002 -0.00039 -0.00030
Po7 0.00095 -0.00107 -0.00221
Po8 0.00092 0.00046 0.00000
Po9 0.00018 -0.00148 0.00493
Po10 -0.00036 0.00092 0.00062
Po11 -0.00021 -0.00157 0.00080
Po12 -0.00024 0.00045 0.00187
Po13 0.00040 -0.00071 -0.00066
Po14 0.00020 -0.00136 -0.00020
Po15 -0.00036 0.00035 0.00404
Po16 -0.00178 0.00653 -0.00742
Po17 0.00017 0.00033 0.00046
Po18 -0.00149 0.01637 -0.00751
Po19 -0.00119 0.00094 -0.00416
Po20 0.00025 0.00051 -0.00012
Po21 0.00316 -0.00179 0.00939
Po22 0.00027 0.00002 -0.00016
Po23 0.00095 -0.00106 -0.00162
Po24 0.00503 -0.00208 0.00443

P6 moved by 0.00337 -0.01462 -0.00011; energy -503358.562942
P1 -0.00107 -0.00008 -0.00129
P2 0.00499 0.01226 0.01248
P3 -0.02022 -0.04117 -0.02329
P4 0.00206 -0.00340 0.00136
P5 -0.00274 -0.00939 0.00303
P6 -0.04553 0.13413 0.04894
P7 0.06555 -0.06451 -0.04932
P8 0.00105 -0.00059 -0.00020
Tl1 -0.00111 -0.00002 0.00026
Tl2 0.00142 -0.00163 0.00116
Tl3 -0.00024 -0.00007 -0.00024
Tl4 0.00040 0.00094 0.00019
Tl5 -0.00053 -0.00049 -0.00259
Tl6 0.00080 -0.00031 0.00073
Tl7 0.00031 -0.00016 0.00009
Tl8 0.00005 -0.00037 0.00017
Po1 -0.00025 0.00035 0.00122
Po2 0.00035 0.00138 -0.00097
Po3 -0.00023 -0.00082 0.00088
Po4 -0.00121 -0.00214 0.00204
Po5 -0.00024 0.00030 0.00129
Po6 -0.00041 -0.00067 0.00111
Po7 -0.00079 -0.00111 0.00279
Po8 0.00065 -0.00083 0.00026
Po9 0.00107 0.00068 -0.00527
Po10 -0.00029 -0.00061 0.00010
Po11 0.00072 0.00087 -0.00041
Po12 -0.00044 -0.00016 -0.00088
Po13 -0.00008 -0.00018 -0.00027
Po14 0.00061 -0.00062 0.00078
Po15 0.00109 -0.00146 -0.00347
Po16 0.00083 -0.00692 0.00839
Po17 -0.00049 -0.00038 0.00034
Po18 0.00056 -0.01875 0.00850
Po19 0.00156 0.00131 0.00278
Po20 0.00005 0.00062 -0.00037
Po21 -0.00219 0.00161 -0.00870
Po22 -0.00004 -0.00002 0.00059
Po23 -0.00145 0.00050 0.00188
Po24 -0.00459 0.00194 -0.00412

P6 moved by -0.00257 -0.00130 0.01472; energy -503358.562994
P1 -0.00067 0.00104 0.00002
P2 -0.00493 -0.01483 -0.01108
P3 0.02512 0.02379 0.04042
P4 0.00010 -0.00299 -0.00167
P5 0.00069 -0.00110 -0.00148
P6 0.03841 -0.03900 -0.12443
P7 -0.05222 0.04350 0.05630
P8 0.00016 -0.00047 -0.00041
Tl1 -0.00048 -0.00073 0.00040
Tl2 0.00102 0.00156 -0.00221
Tl3 -0.00045 0.00149 0.00057
Tl4 -0.00001 0.00107 0.00057
Tl5 0.00049 0.00185 0.00002
Tl6 0.00062 0.00009 -0.00043
Tl7 -0.00034 -0.00073 0.00094
Tl8 -0.00005 -0.00052 -0.00002
Po1 -0.00057 0.00036 -0.00087
Po2 0.00045 0.00153 0.00019
Po3 0.00004 -0.00072 0.00104
Po4 0.00091 0.00069 -0.00140
Po5 -0.00044 -0.00018 0.00054
Po6 0.00090 -0.00265 0.00180
Po7 -0.00010 -0.00220 0.00340
Po8 0.00092 0.00026 0.00009
Po9 0.00300 0.00230 -0.00187
Po10 -0.00050 0.00014 0.00031
Po11 -0.00129 -0.00083 -0.00187
Po12 -0.00063 -0.00064 0.00069
Po13 0.00050 -0.00064 -0.00080
Po14 0.00040 -0.00118 0.00067
Po15 0.00030 0.00019 0.00056
Po16 -0.00189 -0.00607 0.01423
Po17 -0.00017 0.00020 0.00066
Po18 -0.00244 -0.00968 0.00937
Po19 0.00007 0.00113 0.00122
Po20 0.00027 0.00046 0.00011
Po21 -0.00403 0.00254 0.00435
Po22 0.00020 0.00024 0.00025
Po23 -0.00122 -0.00546 0.00981
Po24 -0.00219 0.00623 -0.00001

P6 moved by 0.00257 0.00130 -0.01472; energy -503358.563213
P1 0.00028 0.00011 -0.00168
P2 0.00665 0.01413 0.01051
P3 -0.02661 -0.02120 -0.04059
P4 -0.00106 0.00283 0.00014
P5 -0.00042 0.00379 0.00121
P6 -0.03610 0.03656 0.12558
P7 0.04939 -0.04080 -0.05675
P8 0.00087 0.00069 -0.00086
Tl1 -0.00128 0.00057 0.00037
Tl2 -0.00112 -0.00124 0.00204
Tl3 -0.00059 -0.00110 0.00021
Tl4 -0.00041 -0.00091 -0.00079
Tl5 -0.00081 -0.00253 -0.00129
Tl6 0.00050 -0.00025 -0.00033
Tl7 0.00046 0.00071 -0.00101
Tl8 -0.00017 0.00016 -0.00015
Po1 -0.00006 0.00085 -0.00056
Po2 0.00052 0.00122 -0.00078
Po3 0.00017 -0.00055 0.00104
Po4 -0.00148 -0.00156 0.00131
Po5 -0.00021 0.00047 0.00062
Po6 -0.00132 0.00160 -0.00099
Po7 0.00035 0.00005 -0.00277
Po8 0.00066 -0.00061 0.00016
Po9 -0.00169 -0.00317 0.00163
Po10 -0.00014 0.00017 0.00046
Po11 0.00183 0.00006 0.00230
Po12 -0.00005 0.00093 0.00035
Po13 -0.00018 -0.00026 -0.00013
Po14 0.00041 -0.00081 -0.00010
Po15 0.00044 -0.00128 0.00001
Po16 0.00102 0.00615 -0.01407
Po17 -0.00017 -0.00025 0.00013
Po18 0.00165 0.00817 -0.00899
Po19 0.00016 0.00116 -0.00262
Po20 0.00004 0.00068 -0.00061
Po21 0.00497 -0.00278 -0.00344
Po22 0.00003 -0.00027 0.00019
Po23 0.00078 0.00505 -0.01018
Po24 0.00268 -0.00653 0.00038

P7 moved by 0.01500 0.00001 -0.00020; energy -503358.562432
P1 0.00002 0.00125 -0.00011
P2 0.08305 0.04681 0.03556
P3 0.02171 0.00190 -0.00142
P4 0.00016 -0.00009 -0.00102
P5 0.00078 0.00117 -0.00079
P6 0.08871 -0.05113 -0.04349
P7 -0.19953 0.00334 0.00867
P8 -0.00123 0.00035 -0.00027
Tl1 -0.00072 -0.00002 0.00039
Tl2 -0.00031 0.00100 -0.00003
Tl3 -0.00049 0.00037 0.00045
Tl4 0.00016 0.00002 -0.00039
Tl5 -0.00020 -0.00042 -0.00064
Tl6 0.00060 -0.00013 -0.00057
Tl7 0.00020 0.00016 0.00034
Tl8 -0.00030 -0.00027 -0.00019
Po1 -0.00075 0.00046 -0.00063
Po2 0.00058 0.00127 -0.00032
Po3 0.00030 -0.00108 0.00000
Po4 0.00024 -0.00097 0.00707
Po5 -0.00049 0.00012 0.00055
Po6 0.00088 0.00256 0.00018
Po7 0.00016 -0.00086 -0.00074
Po8 0.00081 -0.00043 -0.00015
Po9 -0.00086 -0.00046 -0.00111
Po10 -0.00042 0.00019 0.00043
Po11 -0.00071 0.00033 -0.00256
Po12 -0.00078 -0.00023 0.00010
Po13 0.00046 -0.00041 -0.00024
Po14 0.00030 -0.00067 0.00013
Po15 0.00019 -0.00028 0.00096
Po16 0.00089 0.00096 -0.00603
Po17 0.00026 0.00028 0.00037
Po18 0.00046 -0.00509 -0.00016
Po19 -0.00087 0.00041 0.00362
Po20 0.00017 0.00051 0.00002
Po21 0.00543 -0.00020 -0.00005
Po22 0.00022 0.00016 0.00012
Po23 0.00038 -0.00110 0.00154
Po24 0.00049 0.00020 0.00040

P7 moved by -0.01500 -0.00001 0.00020; energy -503358.562672
P1 -0.00042 -0.00010 -0.00157
P2 -0.08506 -0.05084 -0.03894
P3 -0.02330 0.00018 0.00164
P4 -0.00108 -0.00013 -0.00047
P5 -0.00054 0.00134 0.00049
P6 -0.08446 0.04795 0.04008
P7 0.19877 0.00436 -0.00358
P8 0.00225 -0.00014 -0.00098
Tl1 -0.00104 -0.00014 0.00040
Tl2 0.00023 -0.00075 -0.00011
Tl3 -0.00055 0.00003 0.00035
Tl4 -0.00058 0.00016 0.00017
Tl5 -0.00011 -0.00023 -0.00062
Tl6 0.00052 -0.00003 -0.00018
Tl7 -0.00009 -0.00020 -0.00039
Tl8 0.00009 -0.00011 0.00001
Po1 0.00012 0.00076 -0.00077
Po2 0.00039 0.00150 -0.00029
Po3 -0.00010 -0.00020 0.00209
Po4 -0.00081 0.00003 -0.00721
Po5 -0.00015 0.00017 0.00063
Po6 -0.00133 -0.00356 0.00064
Po7 0.00001 -0.00132 0.00133
Po8 0.00076 0.00007 0.00040
Po9 0.00202 -0.00040 0.00087
Po10 -0.00021 0.00011 0.00032
Po11 0.00125 -0.00108 0.00295
Po12 0.00012 0.00051 0.00098
Po13 -0.00015 -0.00050 -0.00070
Po14 0.00051 -0.00133 0.00043
Po15 0.00058 -0.00083 -0.00042
Po16 -0.00193 -0.00136 0.00739
Po17 -0.00060 -0.00033 0.00043
Po18 -0.00119 0.00399 0.00073
Po19 0.00115 0.00187 -0.00506
Po20 0.00013 0.00061 -0.00052
Po21 -0.00434 -0.00009 0.00085
Po22 0.00001 -0.00018 0.00029
Po23 -0.00086 0.00060 -0.00157
Po24 -0.00004 -0.00038 -0.00008

P7 moved by -0.00337 0.01462 0.00011; energy -503358.563092
P1 -0.00155 0.00159 -0.00084
P2 0.03199 0.04769 0.02856
P3 -0.00595 -0.01364 -0.01357
P4 -0.00034 -0.00108 -0.00290
P5 0.00025 0.00133 0.00004
P6 -0.06170 0.06593 0.04738
P7 0.04190 -0.11968 -0.05966
P8 0.00125 0.00017 -0.00138
Tl1 -0.00103 0.00021 0.00022
Tl2 -0.00007 0.00435 -0.00552
Tl3 -0.00031 -0.00019 0.00004
Tl4 -0.00110 0.00495 0.00356
Tl5 -0.00033 -0.00007 -0.00053
Tl6 0.00048 0.00012 -0.00022
Tl7 -0.00015 -0.00040 -0.00021
Tl8 -0.00005 -0.00092 -0.00004
Po1 -0.00044 0.00022 -0.00087
Po2 0.00049 0.00168 -0.00041
Po3 0.00033 -0.00005 0.00155
Po4 -0.00226 -0.00243 0.00520
Po5 -0.00042 0.00044 0.00045
Po6 0.00317 -0.00024 0.00302
Po7 -0.00026 -0.00086 0.00134
Po8 0.00065 -0.00032 0.00002
Po9 0.00063 0.00076 -0.00179
Po10 0.00000 -0.00020 0.00125
Po11 0.00117 0.00221 -0.00199
Po12 -0.00026 0.00033 -0.00251
Po13 0.00040 -0.00055 -0.00063
Po14 0.00043 -0.00051 0.00065
Po15 0.00019 0.00036 0.00021
Po16 -0.00066 -0.00192 0.00780
Po17 -0.00033 -0.00122 0.00102
Po18 -0.00551 0.00319 0.00408
Po19 0.00022 -0.00045 -0.00052
Po20 0.00015 0.00047 -0.00019
Po21 -0.00127 0.00747 -0.01044
Po22 0.00006 0.00000 0.00053
Po23 -0.00014 0.00068 -0.00282
Po24 0.00033 0.00059 0.00010

P7 moved by 0.00337 -0.01462 -0.00011; energy -503358.563090
P1 0.00117 -0.00041 -0.00087
P2 -0.03067 -0.04798 -0.02958
P3 0.00434 0.01592 0.01402
P4 -0.00059 0.00095 0.00144
P5 0.00001 0.00125 -0.00042
P6 0.06510 -0.06676 -0.05000
P7 -0.04518 0.12078 0.06149
P8 -0.00023 -0.00001 0.00010
Tl1 -0.00073 -0.00037 0.00056
Tl2 -0.00001 -0.00390 0.00504
Tl3 -0.00074 0.00059 0.00075
Tl4 0.00065 -0.00456 -0.00364
Tl5 0.00003 -0.00059 -0.00072
Tl6 0.00065 -0.00028 -0.00053
Tl7 0.00025 0.00035 0.00014
Tl8 -0.00016 0.00056 -0.00013
Po1 -0.00018 0.00099 -0.00054
Po2 0.00048 0.00108 -0.00019
Po3 -0.00014 -0.00124 0.00055
Po4 0.00171 0.00150 -0.00533
Po5 -0.00024 -0.00016 0.00073
Po6 -0.00368 -0.00088 -0.00220
Po7 0.00044 -0.00131 -0.00073
Po8 0.00093 -0.00004 0.00021
Po9 0.00060 -0.00160 0.00150
Po10 -0.00064 0.00051 -0.00052
Po11 -0.00066 -0.00293 0.00243
Po12 -0.00039 -0.00004 0.00356
Po13 -0.00010 -0.00035 -0.00031
Po14 0.00038 -0.00149 -0.00009
Po15 0.00057 -0.00147 0.00037
Po16 -0.00037 0.00153 -0.00650
Po17 -0.00001 0.00115 -0.00023
Po18 0.00489 -0.00452 -0.00350
Po19 0.00011 0.00269 -0.00110
Po20 0.00015 0.00066 -0.00031
Po21 0.00234 -0.00752 0.01145
Po22 0.00017 -0.00002 -0.00008
Po23 -0.00034 -0.00115 0.00287
Po24 0.00010 -0.00091 0.00027

P7 moved by -0.00257 -0.00130 0.01472; energy -503358.563194
P1 -0.00060 -0.00162 -0.00146
P2 0.01751 0.01922 0.03631
P3 -0.00539 -0.01158 -0.01166
P4 -0.00036 -0.00191 -0.00012
P5 -0.00043 -0.00111 -0.00026
P6 -0.05391 0.04246 0.05551
P7 0.03727 -0.04649 -0.11359
P8 0.00069 0.00019 0.00079
Tl1 -0.00104 0.00005 -0.00020
Tl2 0.00034 -0.00435 0.00562
Tl3 -0.00069 0.00024 0.00056
Tl4 -0.00073 0.00040 -0.00215
Tl5 -0.00005 -0.00026 -0.00047
Tl6 0.00079 -0.00050 -0.00052
Tl7 0.00028 0.00000 -0.00001
Tl8 0.00020 0.00035 -0.00037
Po1 -0.00062 0.00052 0.00003
Po2 0.00062 0.00101 -0.00039
Po3 0.00045 0.00053 0.00085
Po4 0.00408 0.00293 0.00200
Po5 -0.00026 0.00007 0.00047
Po6 -0.00132 0.00550 -0.00107
Po7 0.00027 -0.00114 -0.00135
Po8 0.00069 -0.00187 -0.00038
Po9 0.00022 -0.00035 0.00018
Po10 -0.00038 -0.00012 0.00049
Po11 0.00079 -0.00149 0.00042
Po12 0.00014 -0.00027 0.00161
Po13 0.00024 -0.00016 -0.00014
Po14 0.00045 -0.00014 0.00081
Po15 0.00020 -0.00042 -0.00056
Po16 -0.00303 0.00408 0.00070
Po17 0.00000 0.00078 0.00060
Po18 0.00234 0.00666 0.00032
Po19 0.00354 0.00017 0.01519
Po20 0.00002 0.00053 -0.00058
Po21 -0.00096 -0.00944 0.00877
Po22 0.00000 0.00018 -0.00066
Po23 -0.00118 -0.00269 0.00417
Po24 -0.00021 0.00002 0.00052

P7 moved by 0.00257 0.00130 -0.01472; energy -503358.563201
P1 0.00019 0.00274 -0.00022
P2 -0.01598 -0.02027 -0.03635
P3 0.00382 0.01370 0.01185
P4 -0.00057 0.00169 -0.00138
P5 0.00067 0.00365 -0.00004
P6 0.05653 -0.04408 -0.05620
P7 -0.04022 0.04985 0.11170
P8 0.00035 0.00006 -0.00201
Tl1 -0.00073 -0.00021 0.00098
Tl2 -0.00044 0.00491 -0.00599
Tl3 -0.00035 0.00016 0.00022
Tl4 0.00032 -0.00031 0.00186
Tl5 -0.00025 -0.00039 -0.00078
Tl6 0.00034 0.00031 -0.00024
Tl7 -0.00017 -0.00007 -0.00003
Tl8 -0.00041 -0.00069 0.00018
Po1 -0.00001 0.00069 -0.00143
Po2 0.00036 0.00172 -0.00021
Po3 -0.00023 -0.00179 0.00124
Po4 -0.00469 -0.00382 -0.00227
Po5 -0.00038 0.00022 0.00068
Po6 0.00087 -0.00646 0.00184
Po7 -0.00007 -0.00103 0.00192
Po8 0.00089 0.00151 0.00063
Po9 0.00098 -0.00049 -0.00048
Po10 -0.00026 0.00043 0.00029
Po11 -0.00034 0.00076 0.00002
Po12 -0.00081 0.00051 -0.00058
Po13 0.00007 -0.00073 -0.00079
Po14 0.00036 -0.00184 -0.00024
Po15 0.00055 -0.00067 0.00110
Po16 0.00211 -0.00444 0.00052
Po17 -0.00035 -0.00084 0.00020
Po18 -0.00307 -0.00777 0.00024
Po19 -0.00322 0.00213 -0.01618
Po20 0.00028 0.00062 0.00008
Po21 0.00222 0.00858 -0.00692
Po22 0.00023 -0.00021 0.00109
Po23 0.00076 0.00214 -0.00419
Po24 0.00064 -0.00023 -0.00016

P8 moved by 0.01500 0.00001 -0.00020; energy -503358.562634
P1 0.08464 0.04627 0.04094
P2 0.00103 0.00036 -0.00063
P3 -0.00067 0.00083 -0.00006
P4 0.01935 -0.00041 -0.00149
P5 0.08279 -0.04684 -0.03927
P6 0.00086 -0.00041 -0.00042
P7 -0.00207 0.00082 -0.00055
P8 -0.19415 0.00128 -0.00330
Tl1 -0.00102 -0.00002 0.00037
Tl2 -0.00001 -0.00017 -0.00001
Tl3 -0.00060 0.00018 0.00032
Tl4 0.00019 0.00042 -0.00002
Tl5 -0.00026 -0.00025 -0.00068
Tl6 0.00060 -0.00009 -0.00045
Tl7 -0.00005 -0.00009 0.00001
Tl8 -0.00004 -0.00018 0.00004
Po1 -0.00025 0.00066 -0.00008
Po2 0.00043 0.00159 -0.00030
Po3 0.00084 -0.00045 0.00620
Po4 -0.00034 -0.00075 -0.00051
Po5 -0.00014 0.00056 -0.00022
Po6 0.00064 0.00306 0.00119
Po7 -0.00002 -0.00144 0.00061
Po8 0.00068 -0.00049 0.00023
Po9 0.00064 -0.00031 -0.00023
Po10 -0.00233 -0.00027 0.00008
Po11 0.00031 -0.00044 0.00035
Po12 -0.00006 0.00029 0.00070
Po13 -0.00023 -0.00031 -0.00176
Po14 0.00039 -0.00104 0.00045
Po15 0.00154 -0.00041 -0.00415
Po16 -0.00049 -0.00010 0.00133
Po17 -0.00209 -0.00049 0.00143
Po18 0.00164 -0.00375 -0.00016
Po19 0.00045 0.00151 -0.00114
Po20 0.00024 0.00084 -0.00028
Po21 0.00064 -0.00015 0.00063
Po22 0.00625 0.00006 0.00104
Po23 -0.00048 -0.00021 -0.00007
Po24 0.00109 0.00036 -0.00019

P8 moved by -0.01500 -0.00001 0.00020; energy -503358.562537
P1 -0.08146 -0.04214 -0.03959
P2 0.00063 -0.00109 0.00004
P3 -0.00093 0.00137 0.00040
P4 -0.02029 0.00039 0.00015
P5 -0.08615 0.05250 0.04195
P6 -0.00044 0.00045 0.00015
P7 0.00142 0.00008 -0.00031
P8 0.19516 -0.00746 -0.00410
Tl1 -0.00075 -0.00011 0.00040
Tl2 -0.00005 0.00048 -0.00013
Tl3 -0.00044 0.00020 0.00047
Tl4 -0.00059 -0.00027 -0.00022
Tl5 -0.00005 -0.00039 -0.00055
Tl6 0.00053 -0.00006 -0.00031
Tl7 0.00016 0.00003 -0.00007
Tl8 -0.00018 -0.00020 -0.00023
Po1 -0.00038 0.00056 -0.00124
Po2 0.00053 0.00117 -0.00030
Po3 -0.00059 -0.00082 -0.00420
Po4 -0.00021 -0.00016 0.00037
Po5 -0.00048 -0.00028 0.00136
Po6 -0.00102 -0.00404 -0.00039
Po7 0.00020 -0.00074 -0.00001
Po8 0.00089 0.00010 0.00002
Po9 0.00059 -0.00050 -0.00007
Po10 0.00174 0.00060 0.00064
Po11 0.00020 -0.00028 0.00009
Po12 -0.00062 0.00000 0.00027
Po13 0.00050 -0.00059 0.00091
Po14 0.00043 -0.00092 0.00013
Po15 -0.00082 -0.00070 0.00460
Po16 -0.00054 -0.00026 -0.00004
Po17 0.00177 0.00039 -0.00063
Po18 -0.00240 0.00273 0.00077
Po19 -0.00009 0.00075 -0.00028
Po20 0.00006 0.00030 -0.00022
Po21 0.00037 -0.00005 0.00005
Po22 -0.00607 -0.00010 -0.00063
Po23 -0.00001 -0.00026 0.00014
Po24 -0.00067 -0.00069 0.00058

P8 moved by -0.00337 0.01462 0.00011; energy -503358.563103
P1 0.02459 0.04155 0.02629
P2 -0.00048 -0.00003 -0.00080
P3 -0.00115 -0.00052 -0.00195
P4 -0.00442 -0.01292 -0.01424
P5 -0.06529 0.06860 0.04725
P6 0.00108 0.00103 -0.00037
P7 0.00031 0.00054 -0.00027
P8 0.04922 -0.11813 -0.06617
Tl1 -0.00114 -0.00040 0.00041
Tl2 -0.00021 0.00731 0.00334
Tl3 -0.00058 0.00016 0.00067
Tl4 0.00069 0.00037 -0.00373
Tl5 0.00013 -0.00052 -0.00036
Tl6 0.00070 0.00021 -0.00054
Tl7 0.00009 -0.00019 -0.00034
Tl8 -0.00016 -0.00061 0.00047
Po1 -0.00050 0.00113 -0.00249
Po2 0.00067 0.00163 -0.00024
Po3 -0.00162 -0.00176 0.00675
Po4 0.00004 0.00136 0.00092
Po5 -0.00074 0.00027 0.00164
Po6 0.00365 0.00083 0.00446
Po7 -0.00006 -0.00120 0.00000
Po8 0.00105 -0.00054 -0.00053
Po9 0.00065 -0.00036 0.00074
Po10 0.00069 0.00097 -0.00124
Po11 0.00086 0.00015 -0.00054
Po12 -0.00054 -0.00224 0.00048
Po13 0.00098 0.00002 -0.00314
Po14 0.00051 -0.00046 -0.00011
Po15 0.00004 -0.00241 0.00775
Po16 -0.00084 0.00024 0.00065
Po17 0.00006 0.00002 -0.00342
Po18 -0.00608 0.00250 0.00473
Po19 0.00032 0.00131 0.00054
Po20 0.00000 0.00015 -0.00046
Po21 -0.00001 0.00142 -0.00084
Po22 -0.00186 0.01027 -0.00653
Po23 -0.00063 -0.00039 -0.00005
Po24 -0.00003 0.00070 0.00123

P8 moved by 0.00337 -0.01462 -0.00011; energy -503358.563098
P1 -0.02478 -0.04081 -0.02764
P2 0.00211 -0.00071 0.00026
P3 -0.00045 0.00261 0.00225
P4 0.00348 0.01265 0.01273
P5 0.06245 -0.06488 -0.04524
P6 -0.00065 -0.00103 0.00013
P7 -0.00095 0.00042 -0.00057
P8 -0.04518 0.11761 0.06245
Tl1 -0.00062 0.00028 0.00036
Tl2 0.00013 -0.00722 -0.00365
Tl3 -0.00046 0.00022 0.00012
Tl4 -0.00112 -0.00031 0.00371
Tl5 -0.00045 -0.00012 -0.00087
Tl6 0.00042 -0.00036 -0.00023
Tl7 0.00001 0.00015 0.00027
Tl8 -0.00006 0.00023 -0.00065
Po1 -0.00014 0.00007 0.00113
Po2 0.00029 0.00113 -0.00036
Po3 0.00183 0.00048 -0.00470
Po4 -0.00059 -0.00226 -0.00106
Po5 0.00010 0.00002 -0.00046
Po6 -0.00398 -0.00167 -0.00366
Po7 0.00023 -0.00098 0.00059
Po8 0.00052 0.00014 0.00078
Po9 0.00061 -0.00046 -0.00102
Po10 -0.00129 -0.00064 0.00197
Po11 -0.00032 -0.00086 0.00099
Po12 -0.00014 0.00251 0.00046
Po13 -0.00068 -0.00092 0.00221
Po14 0.00030 -0.00150 0.00071
Po15 0.00069 0.00131 -0.00724
Po16 -0.00018 -0.00059 0.00062
Po17 -0.00038 -0.00019 0.00440
Po18 0.00521 -0.00335 -0.00409
Po19 0.00005 0.00095 -0.00194
Po20 0.00031 0.00098 -0.00004
Po21 0.00101 -0.00168 0.00150
Po22 0.00203 -0.01028 0.00654
Po23 0.00012 -0.00011 0.00011
Po24 0.00047 -0.00084 -0.00090

P8 moved by -0.00257 -0.00130 0.01472; energy -503358.563068
P1 0.02516 0.02452 0.04233
P2 0.00004 -0.00238 0.00007
P3 -0.00093 0.00007 0.00043
P4 -0.00468 -0.01072 -0.01182
P5 -0.05512 0.04629 0.05637
P6 -0.00014 -0.00045 0.00010
P7 0.00032 -0.00030 0.00097
P8 0.03344 -0.05548 -0.10829
Tl1 -0.00017 0.00119 0.00058
Tl2 -0.00023 0.00178 -0.00129
Tl3 -0.00048 0.00002 0.00000
Tl4 -0.00101 -0.00212 0.00426
Tl5 -0.00063 0.00009 0.00005
Tl6 0.00055 -0.00029 -0.00059
Tl7 -0.00002 -0.00010 -0.00020
Tl8 -0.00010 0.00012 -0.00052
Po1 0.00048 -0.00111 0.00310
Po2 0.00024 0.00104 -0.00024
Po3 0.00473 0.00327 -0.00074
Po4 0.00033 0.00121 -0.00025
Po5 0.00006 -0.00066 -0.00093
Po6 -0.00137 0.00409 -0.00019
Po7 -0.00007 -0.00091 -0.00008
Po8 0.00081 0.00008 0.00071
Po9 0.00111 -0.00073 0.00029
Po10 -0.00066 0.00105 -0.00032
Po11 -0.00011 -0.00181 -0.00083
Po12 -0.00016 0.00133 0.00210
Po13 -0.00038 -0.00112 0.00121
Po14 0.00029 -0.00136 0.00118
Po15 -0.00269 0.00350 -0.00213
Po16 -0.00053 -0.00009 -0.00014
Po17 0.00130 -0.00593 0.01320
Po18 0.00125 0.00338 -0.00059
Po19 0.00015 0.00122 -0.00048
Po20 0.00016 0.00103 0.00056
Po21 0.00058 -0.00175 0.00022
Po22 -0.00183 -0.00639 0.00124
Po23 -0.00029 -0.00043 0.00042
Po24 0.00053 -0.00115 0.00023

P8 moved by 0.00257 0.00130 -0.01472; energy -503358.563426
P1 -0.02524 -0.02298 -0.04440
P2 0.00164 0.00164 -0.00064
P3 -0.00068 0.00212 -0.00007
P4 0.00377 0.01051 0.01046
P5 0.05327 -0.04214 -0.05623
P6 0.00056 0.00048 -0.00037
P7 -0.00097 0.00120 -0.00185
P8 -0.03056 0.05326 0.10746
Tl1 -0.00162 -0.00134 0.00018
Tl2 0.00017 -0.00138 0.00117
Tl3 -0.00056 0.00036 0.00079
Tl4 0.00057 0.00205 -0.00422
Tl5 0.00033 -0.00072 -0.00129
Tl6 0.00057 0.00014 -0.00016
Tl7 0.00013 0.00004 0.00014
Tl8 -0.00012 -0.00049 0.00033
Po1 -0.00116 0.00234 -0.00435
Po2 0.00072 0.00172 -0.00035
Po3 -0.00445 -0.00456 0.00293
Po4 -0.00091 -0.00218 0.00010
Po5 -0.00072 0.00093 0.00212
Po6 0.00093 -0.00508 0.00097
Po7 0.00025 -0.00127 0.00070
Po8 0.00076 -0.00046 -0.00046
Po9 0.00014 -0.00009 -0.00061
Po10 0.00009 -0.00076 0.00105
Po11 0.00063 0.00114 0.00129
Po12 -0.00052 -0.00111 -0.00119
Po13 0.00073 0.00025 -0.00217
Po14 0.00053 -0.00060 -0.00062
Po15 0.00333 -0.00458 0.00267
Po16 -0.00050 -0.00029 0.00143
Po17 -0.00163 0.00595 -0.01280
Po18 -0.00197 -0.00440 0.00117
Po19 0.00021 0.00102 -0.00095
Po20 0.00015 0.00012 -0.00105
Po21 0.00042 0.00151 0.00048
Po22 0.00197 0.00683 -0.00143
Po23 -0.00020 -0.00005 -0.00037
Po24 -0.00008 0.00090 0.00013

Tl1 moved by 0.01500 0.00001 -0.00020; energy -503358.564043
P1 -0.00032 0.00048 -0.00066
P2 0.00097 -0.00060 -0.00038
P3 -0.00092 0.00132 0.00005
P4 -0.00064 0.00003 -0.00130
P5 0.00048 0.00112 -0.00023
P6 -0.00008 0.00019 0.00024
P7 -0.00017 0.00035 -0.00057
P8 0.00039 -0.00020 0.00005
Tl1 -0.00832 -0.00056 -0.00495
Tl2 0.00015 0.00006 -0.00024
Tl3 -0.00070 -0.00109 0.00019
Tl4 -0.00027 0.00019 -0.00024
Tl5 0.00145 -0.00036 -0.00011
Tl6 0.00009 -0.00013 -0.00069
Tl7 -0.00008 -0.00036 -0.00035
Tl8 -0.00014 -0.00019 0.00000
Po1 -0.00056 0.00159 -0.00051
Po2 0.00143 0.00081 -0.00130
Po3 0.00032 -0.00026 0.00082
Po4 -0.00077 0.00056 0.00096
Po5 0.00028 -0.00315 0.00047
Po6 -0.00017 -0.00050 0.00045
Po7 0.00035 0.00010 0.00063
Po8 0.00078 -0.00008 0.00015
Po9 0.00062 -0.00058 -0.00021
Po10 -0.00026 0.00034 0.00148
Po11 0.00010 0.00168 0.00017
Po12 0.00002 0.00079 0.00083
Po13 0.00017 -0.00120 -0.00038
Po14 0.00118 -0.00073 0.00534
Po15 0.00025 -0.00050 0.00002
Po16 -0.00036 0.00000 -0.00072
Po17 0.00237 0.00339 0.00176
Po18 -0.00037 -0.00060 0.00025
Po19 -0.00021 0.00049 -0.00048
Po20 0.00019 -0.00003 -0.00029
Po21 0.00060 -0.00020 0.00052
Po22 -0.00034 0.00061 -0.00200
Po23 0.00225 -0.00244 0.00088
Po24 0.00019 -0.00030 0.00033

Tl1 moved by -0.01500 -0.00001 0.00020; energy -503358.563937
P1 -0.00006 0.00065 -0.00104
P2 0.00069 -0.00011 -0.00018
P3 -0.00068 0.00086 0.00027
P4 -0.00028 -0.00021 -0.00014
P5 -0.00027 0.00138 -0.00013
P6 0.00052 -0.00013 -0.00050
P7 -0.00049 0.00057 -0.00031
P8 0.00064 0.00041 -0.00132
Tl1 0.00662 0.00051 0.00571
Tl2 -0.00021 0.00024 0.00011
Tl3 -0.00034 0.00148 0.00059
Tl4 -0.00015 -0.00003 0.00002
Tl5 -0.00174 -0.00030 -0.00111
Tl6 0.00103 -0.00001 -0.00007
Tl7 0.00018 0.00031 0.00029
Tl8 -0.00008 -0.00018 -0.00018
Po1 -0.00006 -0.00038 -0.00089
Po2 -0.00043 0.00194 0.00068
Po3 -0.00011 -0.00104 0.00126
Po4 0.00019 -0.00153 -0.00110
Po5 -0.00092 0.00335 0.00071
Po6 -0.00027 -0.00048 0.00033
Po7 -0.00016 -0.00226 -0.00002
Po8 0.00079 -0.00031 0.00011
Po9 0.00062 -0.00024 -0.00010
Po10 -0.00038 -0.00003 -0.00071
Po11 0.00042 -0.00235 0.00027
Po12 -0.00071 -0.00048 0.00011
Po13 0.00013 0.00030 -0.00055
Po14 -0.00033 -0.00123 -0.00476
Po15 0.00049 -0.00061 0.00052
Po16 -0.00066 -0.00035 0.00205
Po17 -0.00279 -0.00359 -0.00097
Po18 -0.00036 -0.00046 0.00034
Po19 0.00057 0.00176 -0.00096
Po20 0.00012 0.00116 -0.00020
Po21 0.00041 -0.00002 0.00017
Po22 0.00057 -0.00065 0.00249
Po23 -0.00282 0.00206 -0.00086
Po24 0.00025 0.00003 0.00003

Tl1 moved by -0.00337 0.01462 0.00011; energy -503358.563950
P1 -0.00009 0.00023 -0.00073
P2 0.00034 -0.00084 -0.00053
P3 -0.00081 0.00080 -0.00017
P4 -0.00033 -0.00031 0.00061
P5 0.00005 0.00085 -0.00011
P6 0.00050 -0.00002 -0.00082
P7 -0.00030 0.00079 -0.00024
P8 0.00060 -0.00017 0.00045
Tl1 0.00018 -0.02745 -0.00291
Tl2 0.00012 0.00013 0.00046
Tl3 0.00007 0.00254 0.00040
Tl4 -0.00015 0.00020 -0.00006
Tl5 -0.00051 -0.00073 -0.00131
Tl6 0.00055 0.00004 -0.00008
Tl7 -0.00001 0.00041 0.00046
Tl8 -0.00011 -0.00019 -0.00007
Po1 -0.00025 0.00118 0.00002
Po2 -0.00031 0.00170 0.00047
Po3 0.00007 -0.00074 0.00068
Po4 0.00075 0.00134 0.00315
Po5 -0.00448 0.00806 0.00169
Po6 -0.00007 -0.00035 0.00003
Po7 0.00021 -0.00134 -0.00052
Po8 0.00078 -0.00001 0.00030
Po9 0.00071 -0.00041 0.00009
Po10 -0.00046 0.00043 -0.00235
Po11 0.00315 0.00259 -0.00060
Po12 0.00051 0.00398 0.00186
Po13 -0.00008 -0.00039 0.00024
Po14 0.00061 -0.00027 0.00094
Po15 0.00045 -0.00058 0.00022
Po16 -0.00117 -0.00015 0.00184
Po17 0.00368 0.00505 0.00112
Po18 -0.00021 -0.00054 0.00029
Po19 0.00039 0.00131 -0.00177
Po20 0.00005 0.00046 -0.00044
Po21 0.00039 0.00002 -0.00006
Po22 -0.00100 -0.00147 -0.00250
Po23 -0.00404 0.00379 0.00022
Po24 0.00016 0.00008 -0.00031

Tl1 moved by 0.00337 -0.01462 -0.00011; energy -503358.563736
P1 -0.00029 0.00091 -0.00096
P2 0.00131 0.00012 -0.00004
P3 -0.00079 0.00139 0.00048
P4 -0.00060 0.00013 -0.00207
P5 0.00017 0.00165 -0.00024
P6 -0.00006 0.00007 0.00056
P7 -0.00035 0.00014 -0.00063
P8 0.00042 0.00037 -0.00172
Tl1 -0.00201 0.02765 0.00362
Tl2 -0.00017 0.00017 -0.00059
Tl3 -0.00111 -0.00214 0.00038
Tl4 -0.00027 -0.00004 -0.00015
Tl5 0.00021 0.00009 0.00008
Tl6 0.00058 -0.00020 -0.00065
Tl7 0.00012 -0.00046 -0.00051
Tl8 -0.00012 -0.00018 -0.00011
Po1 -0.00037 0.00003 -0.00143
Po2 0.00132 0.00106 -0.00111
Po3 0.00015 -0.00055 0.00139
Po4 -0.00130 -0.00227 -0.00323
Po5 0.00411 -0.00838 -0.00051
Po6 -0.00036 -0.00062 0.00075
Po7 -0.00003 -0.00085 0.00112
Po8 0.00079 -0.00037 -0.00003
Po9 0.00054 -0.00041 -0.00039
Po10 -0.00018 -0.00012 0.00314
Po11 -0.00249 -0.00311 0.00103
Po12 -0.00119 -0.00364 -0.00090
Po13 0.00038 -0.00050 -0.00117
Po14 0.00021 -0.00170 -0.00037
Po15 0.00029 -0.00054 0.00032
Po16 0.00013 -0.00020 -0.00050
Po17 -0.00421 -0.00538 -0.00031
Po18 -0.00052 -0.00053 0.00029
Po19 -0.00003 0.00093 0.00033
Po20 0.00026 0.00067 -0.00005
Po21 0.00062 -0.00025 0.00074
Po22 0.00122 0.00142 0.00296
Po23 0.00332 -0.00398 -0.00018
Po24 0.00028 -0.00036 0.00065

Tl1 moved by -0.00257 -0.00130 0.01472; energy -503358.563819
P1 -0.00018 0.00040 -0.00050
P2 0.00076 -0.00038 0.00023
P3 -0.00071 0.00116 0.00021
P4 -0.00042 0.00008 -0.00068
P5 0.00017 0.00112 -0.00017
P6 0.00002 0.00007 -0.00016
P7 -0.00037 0.00029 -0.00103
P8 0.00052 0.00021 -0.00066
Tl1 -0.00497 -0.00183 -0.02094
Tl2 0.00009 0.00089 0.00030
Tl3 -0.00061 0.00008 0.00021
Tl4 -0.00018 0.00030 0.00038
Tl5 -0.00009 -0.00116 0.00007
Tl6 0.00020 -0.00036 0.00185
Tl7 -0.00003 0.00034 -0.00014
Tl8 -0.00010 -0.00013 -0.00011
Po1 -0.00014 0.00277 -0.00143
Po2 -0.00056 0.00177 0.00193
Po3 0.00023 -0.00105 0.00105
Po4 0.00088 0.00105 0.00160
Po5 0.00035 0.00069 0.00051
Po6 -0.00022 -0.00075 0.00031
Po7 -0.00013 -0.00181 -0.00013
Po8 0.00085 0.00026 0.00003
Po9 0.00078 -0.00026 0.00050
Po10 -0.00012 -0.00010 0.00020
Po11 -0.00011 -0.00056 -0.00126
Po12 -0.00022 -0.00023 0.00190
Po13 0.00016 0.00002 -0.00088
Po14 0.00536 0.00181 0.01571
Po15 0.00030 -0.00099 0.00070
Po16 -0.00116 -0.00117 0.00107
Po17 -0.00067 -0.00057 -0.00010
Po18 -0.00049 -0.00064 -0.00007
Po19 -0.00002 -0.00097 -0.00129
Po20 0.00008 -0.00006 -0.00025
Po21 0.00059 0.00018 0.00155
Po22 0.00009 -0.00051 0.00000
Po23 -0.00002 0.00030 -0.00063
Po24 0.00007 -0.00021 0.00006

Tl1 moved by 0.00257 0.00130 -0.01472; energy -503358.563964
P1 -0.00019 0.00073 -0.00119
P2 0.00089 -0.00033 -0.00078
P3 -0.00089 0.00101 0.00010
P4 -0.00050 -0.00027 -0.00075
P5 0.00005 0.00138 -0.00018
P6 0.00042 -0.00002 -0.00010
P7 -0.00028 0.00064 0.00016
P8 0.00051 -0.00001 -0.00060
Tl1 0.00341 0.00183 0.02265
Tl2 -0.00015 -0.00059 -0.00043
Tl3 -0.00043 0.00030 0.00058
Tl4 -0.00024 -0.00015 -0.00060
Tl5 -0.00021 0.00050 -0.00131
Tl6 0.00092 0.00021 -0.00263
Tl7 0.00014 -0.00040 0.00007
Tl8 -0.00012 -0.00024 -0.00008
Po1 -0.00049 -0.00161 0.00004
Po2 0.00162 0.00095 -0.00266
Po3 -0.00001 -0.00024 0.00102
Po4 -0.00140 -0.00191 -0.00166
Po5 -0.00102 -0.00036 0.00065
Po6 -0.00021 -0.00022 0.00047
Po7 0.00031 -0.00035 0.00074
Po8 0.00072 -0.00065 0.00023
Po9 0.00046 -0.00056 -0.00083
Po10 -0.00052 0.00042 0.00055
Po11 0.00063 -0.00016 0.00171
Po12 -0.00047 0.00051 -0.00097
Po13 0.00015 -0.00092 -0.00003
Po14 -0.00484 -0.00392 -0.01598
Po15 0.00045 -0.00011 -0.00018
Po16 0.00013 0.00082 0.00023
Po17 0.00030 0.00046 0.00090
Po18 -0.00023 -0.00041 0.00067
Po19 0.00038 0.00324 -0.00013
Po20 0.00023 0.00121 -0.00024
Po21 0.00042 -0.00041 -0.00089
Po22 0.00013 0.00050 0.00047
Po23 -0.00046 -0.00080 0.00068
Po24 0.00037 -0.00005 0.00030

Tl2 moved by 0.01500 0.00001 -0.00020; energy -503358.563891
P1 -0.00030 0.00071 -0.00124
P2 0.00057 -0.00015 -0.00093
P3 -0.00048 0.00165 -0.00045
P4 -0.00129 -0.00083 -0.00058
P5 0.00010 0.00040 -0.00016
P6 0.00055 -0.00139 0.00092
P7 -0.00059 0.00050 -0.00020
P8 0.00053 -0.00014 -0.00085
Tl1 -0.00070 0.00011 0.00055
Tl2 -0.01630 -0.00189 -0.00043
Tl3 -0.00064 0.00021 0.00032
Tl4 -0.00063 -0.00006 -0.00029
Tl5 -0.00056 -0.00045 -0.00054
Tl6 0.00055 -0.00004 -0.00044
Tl7 0.00926 0.00141 -0.00205
Tl8 -0.00017 -0.00011 -0.00047
Po1 -0.00027 0.00044 -0.00061
Po2 0.00042 0.00138 -0.00034
Po3 0.00012 -0.00068 0.00097
Po4 0.00080 0.00372 0.00293
Po5 -0.00041 0.00019 0.00039
Po6 -0.00004 -0.00015 0.00073
Po7 0.00000 -0.00098 0.00028
Po8 0.00082 -0.00018 0.00019
Po9 0.00083 -0.00064 -0.00008
Po10 -0.00017 0.00043 0.00063
Po11 0.00045 -0.00037 -0.00001
Po12 -0.00153 -0.00100 0.00136
Po13 0.00011 -0.00050 -0.00043
Po14 0.00033 -0.00099 0.00006
Po15 0.00028 -0.00060 0.00032
Po16 0.00121 -0.00159 -0.00095
Po17 -0.00012 -0.00022 0.00036
Po18 -0.00011 -0.00002 -0.00010
Po19 0.00026 0.00103 -0.00065
Po20 0.00030 0.00068 -0.00003
Po21 0.00035 0.00006 0.00017
Po22 0.00019 0.00023 0.00028
Po23 -0.00065 -0.00013 0.00027
Po24 0.00690 -0.00001 0.00109

Tl2 moved by -0.01500 -0.00001 0.00020; energy -503358.563955
P1 -0.00008 0.00042 -0.00044
P2 0.00108 -0.00056 0.00035
P3 -0.00113 0.00049 0.00078
P4 0.00037 0.00068 -0.00087
P5 0.00011 0.00209 -0.00019
P6 -0.00010 0.00144 -0.00118
P7 -0.00006 0.00053 -0.00074
P8 0.00050 0.00028 -0.00045
Tl1 -0.00107 -0.00025 0.00022
Tl2 0.01625 0.00218 0.00039
Tl3 -0.00040 0.00018 0.00047
Tl4 0.00023 0.00022 0.00005
Tl5 0.00026 -0.00020 -0.00071
Tl6 0.00057 -0.00011 -0.00033
Tl7 -0.00905 -0.00137 0.00177
Tl8 -0.00005 -0.00027 0.00030
Po1 -0.00035 0.00076 -0.00078
Po2 0.00054 0.00138 -0.00025
Po3 0.00010 -0.00062 0.00109
Po4 -0.00134 -0.00475 -0.00309
Po5 -0.00024 0.00009 0.00078
Po6 -0.00039 -0.00083 0.00005
Po7 0.00018 -0.00119 0.00032
Po8 0.00074 -0.00021 0.00007
Po9 0.00041 -0.00018 -0.00022
Po10 -0.00047 -0.00012 0.00012
Po11 0.00008 -0.00032 0.00045
Po12 0.00084 0.00130 -0.00040
Po13 0.00019 -0.00039 -0.00048
Po14 0.00047 -0.00098 0.00051
Po15 0.00045 -0.00050 0.00022
Po16 -0.00222 0.00116 0.00222
Po17 -0.00022 0.00014 0.00043
Po18 -0.00062 -0.00104 0.00069
Po19 0.00011 0.00122 -0.00078
Po20 0.00000 0.00046 -0.00047
Po21 0.00066 -0.00029 0.00050
Po22 0.00003 -0.00027 0.00020
Po23 0.00016 -0.00034 -0.00022
Po24 -0.00661 -0.00021 -0.00044

Tl2 moved by -0.00337 0.01462 0.00011; energy -503358.563689
P1 0.00099 -0.00041 -0.00017
P2 0.00173 0.00073 -0.00022
P3 -0.00050 -0.00043 -0.00085
P4 -0.00024 0.00031 -0.00086
P5 -0.00109 0.00067 0.00101
P6 -0.00153 0.00173 0.00085
P7 0.00053 0.00470 -0.00445
P8 0.00022 0.00750 0.00165
Tl1 -0.00100 -0.00016 0.00107
Tl2 0.00175 -0.02735 0.00152
Tl3 -0.00050 0.00003 0.00000
Tl4 -0.00010 -0.00138 0.00148
Tl5 -0.00032 0.00093 -0.00047
Tl6 0.00052 0.00010 -0.00044
Tl7 -0.00141 -0.00180 -0.00086
Tl8 -0.00013 -0.00040 0.00022
Po1 -0.00036 0.00073 -0.00078
Po2 0.00058 0.00146 -0.00039
Po3 0.00011 -0.00091 0.00127
Po4 0.00459 0.00744 0.00611
Po5 -0.00012 0.00008 0.00075
Po6 -0.00060 0.00144 -0.00002
Po7 0.00020 -0.00118 -0.00009
Po8 0.00078 -0.00038 0.00029
Po9 0.00066 -0.00018 0.00001
Po10 -0.00020 0.00011 0.00005
Po11 -0.00005 -0.00038 -0.00156
Po12 -0.00194 0.00071 -0.00389
Po13 0.00013 -0.00032 -0.00050
Po14 0.00032 -0.00074 -0.00016
Po15 0.00036 -0.00072 0.00031
Po16 -0.00262 0.00276 0.00348
Po17 -0.00021 0.00050 0.00058
Po18 0.00053 0.00098 -0.00043
Po19 0.00025 0.00118 0.00128
Po20 0.00020 0.00047 -0.00013
Po21 -0.00019 -0.00030 -0.00341
Po22 -0.00003 0.00257 -0.00139
Po23 -0.00023 -0.00065 -0.00068
Po24 -0.00112 0.00060 -0.00022

Tl2 moved by 0.00337 -0.01462 -0.00011; energy -503358.563995
P1 -0.00135 0.00156 -0.00150
P2 -0.00009 -0.00149 -0.00032
P3 -0.00109 0.00265 0.00118
P4 -0.00068 -0.00052 -0.00058
P5 0.00129 0.00186 -0.00134
P6 0.00200 -0.00175 -0.00110
P7 -0.00119 -0.00395 0.00377
P8 0.00081 -0.00700 -0.00274
Tl1 -0.00076 0.00001 -0.00030
Tl2 -0.00165 0.02802 -0.00166
Tl3 -0.00054 0.00036 0.00079
Tl4 -0.00032 0.00152 -0.00174
Tl5 0.00002 -0.00160 -0.00078
Tl6 0.00060 -0.00026 -0.00032
Tl7 0.00147 0.00172 0.00084
Tl8 -0.00009 0.00003 -0.00041
Po1 -0.00026 0.00048 -0.00062
Po2 0.00038 0.00130 -0.00021
Po3 0.00010 -0.00039 0.00080
Po4 -0.00537 -0.00876 -0.00649
Po5 -0.00053 0.00019 0.00043
Po6 0.00016 -0.00243 0.00080
Po7 -0.00002 -0.00099 0.00069
Po8 0.00079 0.00000 -0.00003
Po9 0.00059 -0.00065 -0.00031
Po10 -0.00044 0.00022 0.00070
Po11 0.00058 -0.00029 0.00203
Po12 0.00126 -0.00040 0.00472
Po13 0.00017 -0.00057 -0.00042
Po14 0.00049 -0.00123 0.00073
Po15 0.00039 -0.00039 0.00022
Po16 0.00171 -0.00321 -0.00224
Po17 -0.00013 -0.00058 0.00021
Po18 -0.00126 -0.00206 0.00103
Po19 0.00010 0.00108 -0.00272
Po20 0.00011 0.00066 -0.00036
Po21 0.00120 0.00005 0.00415
Po22 0.00025 -0.00255 0.00183
Po23 -0.00027 0.00017 0.00070
Po24 0.00153 -0.00083 0.00058

Tl2 moved by -0.00257 -0.00130 0.01472; energy -503358.563844
P1 0.00040 0.00009 0.00008
P2 -0.00098 -0.00209 -0.00167
P3 -0.00060 -0.00121 0.00194
P4 -0.00028 0.00133 -0.00128
P5 -0.00062 0.00103 0.00064
P6 0.00196 -0.00069 -0.00233
P7 -0.00022 -0.00541 0.00532
P8 0.00058 0.00304 -0.00170
Tl1 -0.00108 0.00039 0.00067
Tl2 0.00222 0.00461 -0.02749
Tl3 -0.00073 0.00015 0.00129
Tl4 -0.00007 0.00283 0.00809
Tl5 -0.00013 0.00030 -0.00049
Tl6 0.00062 -0.00003 -0.00024
Tl7 -0.00320 -0.00153 0.00049
Tl8 -0.00004 -0.00042 0.00091
Po1 -0.00033 0.00059 -0.00081
Po2 0.00049 0.00139 -0.00029
Po3 0.00000 -0.00143 0.00066
Po4 0.00202 0.00165 0.00132
Po5 -0.00008 -0.00031 0.00113
Po6 -0.00008 0.00024 0.00024
Po7 -0.00008 -0.00104 0.00040
Po8 0.00097 -0.00031 -0.00008
Po9 0.00045 -0.00007 -0.00008
Po10 -0.00069 0.00034 -0.00018
Po11 0.00072 0.00192 0.00156
Po12 0.00167 -0.00399 0.00894
Po13 0.00014 -0.00051 -0.00036
Po14 0.00034 -0.00113 0.00003
Po15 0.00047 -0.00131 0.00002
Po16 -0.00075 0.00165 0.00190
Po17 -0.00037 -0.00081 0.00142
Po18 -0.00059 0.00013 0.00041
Po19 0.00047 0.00120 -0.00201
Po20 -0.00026 0.00047 -0.00068
Po21 0.00071 0.00061 0.00229
Po22 -0.00003 -0.00075 -0.00101
Po23 -0.00005 -0.00086 -0.00034
Po24 -0.00300 -0.00004 0.00123

Tl2 moved by 0.00257 0.00130 -0.01472; energy -503358.563832
P1 -0.00079 0.00104 -0.00176
P2 0.00264 0.00139 0.00111
P3 -0.00100 0.00339 -0.00162
P4 -0.00064 -0.00153 -0.00016
P5 0.00085 0.00149 -0.00098
P6 -0.00153 0.00078 0.00206
P7 -0.00040 0.00600 -0.00600
P8 0.00044 -0.00281 0.00043
Tl1 -0.00069 -0.00053 0.00010
Tl2 -0.00217 -0.00436 0.02747
Tl3 -0.00030 0.00023 -0.00051
Tl4 -0.00034 -0.00259 -0.00811
Tl5 -0.00017 -0.00095 -0.00076
Tl6 0.00050 -0.00012 -0.00052
Tl7 0.00340 0.00149 -0.00053
Tl8 -0.00018 0.00006 -0.00110
Po1 -0.00029 0.00061 -0.00059
Po2 0.00048 0.00137 -0.00031
Po3 0.00021 0.00013 0.00140
Po4 -0.00259 -0.00259 -0.00143
Po5 -0.00057 0.00058 0.00004
Po6 -0.00035 -0.00122 0.00055
Po7 0.00026 -0.00113 0.00020
Po8 0.00060 -0.00008 0.00034
Po9 0.00080 -0.00076 -0.00022
Po10 0.00005 -0.00002 0.00094
Po11 -0.00020 -0.00265 -0.00116
Po12 -0.00248 0.00456 -0.00858
Po13 0.00016 -0.00038 -0.00056
Po14 0.00047 -0.00084 0.00054
Po15 0.00028 0.00019 0.00050
Po16 -0.00024 -0.00203 -0.00061
Po17 0.00002 0.00074 -0.00063
Po18 -0.00015 -0.00121 0.00019
Po19 -0.00011 0.00106 0.00059
Po20 0.00057 0.00066 0.00018
Po21 0.00029 -0.00085 -0.00160
Po22 0.00026 0.00072 0.00148
Po23 -0.00045 0.00038 0.00038
Po24 0.00333 -0.00019 -0.00080

Tl3 moved by 0.01500 0.00001 -0.00020; energy -503358.564030
P1 -0.00023 0.00061 -0.00066
P2 0.00069 -0.00051 -0.00042
P3 -0.00088 0.00128 0.00010
P4 -0.00042 -0.00010 -0.00081
P5 0.00013 0.00129 -0.00022
P6 0.00027 -0.00026 -0.00007
P7 -0.00029 0.00069 -0.00059
P8 0.00044 0.00002 -0.00060
Tl1 -0.00106 0.00049 0.00031
Tl2 -0.00015 0.00014 -0.00030
Tl3 -0.00783 -0.00039 0.00212
Tl4 -0.00011 0.00018 -0.00022
Tl5 -0.00021 -0.00032 -0.00049
Tl6 0.00058 -0.00014 -0.00033
Tl7 -0.00130 -0.00013 0.00161
Tl8 0.00097 -0.00031 0.00017
Po1 -0.00025 -0.00130 -0.00050
Po2 0.00045 0.00079 -0.00025
Po3 0.00019 -0.00071 0.00062
Po4 -0.00029 -0.00036 0.00013
Po5 -0.00083 0.00055 0.00073
Po6 -0.00015 -0.00040 0.00034
Po7 0.00020 0.00035 0.00035
Po8 0.00096 -0.00084 -0.00414
Po9 0.00059 -0.00035 -0.00031
Po10 0.00011 0.00021 0.00069
Po11 0.00114 -0.00114 0.00002
Po12 0.00509 0.00151 -0.00222
Po13 0.00001 0.00116 -0.00057
Po14 0.00038 -0.00006 0.00025
Po15 0.00016 -0.00076 0.00034
Po16 -0.00027 -0.00021 0.00063
Po17 0.00010 -0.00050 0.00066
Po18 -0.00040 -0.00055 0.00032
Po19 -0.00008 -0.00039 -0.00048
Po20 0.00214 0.00118 0.00292
Po21 0.00049 0.00018 0.00061
Po22 -0.00020 -0.00006 0.00001
Po23 -0.00031 -0.00057 0.00001
Po24 0.00013 -0.00027 0.00023

Tl3 moved by -0.01500 -0.00001 0.00020; energy -503358.563949
P1 -0.00015 0.00051 -0.00103
P2 0.00095 -0.00021 -0.00015
P3 -0.00072 0.00090 0.00020
P4 -0.00050 -0.00009 -0.00062
P5 0.00009 0.00121 -0.00013
P6 0.00017 0.00032 -0.00018
P7 -0.00035 0.00023 -0.00029
P8 0.00059 0.00018 -0.00065
Tl1 -0.00071 -0.00064 0.00045
Tl2 0.00010 0.00014 0.00020
Tl3 0.00700 0.00086 -0.00119
Tl4 -0.00031 -0.00002 0.00001
Tl5 -0.00009 -0.00033 -0.00075
Tl6 0.00054 -0.00001 -0.00044
Tl7 0.00137 0.00009 -0.00174
Tl8 -0.00120 -0.00007 -0.00035
Po1 -0.00037 0.00252 -0.00090
Po2 0.00051 0.00197 -0.00034
Po3 0.00003 -0.00059 0.00145
Po4 -0.00027 -0.00057 -0.00024
Po5 0.00019 -0.00039 0.00043
Po6 -0.00028 -0.00056 0.00044
Po7 -0.00002 -0.00254 0.00025
Po8 0.00064 0.00044 0.00427
Po9 0.00065 -0.00047 0.00001
Po10 -0.00075 0.00011 0.00007
Po11 -0.00062 0.00040 0.00039
Po12 -0.00589 -0.00125 0.00336
Po13 0.00029 -0.00205 -0.00034
Po14 0.00043 -0.00192 0.00034
Po15 0.00059 -0.00035 0.00020
Po16 -0.00075 -0.00012 0.00067
Po17 -0.00046 0.00044 0.00011
Po18 -0.00033 -0.00051 0.00027
Po19 0.00044 0.00265 -0.00094
Po20 -0.00193 -0.00008 -0.00357
Po21 0.00052 -0.00041 0.00007
Po22 0.00044 0.00005 0.00047
Po23 -0.00018 0.00017 0.00004
Po24 0.00031 0.00000 0.00013

Tl3 moved by -0.00337 0.01462 0.00011; energy -503358.563838
P1 -0.00036 0.00075 -0.00071
P2 0.00110 -0.00021 0.00005
P3 -0.00113 0.00107 0.00024
P4 -0.00056 -0.00011 -0.00161
P5 0.00023 0.00127 -0.00016
P6 0.00002 0.00032 0.00112
P7 -0.00017 0.00006 -0.00036
P8 0.00051 0.00009 -0.00081
Tl1 -0.00210 0.00186 0.00025
Tl2 0.00001 -0.00002 -0.00006
Tl3 0.00054 -0.02233 0.00146
Tl4 -0.00022 0.00001 0.00006
Tl5 0.00028 0.00059 0.00002
Tl6 0.00060 -0.00009 -0.00032
Tl7 -0.00038 -0.00143 -0.00556
Tl8 -0.00036 -0.00007 0.00030
Po1 -0.00073 0.00096 -0.00152
Po2 0.00056 0.00152 -0.00049
Po3 0.00015 -0.00048 0.00093
Po4 -0.00048 -0.00076 -0.00050
Po5 0.00060 0.01171 0.00134
Po6 -0.00029 -0.00055 0.00044
Po7 0.00023 -0.00155 0.00072
Po8 0.00002 -0.00012 0.00292
Po9 0.00064 -0.00044 -0.00005
Po10 -0.00013 -0.00003 0.00278
Po11 -0.00017 0.00085 -0.00005
Po12 -0.00111 -0.00046 0.00021
Po13 0.00089 0.00000 -0.00221
Po14 0.00045 -0.00106 0.00044
Po15 0.00044 -0.00036 0.00008
Po16 0.00012 -0.00034 -0.00175
Po17 -0.00045 -0.00036 0.00057
Po18 -0.00042 -0.00034 -0.00004
Po19 -0.00013 0.00192 -0.00009
Po20 0.00021 0.00076 -0.00022
Po21 0.00041 0.00003 0.00049
Po22 -0.00003 0.00071 0.00008
Po23 0.00086 0.00691 0.00165
Po24 0.00032 -0.00024 0.00034

Tl3 moved by 0.00337 -0.01462 -0.00011; energy -503358.563923
P1 -0.00003 0.00039 -0.00097
P2 0.00055 -0.00050 -0.00062
P3 -0.00047 0.00112 0.00008
P4 -0.00036 -0.00008 0.00016
P5 -0.00001 0.00124 -0.00019
P6 0.00042 -0.00026 -0.00140
P7 -0.00049 0.00087 -0.00052
P8 0.00051 0.00011 -0.00045
Tl1 0.00033 -0.00199 0.00051
Tl2 -0.00007 0.00032 -0.00008
Tl3 -0.00165 0.02249 -0.00081
Tl4 -0.00020 0.00015 -0.00027
Tl5 -0.00057 -0.00123 -0.00125
Tl6 0.00052 -0.00005 -0.00044
Tl7 0.00049 0.00144 0.00550
Tl8 0.00014 -0.00031 -0.00046
Po1 0.00010 0.00023 0.00011
Po2 0.00040 0.00124 -0.00010
Po3 0.00006 -0.00082 0.00113
Po4 -0.00008 -0.00017 0.00039
Po5 -0.00117 -0.01072 -0.00007
Po6 -0.00014 -0.00042 0.00034
Po7 -0.00005 -0.00062 -0.00013
Po8 0.00155 -0.00026 -0.00263
Po9 0.00060 -0.00038 -0.00026
Po10 -0.00050 0.00032 -0.00199
Po11 0.00071 -0.00155 0.00048
Po12 0.00047 0.00079 0.00072
Po13 -0.00057 -0.00089 0.00129
Po14 0.00036 -0.00091 0.00014
Po15 0.00030 -0.00075 0.00046
Po16 -0.00116 -0.00003 0.00311
Po17 0.00009 0.00028 0.00021
Po18 -0.00031 -0.00073 0.00063
Po19 0.00049 0.00033 -0.00136
Po20 0.00009 0.00038 -0.00025
Po21 0.00060 -0.00026 0.00019
Po22 0.00026 -0.00074 0.00038
Po23 -0.00139 -0.00797 -0.00163
Po24 0.00011 -0.00002 0.00000

Tl3 moved by -0.00257 -0.00130 0.01472; energy -503358.563739
P1 -0.00009 0.00015 -0.00105
P2 0.00094 -0.00035 -0.00024
P3 -0.00075 0.00103 0.00047
P4 -0.00049 0.00024 -0.00079
P5 0.00023 0.00095 -0.00019
P6 -0.00010 0.00062 -0.00008
P7 -0.00029 0.00010 -0.00027
P8 0.00045 0.00037 -0.00100
Tl1 -0.00094 -0.00038 0.00019
Tl2 -0.00007 -0.00025 0.00083
Tl3 0.00180 0.00420 -0.03955
Tl4 -0.00003 0.00021 0.00078
Tl5 -0.00015 -0.00040 -0.00081
Tl6 0.00061 -0.00008 -0.00032
Tl7 0.00197 -0.00573 0.01462
Tl8 -0.00046 -0.00054 0.00274
Po1 -0.00005 -0.00092 -0.00096
Po2 0.00059 0.00161 -0.00033
Po3 0.00003 -0.00033 0.00215
Po4 -0.00012 0.00035 -0.00051
Po5 -0.00035 0.00101 -0.00051
Po6 -0.00012 -0.00043 0.00040
Po7 0.00002 -0.00042 -0.00014
Po8 -0.00582 0.00257 0.01597
Po9 0.00060 -0.00080 0.00022
Po10 0.00017 0.00007 0.00145
Po11 -0.00004 -0.00190 -0.00079
Po12 -0.00192 0.00077 0.00220
Po13 -0.00024 -0.00268 -0.00069
Po14 0.00024 -0.00101 0.00039
Po15 0.00032 -0.00012 0.00107
Po16 -0.00069 -0.00061 -0.00006
Po17 0.00003 0.00035 -0.00004
Po18 -0.00042 -0.00073 0.00021
Po19 0.00028 0.00279 -0.00160
Po20 0.00508 0.00174 0.00632
Po21 0.00039 -0.00043 0.00072
Po22 -0.00016 0.00091 0.00068
Po23 -0.00074 -0.00203 0.00045
Po24 0.00025 0.00012 -0.00195

Tl3 moved by 0.00257 0.00130 -0.01472; energy -503358.563748
P1 -0.00030 0.00098 -0.00063
P2 0.00071 -0.00037 -0.00032
P3 -0.00085 0.00115 -0.00016
P4 -0.00043 -0.00042 -0.00063
P5 -0.00002 0.00155 -0.00016
P6 0.00053 -0.00057 -0.00019
P7 -0.00036 0.00082 -0.00060
P8 0.00057 -0.00018 -0.00025
Tl1 -0.00083 0.00024 0.00058
Tl2 0.00001 0.00055 -0.00096
Tl3 -0.00304 -0.00340 0.04097
Tl4 -0.00039 -0.00005 -0.00100
Tl5 -0.00014 -0.00024 -0.00044
Tl6 0.00052 -0.00007 -0.00045
Tl7 -0.00175 0.00546 -0.01416
Tl8 0.00024 0.00017 -0.00292
Po1 -0.00058 0.00212 -0.00043
Po2 0.00037 0.00112 -0.00026
Po3 0.00018 -0.00097 -0.00011
Po4 -0.00043 -0.00129 0.00038
Po5 -0.00030 -0.00082 0.00168
Po6 -0.00031 -0.00054 0.00038
Po7 0.00017 -0.00173 0.00076
Po8 0.00781 -0.00312 -0.01667
Po9 0.00065 -0.00002 -0.00054
Po10 -0.00081 0.00026 -0.00070
Po11 0.00056 0.00121 0.00123
Po12 0.00112 -0.00050 -0.00117
Po13 0.00056 0.00184 -0.00022
Po14 0.00057 -0.00093 0.00019
Po15 0.00042 -0.00099 -0.00055
Po16 -0.00034 0.00026 0.00138
Po17 -0.00038 -0.00043 0.00083
Po18 -0.00031 -0.00033 0.00039
Po19 0.00008 -0.00058 0.00019
Po20 -0.00499 -0.00067 -0.00703
Po21 0.00062 0.00020 -0.00006
Po22 0.00038 -0.00093 -0.00020
Po23 0.00026 0.00160 -0.00044
Po24 0.00018 -0.00038 0.00229

Tl4 moved by 0.01500 0.00001 -0.00020; energy -503358.563939
P1 -0.00012 0.00154 -0.00226
P2 0.00070 0.00015 -0.00022
P3 -0.00171 0.00159 -0.00003
P4 -0.00027 -0.00093 -0.00061
P5 0.00046 0.00043 0.00077
P6 0.00031 -0.00059 0.00003
P7 0.00004 -0.00038 -0.00095
P8 0.00088 0.00117 -0.00132
Tl1 -0.00094 -0.00002 0.00040
Tl2 -0.00045 0.00014 -0.00009
Tl3 -0.00041 0.00020 0.00059
Tl4 -0.01390 0.00041 -0.00433
Tl5 -0.00013 -0.00027 -0.00062
Tl6 0.00023 -0.00030 -0.00038
Tl7 -0.00009 -0.00009 0.00039
Tl8 0.00770 -0.00123 0.00163
Po1 -0.00036 0.00111 -0.00113
Po2 0.00053 0.00129 -0.00048
Po3 0.00084 0.00185 0.00271
Po4 -0.00032 -0.00066 -0.00021
Po5 -0.00026 0.00016 0.00058
Po6 -0.00002 -0.00064 0.00064
Po7 0.00005 -0.00128 0.00034
Po8 0.00044 -0.00022 0.00030
Po9 0.00061 0.00056 -0.00023
Po10 -0.00034 0.00004 0.00040
Po11 0.00025 -0.00033 0.00027
Po12 -0.00023 0.00026 0.00025
Po13 0.00006 -0.00074 -0.00008
Po14 0.00048 -0.00088 0.00037
Po15 0.00165 -0.00338 -0.00109
Po16 -0.00065 -0.00007 0.00089
Po17 -0.00023 -0.00005 0.00043
Po18 -0.00037 -0.00052 0.00011
Po19 0.00019 0.00115 -0.00055
Po20 -0.00020 0.00063 -0.00101
Po21 0.00028 -0.00057 0.00024
Po22 0.00008 0.00008 0.00026
Po23 -0.00021 -0.00029 -0.00015
Po24 0.00540 0.00066 0.00416

Tl4 moved by -0.01500 -0.00001 0.00020; energy -503358.563946
P1 -0.00027 -0.00043 0.00057
P2 0.00096 -0.00088 -0.00035
P3 0.00011 0.00055 0.00036
P4 -0.00065 0.00078 -0.00083
P5 -0.00023 0.00206 -0.00112
P6 0.00012 0.00063 -0.00029
P7 -0.00069 0.00133 0.00008
P8 0.00012 -0.00097 0.00007
Tl1 -0.00083 -0.00012 0.00037
Tl2 0.00041 0.00016 0.00000
Tl3 -0.00063 0.00018 0.00020
Tl4 0.01370 -0.00032 0.00409
Tl5 -0.00016 -0.00038 -0.00062
Tl6 0.00089 0.00014 -0.00038
Tl7 0.00019 0.00003 -0.00047
Tl8 -0.00782 0.00080 -0.00159
Po1 -0.00027 0.00008 -0.00026
Po2 0.00044 0.00147 -0.00012
Po3 -0.00063 -0.00307 -0.00061
Po4 -0.00024 -0.00027 0.00008
Po5 -0.00038 0.00010 0.00060
Po6 -0.00042 -0.00032 0.00015
Po7 0.00013 -0.00090 0.00027
Po8 0.00113 -0.00017 -0.00006
Po9 0.00065 -0.00138 -0.00007
Po10 -0.00030 0.00027 0.00034
Po11 0.00027 -0.00038 0.00017
Po12 -0.00045 0.00004 0.00069
Po13 0.00024 -0.00015 -0.00084
Po14 0.00033 -0.00109 0.00021
Po15 -0.00092 0.00236 0.00165
Po16 -0.00037 -0.00028 0.00042
Po17 -0.00012 -0.00001 0.00034
Po18 -0.00035 -0.00053 0.00049
Po19 0.00017 0.00110 -0.00087
Po20 0.00050 0.00050 0.00049
Po21 0.00072 0.00031 0.00044
Po22 0.00015 -0.00012 0.00024
Po23 -0.00029 -0.00018 0.00020
Po24 -0.00526 -0.00093 -0.00407

Tl4 moved by -0.00337 0.01462 0.00011; energy -503358.563925
P1 0.00188 0.00243 -0.00083
P2 0.00190 -0.00109 0.00009
P3 -0.00056 0.00169 0.00024
P4 -0.00096 -0.00078 -0.00138
P5 -0.00161 0.00416 -0.00047
P6 -0.00079 -0.00094 0.00055
P7 -0.00046 0.00530 0.00038
P8 0.00075 0.00037 -0.00254
Tl1 -0.00076 0.00006 0.00064
Tl2 -0.00003 -0.00132 0.00254
Tl3 -0.00045 0.00014 0.00050
Tl4 0.00322 -0.01779 -0.00175
Tl5 -0.00033 -0.00015 -0.00055
Tl6 0.00038 0.00184 -0.00058
Tl7 0.00014 -0.00012 0.00042
Tl8 -0.00231 -0.00279 -0.00187
Po1 -0.00020 0.00011 -0.00036
Po2 0.00046 0.00188 -0.00037
Po3 0.00281 0.00412 0.00420
Po4 -0.00043 -0.00076 0.00012
Po5 -0.00029 0.00005 0.00066
Po6 -0.00059 0.00018 0.00008
Po7 0.00015 -0.00109 0.00046
Po8 0.00078 -0.00124 0.00013
Po9 0.00067 -0.00066 -0.00051
Po10 -0.00013 0.00024 0.00033
Po11 0.00013 0.00000 0.00038
Po12 -0.00043 -0.00003 0.00019
Po13 -0.00012 -0.00055 -0.00026
Po14 0.00037 -0.00064 0.00007
Po15 -0.00223 0.00432 0.00289
Po16 -0.00034 -0.00031 0.00081
Po17 -0.00019 -0.00093 0.00220
Po18 0.00038 0.00041 -0.00012
Po19 -0.00001 0.00109 -0.00093
Po20 0.00024 -0.00005 0.00022
Po21 0.00014 0.00192 -0.00042
Po22 -0.00025 0.00105 -0.00298
Po23 -0.00002 -0.00028 -0.00032
Po24 -0.00094 0.00017 -0.00187

Tl4 moved by 0.00337 -0.01462 -0.00011; energy -503358.563896
P1 -0.00227 -0.00128 -0.00088
P2 -0.00027 0.00038 -0.00066
P3 -0.00105 0.00052 0.00006
P4 0.00002 0.00055 -0.00007
P5 0.00183 -0.00160 0.00007
P6 0.00124 0.00098 -0.00081
P7 -0.00018 -0.00458 -0.00136
P8 0.00030 0.00002 0.00107
Tl1 -0.00100 -0.00020 0.00013
Tl2 -0.00002 0.00165 -0.00263
Tl3 -0.00059 0.00024 0.00029
Tl4 -0.00360 0.01749 0.00160
Tl5 0.00003 -0.00049 -0.00070
Tl6 0.00075 -0.00200 -0.00017
Tl7 -0.00003 0.00005 -0.00046
Tl8 0.00210 0.00246 0.00167
Po1 -0.00043 0.00109 -0.00102
Po2 0.00050 0.00088 -0.00023
Po3 -0.00248 -0.00522 -0.00200
Po4 -0.00012 -0.00017 -0.00026
Po5 -0.00036 0.00022 0.00051
Po6 0.00016 -0.00116 0.00070
Po7 0.00003 -0.00108 0.00015
Po8 0.00078 0.00085 0.00013
Po9 0.00057 -0.00017 0.00021
Po10 -0.00052 0.00007 0.00042
Po11 0.00040 -0.00071 0.00006
Po12 -0.00025 0.00034 0.00075
Po13 0.00042 -0.00034 -0.00065
Po14 0.00044 -0.00134 0.00050
Po15 0.00281 -0.00518 -0.00220
Po16 -0.00068 -0.00004 0.00050
Po17 -0.00015 0.00085 -0.00143
Po18 -0.00112 -0.00145 0.00071
Po19 0.00037 0.00117 -0.00049
Po20 0.00006 0.00118 -0.00071
Po21 0.00090 -0.00226 0.00114
Po22 0.00048 -0.00107 0.00346
Po23 -0.00047 -0.00020 0.00037
Po24 0.00135 -0.00045 0.00219

Tl4 moved by -0.00257 -0.00130 0.01472; energy -503358.563991
P1 -0.00144 -0.00004 -0.00251
P2 0.00147 -0.00036 0.00007
P3 -0.00097 0.00231 -0.00065
P4 -0.00032 -0.00122 0.00079
P5 0.00128 0.00033 -0.00218
P6 -0.00012 -0.00020 0.00035
P7 -0.00068 0.00372 -0.00214
P8 0.00057 -0.00370 0.00348
Tl1 -0.00101 -0.00007 0.00083
Tl2 -0.00001 0.00180 0.00781
Tl3 -0.00065 0.00033 0.00123
Tl4 -0.00216 -0.00109 -0.01284
Tl5 -0.00007 -0.00027 -0.00062
Tl6 0.00064 0.00058 -0.00043
Tl7 0.00007 -0.00032 0.00084
Tl8 0.00094 -0.00128 0.00105
Po1 -0.00059 0.00086 0.00017
Po2 0.00046 0.00132 -0.00054
Po3 0.00085 0.00024 0.00055
Po4 -0.00052 -0.00155 -0.00046
Po5 -0.00036 0.00006 0.00062
Po6 -0.00014 -0.00085 0.00059
Po7 0.00012 -0.00103 0.00083
Po8 0.00079 -0.00043 -0.00117
Po9 0.00051 0.00003 -0.00050
Po10 -0.00026 0.00021 0.00045
Po11 0.00034 -0.00028 0.00048
Po12 -0.00027 0.00093 -0.00066
Po13 0.00026 -0.00010 0.00009
Po14 0.00059 -0.00095 -0.00057
Po15 -0.00107 0.00149 0.00131
Po16 -0.00053 -0.00049 0.00080
Po17 -0.00017 0.00043 -0.00091
Po18 -0.00063 -0.00057 0.00069
Po19 0.00027 0.00106 -0.00017
Po20 0.00013 0.00014 -0.00105
Po21 0.00060 -0.00047 0.00010
Po22 0.00016 -0.00074 0.00265
Po23 -0.00021 -0.00024 -0.00013
Po24 0.00207 0.00041 0.00175

Tl4 moved by 0.00257 0.00130 -0.01472; energy -503358.563915
P1 0.00105 0.00115 0.00083
P2 0.00018 -0.00037 -0.00063
P3 -0.00063 -0.00014 0.00096
P4 -0.00061 0.00102 -0.00223
P5 -0.00106 0.00214 0.00184
P6 0.00055 0.00023 -0.00061
P7 0.00004 -0.00285 0.00129
P8 0.00046 0.00422 -0.00497
Tl1 -0.00076 -0.00007 -0.00006
Tl2 -0.00005 -0.00156 -0.00817
Tl3 -0.00039 0.00006 -0.00044
Tl4 0.00178 0.00105 0.01310
Tl5 -0.00022 -0.00038 -0.00062
Tl6 0.00047 -0.00073 -0.00034
Tl7 0.00004 0.00026 -0.00090
Tl8 -0.00117 0.00091 -0.00127
Po1 -0.00004 0.00034 -0.00156
Po2 0.00051 0.00143 -0.00006
Po3 -0.00066 -0.00154 0.00149
Po4 -0.00003 0.00065 0.00034
Po5 -0.00028 0.00021 0.00056
Po6 -0.00030 -0.00010 0.00020
Po7 0.00006 -0.00114 -0.00022
Po8 0.00077 0.00003 0.00141
Po9 0.00075 -0.00086 0.00018
Po10 -0.00038 0.00011 0.00030
Po11 0.00018 -0.00043 -0.00005
Po12 -0.00041 -0.00064 0.00163
Po13 0.00004 -0.00079 -0.00100
Po14 0.00023 -0.00101 0.00115
Po15 0.00179 -0.00253 -0.00075
Po16 -0.00050 0.00015 0.00051
Po17 -0.00017 -0.00049 0.00169
Po18 -0.00009 -0.00048 -0.00010
Po19 0.00009 0.00119 -0.00125
Po20 0.00018 0.00099 0.00055
Po21 0.00040 0.00018 0.00058
Po22 0.00006 0.00070 -0.00218
Po23 -0.00028 -0.00024 0.00018
Po24 -0.00162 -0.00066 -0.00143

Tl5 moved by 0.01500 0.00001 -0.00020; energy -503358.564007
P1 0.00011 0.00075 -0.00090
P2 0.00055 -0.00059 -0.00101
P3 -0.00073 0.00096 0.00007
P4 -0.00044 -0.00029 -0.00084
P5 -0.00009 0.00115 -0.00034
P6 0.00036 0.00042 0.00058
P7 -0.00037 0.00026 -0.00037
P8 0.00040 0.00038 -0.00113
Tl1 0.00070 -0.00006 0.00070
Tl2 -0.00044 -0.00012 -0.00015
Tl3 -0.00058 0.00061 0.00042
Tl4 -0.00019 -0.00011 -0.00005
Tl5 -0.00945 -0.00458 -0.00103
Tl6 0.00065 -0.00004 -0.00024
Tl7 0.00064 0.00078 -0.00003
Tl8 -0.00013 -0.00021 -0.00010
Po1 -0.00037 0.00073 -0.00072
Po2 0.00038 0.00147 -0.00031
Po3 0.00001 -0.00071 0.00103
Po4 0.00164 -0.00299 -0.00033
Po5 0.00025 0.00115 0.00256
Po6 -0.00001 -0.00026 0.00039
Po7 0.00012 -0.00103 0.00022
Po8 0.00084 -0.00017 0.00012
Po9 0.00054 -0.00047 -0.00006
Po10 0.00140 0.00628 -0.00068
Po11 0.00023 0.00012 0.00099
Po12 -0.00073 -0.00171 -0.00062
Po13 0.00013 -0.00044 -0.00034
Po14 0.00042 -0.00105 0.00009
Po15 0.00040 -0.00058 0.00036
Po16 0.00037 0.00424 0.00046
Po17 0.00104 -0.00224 -0.00327
Po18 -0.00027 -0.00040 0.00188
Po19 0.00018 0.00110 -0.00054
Po20 0.00012 0.00049 -0.00028
Po21 0.00058 -0.00011 0.00020
Po22 0.00160 -0.00266 0.00258
Po23 -0.00034 -0.00019 0.00031
Po24 0.00043 0.00014 0.00034

Tl5 moved by -0.01500 -0.00001 0.00020; energy -503358.563944
P1 -0.00049 0.00037 -0.00078
P2 0.00110 -0.00012 0.00045
P3 -0.00087 0.00123 0.00024
P4 -0.00048 0.00011 -0.00060
P5 0.00031 0.00137 -0.00001
P6 0.00007 -0.00037 -0.00084
P7 -0.00028 0.00066 -0.00051
P8 0.00062 -0.00017 -0.00014
Tl1 -0.00249 -0.00007 0.00004
Tl2 0.00039 0.00042 0.00001
Tl3 -0.00046 -0.00023 0.00037
Tl4 -0.00023 0.00026 -0.00017
Tl5 0.00914 0.00401 -0.00013
Tl6 0.00046 -0.00011 -0.00053
Tl7 -0.00054 -0.00085 -0.00003
Tl8 -0.00009 -0.00017 -0.00008
Po1 -0.00026 0.00047 -0.00066
Po2 0.00059 0.00129 -0.00028
Po3 0.00021 -0.00058 0.00104
Po4 -0.00223 0.00215 0.00021
Po5 -0.00089 -0.00089 -0.00141
Po6 -0.00041 -0.00071 0.00038
Po7 0.00006 -0.00114 0.00039
Po8 0.00073 -0.00022 0.00014
Po9 0.00070 -0.00036 -0.00025
Po10 -0.00203 -0.00605 0.00146
Po11 0.00028 -0.00083 -0.00056
Po12 0.00006 0.00201 0.00158
Po13 0.00018 -0.00045 -0.00058
Po14 0.00039 -0.00092 0.00050
Po15 0.00034 -0.00053 0.00018
Po16 -0.00143 -0.00454 0.00085
Po17 -0.00134 0.00210 0.00397
Po18 -0.00046 -0.00068 -0.00127
Po19 0.00018 0.00116 -0.00088
Po20 0.00018 0.00065 -0.00022
Po21 0.00044 -0.00012 0.00049
Po22 -0.00135 0.00256 -0.00210
Po23 -0.00015 -0.00028 -0.00027
Po24 0.00001 -0.00041 0.00002

Tl5 moved by -0.00337 0.01462 0.00011; energy -503358.563856
P1 -0.00034 0.00016 -0.00080
P2 0.00088 -0.00060 0.00062
P3 -0.00076 0.00108 -0.00052
P4 -0.00049 -0.00002 -0.00145
P5 0.00027 0.00101 -0.00011
P6 -0.00035 -0.00003 0.00181
P7 -0.00041 0.00075 -0.00039
P8 0.00060 -0.00014 -0.00012
Tl1 -0.00127 -0.00049 -0.00055
Tl2 -0.00005 0.00145 0.00067
Tl3 -0.00050 0.00102 0.00039
Tl4 -0.00016 0.00030 -0.00004
Tl5 -0.00230 -0.02937 -0.00355
Tl6 0.00058 -0.00016 -0.00025
Tl7 0.00049 0.00257 -0.00073
Tl8 -0.00012 -0.00017 0.00004
Po1 -0.00030 0.00057 -0.00069
Po2 0.00044 0.00144 -0.00052
Po3 0.00006 -0.00049 0.00089
Po4 -0.00261 0.00325 -0.00030
Po5 0.00132 0.00108 0.00199
Po6 -0.00025 -0.00060 0.00042
Po7 0.00001 -0.00107 -0.00005
Po8 0.00085 -0.00019 -0.00002
Po9 0.00072 -0.00067 0.00047
Po10 0.00379 0.00743 -0.00021
Po11 0.00018 -0.00225 -0.00009
Po12 0.00005 0.00241 0.00238
Po13 0.00009 -0.00061 0.00008
Po14 0.00053 -0.00092 0.00061
Po15 0.00034 -0.00048 0.00064
Po16 0.00448 0.00809 -0.00052
Po17 -0.00228 0.00362 0.00448
Po18 -0.00092 -0.00040 -0.00266
Po19 0.00021 0.00122 -0.00077
Po20 0.00022 0.00059 -0.00022
Po21 0.00049 -0.00034 0.00042
Po22 -0.00328 0.00231 -0.00223
Po23 -0.00042 -0.00122 0.00086
Po24 0.00017 -0.00013 0.00001

Tl5 moved by 0.00337 -0.01462 -0.00011; energy -503358.563821
P1 -0.00004 0.00098 -0.00088
P2 0.00077 -0.00014 -0.00117
P3 -0.00083 0.00110 0.00081
P4 -0.00043 -0.00016 0.00004
P5 -0.00005 0.00151 -0.00024
P6 0.00077 0.00005 -0.00205
P7 -0.00024 0.00017 -0.00049
P8 0.00041 0.00035 -0.00113
Tl1 -0.00049 0.00034 0.00132
Tl2 0.00000 -0.00114 -0.00079
Tl3 -0.00054 -0.00063 0.00040
Tl4 -0.00026 -0.00014 -0.00018
Tl5 0.00196 0.02889 0.00240
Tl6 0.00054 0.00001 -0.00052
Tl7 -0.00038 -0.00261 0.00067
Tl8 -0.00010 -0.00020 -0.00022
Po1 -0.00033 0.00063 -0.00069
Po2 0.00052 0.00131 -0.00007
Po3 0.00015 -0.00081 0.00117
Po4 0.00191 -0.00399 0.00021
Po5 -0.00202 -0.00087 -0.00090
Po6 -0.00019 -0.00037 0.00038
Po7 0.00018 -0.00111 0.00065
Po8 0.00072 -0.00020 0.00028
Po9 0.00054 -0.00017 -0.00076
Po10 -0.00468 -0.00752 0.00100
Po11 0.00033 0.00155 0.00051
Po12 -0.00075 -0.00213 -0.00145
Po13 0.00021 -0.00028 -0.00099
Po14 0.00028 -0.00105 -0.00003
Po15 0.00041 -0.00063 -0.00011
Po16 -0.00528 -0.00797 0.00186
Po17 0.00205 -0.00384 -0.00391
Po18 0.00020 -0.00068 0.00328
Po19 0.00015 0.00104 -0.00065
Po20 0.00008 0.00055 -0.00028
Po21 0.00051 0.00009 0.00027
Po22 0.00367 -0.00255 0.00276
Po23 -0.00008 0.00073 -0.00082
Po24 0.00027 -0.00013 0.00034

Tl5 moved by -0.00257 -0.00130 0.01472; energy -503358.563984
P1 -0.00019 0.00017 -0.00057
P2 0.00076 0.00003 -0.00023
P3 -0.00079 0.00074 0.00011
P4 -0.00020 -0.00029 -0.00001
P5 0.00005 -0.00051 -0.00035
P6 0.00047 0.00198 0.00043
P7 -0.00032 0.00055 -0.00029
P8 0.00047 0.00031 0.00010
Tl1 -0.00065 -0.00062 0.00113
Tl2 0.00014 0.00026 0.00004
Tl3 -0.00039 0.00070 0.00029
Tl4 -0.00022 0.00018 -0.00012
Tl5 0.00114 0.00014 -0.01235
Tl6 0.00073 -0.00032 0.00090
Tl7 0.00001 -0.00053 -0.00001
Tl8 -0.00013 -0.00017 -0.00001
Po1 -0.00050 0.00063 -0.00021
Po2 0.00020 0.00129 -0.00102
Po3 0.00009 -0.00038 0.00099
Po4 -0.00047 -0.00025 0.00017
Po5 0.00120 0.00062 0.00187
Po6 -0.00034 -0.00039 -0.00043
Po7 0.00006 -0.00104 0.00023
Po8 0.00077 -0.00013 0.00018
Po9 0.00066 -0.00047 0.00014
Po10 -0.00164 -0.00223 -0.00108
Po11 0.00084 0.00039 0.00032
Po12 -0.00098 -0.00065 -0.00028
Po13 0.00003 -0.00048 -0.00033
Po14 0.00034 -0.00113 -0.00018
Po15 0.00035 -0.00053 0.00053
Po16 -0.00066 -0.00104 -0.00072
Po17 -0.00241 0.00159 0.00412
Po18 0.00068 -0.00081 0.00771
Po19 0.00030 0.00125 -0.00072
Po20 0.00019 0.00064 -0.00023
Po21 0.00051 -0.00044 0.00036
Po22 0.00014 0.00120 -0.00131
Po23 -0.00047 -0.00039 0.00063
Po24 0.00019 0.00013 0.00016

Tl5 moved by 0.00257 0.00130 -0.01472; energy -503358.563930
P1 -0.00018 0.00096 -0.00113
P2 0.00090 -0.00073 -0.00034
P3 -0.00081 0.00144 0.00021
P4 -0.00071 0.00010 -0.00141
P5 0.00017 0.00300 0.00000
P6 -0.00002 -0.00189 -0.00068
P7 -0.00033 0.00035 -0.00057
P8 0.00055 -0.00010 -0.00136
Tl1 -0.00111 0.00049 -0.00036
Tl2 -0.00020 0.00003 -0.00019
Tl3 -0.00066 -0.00032 0.00050
Tl4 -0.00021 -0.00001 -0.00010
Tl5 -0.00160 -0.00062 0.01088
Tl6 0.00039 0.00016 -0.00165
Tl7 0.00009 0.00044 -0.00004
Tl8 -0.00009 -0.00020 -0.00018
Po1 -0.00012 0.00057 -0.00120
Po2 0.00076 0.00147 0.00043
Po3 0.00012 -0.00090 0.00108
Po4 -0.00010 -0.00066 -0.00029
Po5 -0.00189 -0.00043 -0.00075
Po6 -0.00009 -0.00058 0.00121
Po7 0.00012 -0.00113 0.00038
Po8 0.00080 -0.00026 0.00008
Po9 0.00059 -0.00036 -0.00045
Po10 0.00102 0.00259 0.00179
Po11 -0.00033 -0.00108 0.00012
Po12 0.00031 0.00095 0.00124
Po13 0.00028 -0.00041 -0.00058
Po14 0.00047 -0.00084 0.00075
Po15 0.00040 -0.00057 0.00002
Po16 -0.00038 0.00067 0.00204
Po17 0.00218 -0.00182 -0.00349
Po18 -0.00131 -0.00032 -0.00668
Po19 0.00006 0.00101 -0.00069
Po20 0.00011 0.00049 -0.00027
Po21 0.00049 0.00020 0.00031
Po22 0.00008 -0.00119 0.00179
Po23 -0.00003 -0.00010 -0.00060
Po24 0.00025 -0.00038 0.00019

Tl6 moved by 0.01500 0.00001 -0.00020; energy -503358.564005
P1 -0.00042 -0.00018 -0.00138
P2 0.00094 0.00001 -0.00015
P3 -0.00087 0.00107 -0.00021
P4 -0.00043 0.00005 -0.00076
P5 0.00020 0.00184 0.00043
P6 0.00013 -0.00022 -0.00010
P7 -0.00028 0.00038 -0.00021
P8 0.00055 0.00025 -0.00062
Tl1 -0.00136 -0.00019 -0.00010
Tl2 -0.00004 0.00011 -0.00001
Tl3 -0.00050 0.00024 0.00044
Tl4 -0.00054 -0.00019 -0.00011
Tl5 -0.00005 -0.00029 -0.00045
Tl6 -0.00588 -0.00410 -0.00099
Tl7 0.00003 -0.00009 -0.00003
Tl8 -0.00018 0.00022 -0.00014
Po1 -0.00021 0.00208 -0.00124
Po2 0.00169 0.00138 0.00163
Po3 0.00177 -0.00360 0.00144
Po4 -0.00032 -0.00039 -0.00017
Po5 -0.00039 0.00006 0.00025
Po6 -0.00005 -0.00022 0.00001
Po7 0.00013 -0.00032 0.00134
Po8 0.00089 0.00027 0.00029
Po9 0.00176 0.00362 -0.00087
Po10 -0.00035 0.00023 0.00056
Po11 0.00014 -0.00042 0.00036
Po12 -0.00032 0.00026 0.00051
Po13 -0.00006 -0.00119 -0.00017
Po14 0.00222 -0.00111 -0.00216
Po15 0.00131 0.00159 0.00026
Po16 -0.00043 -0.00013 0.00071
Po17 -0.00015 -0.00011 0.00044
Po18 -0.00038 -0.00070 0.00202
Po19 0.00014 0.00022 -0.00147
Po20 0.00006 -0.00016 -0.00032
Po21 0.00092 0.00019 0.00052
Po22 0.00008 0.00007 0.00011
Po23 -0.00016 -0.00034 0.00003
Po24 0.00039 -0.00017 0.00028

Tl6 moved by -0.01500 -0.00001 0.00020; energy -503358.563989
P1 0.00004 0.00129 -0.00031
P2 0.00072 -0.00072 -0.00041
P3 -0.00073 0.00111 0.00053
P4 -0.00049 -0.00024 -0.00067
P5 0.00001 0.00067 -0.00079
P6 0.00030 0.00027 -0.00016
P7 -0.00037 0.00054 -0.00067
P8 0.00048 -0.00005 -0.00065
Tl1 -0.00041 0.00006 0.00088
Tl2 -0.00002 0.00019 -0.00012
Tl3 -0.00054 0.00015 0.00034
Tl4 0.00012 0.00034 -0.00012
Tl5 -0.00024 -0.00036 -0.00079
Tl6 0.00700 0.00399 0.00012
Tl7 0.00008 0.00003 -0.00004
Tl8 -0.00004 -0.00059 -0.00004
Po1 -0.00041 -0.00089 -0.00015
Po2 -0.00072 0.00138 -0.00219
Po3 -0.00153 0.00223 0.00064
Po4 -0.00024 -0.00054 0.00004
Po5 -0.00026 0.00021 0.00092
Po6 -0.00037 -0.00075 0.00075
Po7 0.00005 -0.00185 -0.00074
Po8 0.00068 -0.00066 -0.00004
Po9 -0.00052 -0.00438 0.00055
Po10 -0.00030 0.00009 0.00019
Po11 0.00038 -0.00028 0.00007
Po12 -0.00035 0.00004 0.00044
Po13 0.00036 0.00029 -0.00075
Po14 -0.00146 -0.00086 0.00283
Po15 -0.00056 -0.00273 0.00027
Po16 -0.00059 -0.00022 0.00061
Po17 -0.00019 0.00004 0.00034
Po18 -0.00035 -0.00036 -0.00144
Po19 0.00022 0.00204 0.00005
Po20 0.00025 0.00130 -0.00018
Po21 0.00008 -0.00040 0.00015
Po22 0.00015 -0.00010 0.00036
Po23 -0.00033 -0.00014 0.00001
Po24 0.00005 -0.00009 0.00008

Tl6 moved by -0.00337 0.01462 0.00011; energy -503358.563888
P1 -0.00009 0.00021 0.00066
P2 0.00061 -0.00062 -0.00019
P3 -0.00101 0.00101 -0.00125
P4 -0.00038 0.00011 -0.00124
P5 -0.00029 0.00085 0.00161
P6 0.00041 0.00033 0.00009
P7 -0.00039 0.00067 -0.00088
P8 0.00049 0.00034 -0.00082
Tl1 -0.00084 0.00007 0.00021
Tl2 0.00001 0.00034 -0.00001
Tl3 -0.00059 0.00015 0.00037
Tl4 -0.00034 0.00201 0.00066
Tl5 -0.00014 -0.00041 -0.00088
Tl6 -0.00206 -0.02147 -0.00205
Tl7 0.00002 -0.00001 0.00005
Tl8 -0.00010 0.00334 -0.00033
Po1 -0.00004 0.00068 -0.00120
Po2 0.00023 0.00031 -0.00027
Po3 -0.00274 0.00379 0.00051
Po4 -0.00025 -0.00041 -0.00014
Po5 -0.00024 0.00031 0.00045
Po6 -0.00020 -0.00072 0.00049
Po7 0.00048 -0.00083 0.00138
Po8 0.00077 0.00110 0.00021
Po9 0.00513 0.00738 -0.00036
Po10 -0.00041 -0.00006 0.00059
Po11 0.00037 -0.00039 0.00029
Po12 -0.00043 0.00016 0.00031
Po13 0.00009 -0.00027 -0.00129
Po14 0.00011 -0.00227 0.00108
Po15 0.00338 0.00370 -0.00037
Po16 -0.00051 -0.00014 0.00057
Po17 -0.00023 -0.00006 0.00033
Po18 -0.00037 -0.00115 0.00030
Po19 0.00013 0.00127 0.00025
Po20 0.00008 0.00117 -0.00003
Po21 -0.00054 -0.00033 0.00026
Po22 0.00014 -0.00019 0.00046
Po23 -0.00039 -0.00020 0.00016
Po24 0.00007 0.00024 0.00003

Tl6 moved by 0.00337 -0.01462 -0.00011; energy -503358.563899
P1 -0.00029 0.00092 -0.00236
P2 0.00104 -0.00011 -0.00038
P3 -0.00059 0.00117 0.00155
P4 -0.00054 -0.00030 -0.00017
P5 0.00051 0.00166 -0.00197
P6 0.00002 -0.00029 -0.00035
P7 -0.00026 0.00025 0.00000
P8 0.00054 -0.00015 -0.00043
Tl1 -0.00093 -0.00020 0.00053
Tl2 -0.00007 -0.00004 -0.00013
Tl3 -0.00045 0.00024 0.00043
Tl4 -0.00009 -0.00185 -0.00090
Tl5 -0.00016 -0.00024 -0.00035
Tl6 0.00297 0.02132 0.00126
Tl7 0.00008 -0.00006 -0.00011
Tl8 -0.00012 -0.00371 0.00015
Po1 -0.00059 0.00053 -0.00019
Po2 0.00074 0.00245 -0.00029
Po3 0.00313 -0.00540 0.00155
Po4 -0.00031 -0.00051 0.00002
Po5 -0.00040 -0.00004 0.00073
Po6 -0.00022 -0.00023 0.00030
Po7 -0.00030 -0.00136 -0.00076
Po8 0.00080 -0.00148 0.00004
Po9 -0.00366 -0.00778 0.00002
Po10 -0.00023 0.00038 0.00015
Po11 0.00015 -0.00031 0.00015
Po12 -0.00025 0.00014 0.00064
Po13 0.00020 -0.00062 0.00039
Po14 0.00068 0.00028 -0.00047
Po15 -0.00276 -0.00504 0.00091
Po16 -0.00051 -0.00021 0.00074
Po17 -0.00012 -0.00002 0.00047
Po18 -0.00036 0.00010 0.00031
Po19 0.00023 0.00098 -0.00165
Po20 0.00023 -0.00004 -0.00047
Po21 0.00148 0.00022 0.00040
Po22 0.00008 0.00017 -0.00001
Po23 -0.00010 -0.00028 -0.00012
Po24 0.00038 -0.00049 0.00032

Tl6 moved by -0.00257 -0.00130 0.01472; energy -503358.563949
P1 -0.00002 0.00224 -0.00126
P2 0.00114 -0.00100 -0.00034
P3 -0.00063 0.00151 0.00070
P4 -0.00044 -0.00040 -0.00043
P5 0.00003 0.00323 -0.00060
P6 0.00020 -0.00106 -0.00031
P7 -0.00052 0.00056 -0.00060
P8 0.00044 -0.00012 -0.00087
Tl1 -0.00108 0.00015 0.00271
Tl2 -0.00008 0.00007 0.00004
Tl3 -0.00046 0.00026 0.00047
Tl4 -0.00014 -0.00025 -0.00024
Tl5 -0.00001 -0.00016 0.00068
Tl6 0.00132 0.00092 -0.01703
Tl7 0.00013 -0.00002 0.00006
Tl8 -0.00003 -0.00097 -0.00017
Po1 -0.00037 -0.00078 -0.00019
Po2 0.00293 0.00054 0.00360
Po3 0.00001 -0.00007 0.00056
Po4 -0.00038 -0.00062 0.00023
Po5 -0.00059 0.00005 0.00033
Po6 -0.00051 -0.00052 0.00214
Po7 0.00051 0.00136 0.00082
Po8 0.00094 -0.00039 0.00022
Po9 -0.00033 -0.00194 -0.00141
Po10 -0.00037 -0.00011 0.00079
Po11 0.00009 -0.00045 0.00002
Po12 -0.00013 0.00068 0.00070
Po13 0.00030 -0.00165 -0.00007
Po14 -0.00293 -0.00128 0.00491
Po15 0.00021 -0.00110 -0.00068
Po16 -0.00071 -0.00034 0.00139
Po17 -0.00015 0.00037 -0.00003
Po18 0.00093 -0.00074 0.00365
Po19 -0.00017 0.00240 -0.00018
Po20 0.00000 0.00053 -0.00007
Po21 0.00055 0.00055 -0.00015
Po22 0.00022 -0.00082 0.00077
Po23 -0.00005 -0.00044 -0.00023
Po24 0.00012 -0.00016 0.00003

Tl6 moved by 0.00257 0.00130 -0.01472; energy -503358.563895
P1 -0.00037 -0.00113 -0.00042
P2 0.00051 0.00029 -0.00023
P3 -0.00097 0.00068 -0.00038
P4 -0.00048 0.00022 -0.00101
P5 0.00018 -0.00074 0.00026
P6 0.00024 0.00112 0.00005
P7 -0.00013 0.00035 -0.00026
P8 0.00059 0.00033 -0.00040
Tl1 -0.00070 -0.00029 -0.00192
Tl2 0.00003 0.00023 -0.00018
Tl3 -0.00058 0.00012 0.00032
Tl4 -0.00028 0.00041 0.00004
Tl5 -0.00029 -0.00049 -0.00192
Tl6 -0.00007 -0.00100 0.01593
Tl7 -0.00002 -0.00005 -0.00012
Tl8 -0.00019 0.00060 -0.00002
Po1 -0.00025 0.00194 -0.00120
Po2 -0.00182 0.00218 -0.00386
Po3 0.00021 -0.00122 0.00150
Po4 -0.00018 -0.00032 -0.00036
Po5 -0.00006 0.00023 0.00084
Po6 0.00012 -0.00045 -0.00146
Po7 -0.00032 -0.00353 -0.00021
Po8 0.00063 0.00001 0.00005
Po9 0.00156 0.00109 0.00108
Po10 -0.00028 0.00043 -0.00003
Po11 0.00043 -0.00025 0.00041
Po12 -0.00055 -0.00037 0.00026
Po13 0.00001 0.00074 -0.00085
Po14 0.00354 -0.00072 -0.00399
Po15 0.00053 0.00000 0.00121
Po16 -0.00031 0.00000 -0.00008
Po17 -0.00019 -0.00044 0.00080
Po18 -0.00175 -0.00030 -0.00331
Po19 0.00053 -0.00014 -0.00123
Po20 0.00031 0.00061 -0.00041
Po21 0.00045 -0.00075 0.00080
Po22 0.00002 0.00078 -0.00030
Po23 -0.00044 -0.00004 0.00027
Po24 0.00031 -0.00012 0.00032

Tl7 moved by 0.01500 0.00001 -0.00020; energy -503358.563890
P1 -0.00016 0.00056 -0.00084
P2 0.00110 -0.00015 -0.00048
P3 -0.00097 0.00105 0.00010
P4 -0.00038 0.00016 -0.00041
P5 0.00006 0.00128 -0.00006
P6 0.00030 -0.00021 -0.00055
P7 -0.00017 0.00030 -0.00020
P8 0.00040 0.00012 -0.00071
Tl1 -0.00101 -0.00017 0.00026
Tl2 0.00909 0.00075 -0.00166
Tl3 -0.00186 -0.00051 0.00183
Tl4 -0.00036 0.00012 -0.00012
Tl5 0.00044 0.00026 -0.00051
Tl6 0.00054 -0.00011 -0.00031
Tl7 -0.01951 -0.00272 0.00427
Tl8 -0.00005 -0.00014 0.00000
Po1 -0.00031 0.00074 -0.00072
Po2 0.00046 0.00136 -0.00032
Po3 0.00014 -0.00075 0.00122
Po4 -0.00051 -0.00134 0.00050
Po5 0.00008 0.00011 0.00078
Po6 -0.00021 -0.00069 0.00013
Po7 0.00025 -0.00118 0.00042
Po8 0.00042 -0.00021 0.00044
Po9 0.00064 -0.00031 -0.00016
Po10 -0.00144 -0.00247 0.00000
Po11 0.00033 -0.00100 -0.00092
Po12 0.01251 0.00306 -0.00454
Po13 0.00015 -0.00036 -0.00060
Po14 0.00041 -0.00100 0.00040
Po15 0.00040 -0.00063 0.00018
Po16 -0.00088 0.00336 0.00148
Po17 -0.00026 -0.00006 0.00011
Po18 -0.00038 -0.00041 0.00029
Po19 0.00000 0.00111 -0.00081
Po20 0.00030 0.00055 -0.00051
Po21 0.00052 -0.00004 0.00037
Po22 0.00033 -0.00002 0.00047
Po23 -0.00031 -0.00008 -0.00029
Po24 -0.00015 -0.00033 0.00144

Tl7 moved by -0.01500 -0.00001 0.00020; energy -503358.563910
P1 -0.00021 0.00056 -0.00085
P2 0.00054 -0.00058 -0.00008
P3 -0.00064 0.00114 0.00021
P4 -0.00054 -0.00037 -0.00103
P5 0.00016 0.00121 -0.00029
P6 0.00013 0.00026 0.00030
P7 -0.00046 0.00063 -0.00068
P8 0.00062 0.00008 -0.00054
Tl1 -0.00076 0.00003 0.00050
Tl2 -0.00922 -0.00055 0.00176
Tl3 0.00083 0.00088 -0.00098
Tl4 -0.00007 0.00003 -0.00009
Tl5 -0.00074 -0.00091 -0.00073
Tl6 0.00058 -0.00004 -0.00045
Tl7 0.01913 0.00266 -0.00420
Tl8 -0.00017 -0.00023 -0.00020
Po1 -0.00032 0.00046 -0.00068
Po2 0.00050 0.00140 -0.00028
Po3 0.00007 -0.00054 0.00085
Po4 -0.00006 0.00040 -0.00061
Po5 -0.00072 0.00017 0.00039
Po6 -0.00022 -0.00028 0.00065
Po7 -0.00006 -0.00099 0.00018
Po8 0.00115 -0.00018 -0.00017
Po9 0.00061 -0.00052 -0.00015
Po10 0.00081 0.00271 0.00074
Po11 0.00018 0.00028 0.00130
Po12 -0.01269 -0.00256 0.00505
Po13 0.00015 -0.00054 -0.00032
Po14 0.00039 -0.00097 0.00019
Po15 0.00034 -0.00047 0.00036
Po16 -0.00012 -0.00369 -0.00016
Po17 -0.00009 -0.00001 0.00066
Po18 -0.00034 -0.00065 0.00030
Po19 0.00036 0.00115 -0.00061
Po20 0.00002 0.00058 0.00002
Po21 0.00049 -0.00019 0.00031
Po22 -0.00010 0.00000 0.00001
Po23 -0.00017 -0.00038 0.00035
Po24 0.00061 0.00005 -0.00105

Tl7 moved by -0.00337 0.01462 0.00011; energy -503358.563843
P1 -0.00030 0.00080 -0.00103
P2 0.00106 -0.00035 -0.00038
P3 -0.00066 0.00158 0.00015
P4 -0.00035 -0.00003 0.00207
P5 0.00019 0.00131 -0.00063
P6 0.00015 0.00020 -0.00074
P7 -0.00018 0.00016 -0.00046
P8 0.00047 -0.00009 -0.00071
Tl1 -0.00118 0.00031 0.00074
Tl2 -0.00074 -0.00143 -0.00108
Tl3 -0.00039 -0.00114 -0.00556
Tl4 -0.00024 -0.00003 -0.00041
Tl5 0.00051 0.00232 -0.00075
Tl6 0.00051 -0.00006 -0.00039
Tl7 0.00193 -0.02486 0.00198
Tl8 0.00001 -0.00012 -0.00061
Po1 -0.00035 0.00070 -0.00090
Po2 0.00057 0.00138 -0.00022
Po3 0.00028 -0.00077 0.00119
Po4 -0.00155 -0.00149 -0.00022
Po5 -0.00045 0.00020 0.00064
Po6 -0.00018 -0.00058 0.00021
Po7 0.00025 -0.00116 0.00048
Po8 0.00040 0.00007 0.00149
Po9 0.00057 -0.00031 -0.00030
Po10 0.00003 0.01127 0.00111
Po11 -0.00068 0.00009 0.00038
Po12 -0.00417 0.00035 0.00126
Po13 0.00014 -0.00031 -0.00060
Po14 0.00032 -0.00107 0.00000
Po15 0.00013 -0.00066 0.00054
Po16 0.00386 0.01092 0.00090
Po17 -0.00031 -0.00082 0.00114
Po18 -0.00033 -0.00028 0.00046
Po19 0.00006 0.00095 -0.00044
Po20 0.00040 0.00076 0.00043
Po21 0.00053 -0.00004 0.00042
Po22 -0.00035 0.00184 0.00003
Po23 0.00008 0.00050 0.00075
Po24 -0.00008 -0.00010 -0.00095

Tl7 moved by 0.00337 -0.01462 -0.00011; energy -503358.563883
P1 -0.00008 0.00033 -0.00066
P2 0.00059 -0.00037 -0.00017
P3 -0.00095 0.00062 0.00016
P4 -0.00057 -0.00017 -0.00347
P5 0.00002 0.00120 0.00027
P6 0.00029 -0.00015 0.00049
P7 -0.00047 0.00076 -0.00042
P8 0.00055 0.00029 -0.00055
Tl1 -0.00059 -0.00045 0.00001
Tl2 0.00071 0.00176 0.00093
Tl3 -0.00064 0.00146 0.00637
Tl4 -0.00018 0.00019 0.00019
Tl5 -0.00080 -0.00296 -0.00050
Tl6 0.00062 -0.00009 -0.00037
Tl7 -0.00164 0.02480 -0.00204
Tl8 -0.00023 -0.00025 0.00041
Po1 -0.00028 0.00050 -0.00050
Po2 0.00040 0.00137 -0.00038
Po3 -0.00006 -0.00053 0.00088
Po4 0.00101 0.00056 0.00011
Po5 -0.00019 0.00007 0.00053
Po6 -0.00024 -0.00039 0.00056
Po7 -0.00007 -0.00101 0.00013
Po8 0.00117 -0.00046 -0.00122
Po9 0.00067 -0.00051 -0.00001
Po10 -0.00064 -0.01025 -0.00031
Po11 0.00122 -0.00077 0.00004
Po12 0.00351 -0.00002 -0.00035
Po13 0.00017 -0.00058 -0.00031
Po14 0.00048 -0.00090 0.00058
Po15 0.00061 -0.00045 0.00000
Po16 -0.00514 -0.01193 0.00043
Po17 -0.00004 0.00072 -0.00034
Po18 -0.00040 -0.00078 0.00013
Po19 0.00030 0.00131 -0.00098
Po20 -0.00009 0.00038 -0.00092
Po21 0.00048 -0.00018 0.00026
Po22 0.00057 -0.00186 0.00044
Po23 -0.00058 -0.00101 -0.00076
Po24 0.00049 -0.00018 0.00129

Tl7 moved by -0.00257 -0.00130 0.01472; energy -503358.563776
P1 -0.00029 0.00031 -0.00061
P2 0.00044 -0.00065 -0.00015
P3 -0.00092 -0.00061 0.00014
P4 -0.00036 0.00313 0.00009
P5 0.00024 0.00111 0.00007
P6 -0.00012 -0.00016 0.00090
P7 -0.00001 0.00042 -0.00042
P8 0.00057 -0.00019 -0.00080
Tl1 -0.00115 0.00034 0.00025
Tl2 -0.00364 -0.00113 0.00041
Tl3 0.00150 -0.00471 0.01463
Tl4 0.00025 0.00062 0.00091
Tl5 -0.00032 -0.00138 -0.00067
Tl6 0.00058 0.00001 -0.00029
Tl7 0.00726 0.00573 -0.03101
Tl8 -0.00021 -0.00058 0.00181
Po1 -0.00024 0.00046 -0.00085
Po2 0.00053 0.00152 -0.00035
Po3 -0.00017 -0.00093 0.00117
Po4 -0.00012 0.00096 -0.00010
Po5 -0.00019 0.00025 0.00139
Po6 -0.00007 -0.00027 0.00035
Po7 0.00012 -0.00121 0.00004
Po8 0.00147 -0.00038 -0.00209
Po9 0.00073 -0.00030 0.00049
Po10 -0.00034 0.00149 -0.00094
Po11 -0.00052 0.00107 0.00091
Po12 -0.00781 -0.00250 0.00461
Po13 0.00022 -0.00060 -0.00052
Po14 0.00043 -0.00096 0.00032
Po15 0.00030 -0.00071 0.00048
Po16 0.00001 0.00115 -0.00187
Po17 -0.00047 -0.00013 0.00065
Po18 -0.00051 -0.00045 0.00017
Po19 0.00006 0.00128 -0.00080
Po20 -0.00070 0.00045 -0.00196
Po21 0.00055 -0.00021 0.00060
Po22 0.00033 0.00029 -0.00017
Po23 0.00035 -0.00047 0.00107
Po24 0.00217 -0.00207 0.01211

Tl7 moved by 0.00257 0.00130 -0.01472; energy -503358.563834
P1 -0.00009 0.00081 -0.00107
P2 0.00121 -0.00007 -0.00042
P3 -0.00068 0.00277 0.00017
P4 -0.00056 -0.00326 -0.00151
P5 -0.00003 0.00138 -0.00041
P6 0.00056 0.00020 -0.00117
P7 -0.00064 0.00050 -0.00045
P8 0.00045 0.00038 -0.00047
Tl1 -0.00062 -0.00047 0.00051
Tl2 0.00348 0.00140 -0.00056
Tl3 -0.00265 0.00528 -0.01434
Tl4 -0.00067 -0.00045 -0.00112
Tl5 0.00002 0.00072 -0.00056
Tl6 0.00055 -0.00016 -0.00047
Tl7 -0.00731 -0.00594 0.03076
Tl8 -0.00001 0.00021 -0.00200
Po1 -0.00038 0.00074 -0.00055
Po2 0.00044 0.00124 -0.00024
Po3 0.00037 -0.00037 0.00089
Po4 -0.00044 -0.00188 -0.00002
Po5 -0.00046 0.00001 -0.00020
Po6 -0.00036 -0.00070 0.00043
Po7 0.00007 -0.00096 0.00057
Po8 0.00010 -0.00001 0.00238
Po9 0.00052 -0.00053 -0.00079
Po10 -0.00029 -0.00121 0.00166
Po11 0.00105 -0.00177 -0.00046
Po12 0.00733 0.00287 -0.00376
Po13 0.00008 -0.00029 -0.00040
Po14 0.00038 -0.00101 0.00026
Po15 0.00046 -0.00040 0.00005
Po16 -0.00100 -0.00141 0.00319
Po17 0.00012 0.00005 0.00014
Po18 -0.00022 -0.00060 0.00042
Po19 0.00030 0.00098 -0.00063
Po20 0.00101 0.00068 0.00149
Po21 0.00045 -0.00003 0.00008
Po22 -0.00010 -0.00033 0.00062
Po23 -0.00085 -0.00006 -0.00106
Po24 -0.00161 0.00171 -0.01098

Tl8 moved by 0.01500 0.00001 -0.00020; energy -503358.563957
P1 -0.00023 0.00068 -0.00057
P2 0.00091 -0.00041 -0.00029
P3 -0.00075 0.00132 -0.00044
P4 -0.00042 -0.00006 -0.00089
P5 0.00005 0.00122 -0.00037
P6 0.00029 -0.00012 -0.00007
P7 -0.00052 0.00047 -0.00015
P8 0.00058 0.00005 -0.00060
Tl1 -0.00091 -0.00007 0.00039
Tl2 -0.00009 0.00011 -0.00003
Tl3 0.00056 0.00018 0.00019
Tl4 0.00749 -0.00035 0.00217
Tl5 -0.00017 -0.00034 -0.00065
Tl6 0.00049 -0.00008 -0.00031
Tl7 0.00011 0.00011 -0.00013
Tl8 -0.01497 0.00363 -0.00013
Po1 -0.00048 0.00156 0.00018
Po2 0.00051 0.00189 -0.00043
Po3 0.00083 -0.00435 0.00090
Po4 -0.00031 -0.00047 0.00001
Po5 -0.00022 0.00007 0.00060
Po6 -0.00025 -0.00061 0.00028
Po7 -0.00019 -0.00229 0.00087
Po8 0.00325 0.00016 -0.00444
Po9 0.00122 -0.00434 -0.00072
Po10 -0.00032 0.00016 0.00050
Po11 0.00041 -0.00042 0.00015
Po12 -0.00055 0.00015 0.00051
Po13 0.00033 -0.00111 -0.00100
Po14 0.00042 -0.00162 0.00023
Po15 0.00222 0.00239 -0.00020
Po16 -0.00046 -0.00009 0.00058
Po17 -0.00023 0.00000 0.00041
Po18 -0.00041 -0.00045 0.00017
Po19 0.00042 0.00248 -0.00117
Po20 0.00131 0.00012 0.00436
Po21 0.00117 0.00067 0.00047
Po22 -0.00001 -0.00003 0.00028
Po23 -0.00041 -0.00036 0.00011
Po24 -0.00070 0.00014 -0.00078

Tl8 moved by -0.01500 -0.00001 0.00020; energy -503358.563910
P1 -0.00015 0.00045 -0.00112
P2 0.00075 -0.00030 -0.00028
P3 -0.00085 0.00086 0.00076
P4 -0.00050 -0.00013 -0.00054
P5 0.00016 0.00128 0.00004
P6 0.00015 0.00017 -0.00019
P7 -0.00013 0.00045 -0.00072
P8 0.00044 0.00013 -0.00065
Tl1 -0.00085 -0.00007 0.00038
Tl2 0.00003 0.00019 -0.00011
Tl3 -0.00161 0.00020 0.00061
Tl4 -0.00805 0.00058 -0.00258
Tl5 -0.00013 -0.00031 -0.00060
Tl6 0.00064 -0.00007 -0.00045
Tl7 0.00000 -0.00018 0.00008
Tl8 0.01487 -0.00410 -0.00011
Po1 -0.00015 -0.00038 -0.00157
Po2 0.00045 0.00086 -0.00016
Po3 -0.00059 0.00308 0.00117
Po4 -0.00025 -0.00046 -0.00013
Po5 -0.00042 0.00019 0.00058
Po6 -0.00018 -0.00037 0.00051
Po7 0.00037 0.00012 -0.00027
Po8 -0.00173 -0.00056 0.00482
Po9 0.00001 0.00346 0.00041
Po10 -0.00032 0.00016 0.00025
Po11 0.00011 -0.00029 0.00029
Po12 -0.00012 0.00015 0.00044
Po13 -0.00002 0.00023 0.00010
Po14 0.00039 -0.00035 0.00034
Po15 -0.00141 -0.00339 0.00070
Po16 -0.00056 -0.00025 0.00073
Po17 -0.00012 -0.00007 0.00039
Po18 -0.00032 -0.00061 0.00043
Po19 -0.00006 -0.00025 -0.00024
Po20 -0.00099 0.00100 -0.00476
Po21 -0.00018 -0.00093 0.00021
Po22 0.00024 0.00000 0.00018
Po23 -0.00008 -0.00012 -0.00007
Po24 0.00114 -0.00038 0.00112

Tl8 moved by -0.00337 0.01462 0.00011; energy -503358.563874
P1 -0.00006 0.00072 -0.00225
P2 0.00099 -0.00007 -0.00085
P3 -0.00061 0.00020 0.00262
P4 -0.00050 0.00020 -0.00053
P5 0.00029 0.00142 -0.00106
P6 0.00004 0.00020 -0.00049
P7 -0.00035 -0.00031 -0.00007
P8 0.00052 -0.00030 -0.00037
Tl1 -0.00088 -0.00008 0.00043
Tl2 0.00005 -0.00004 -0.00032
Tl3 -0.00088 0.00028 0.00007
Tl4 -0.00296 -0.00268 -0.00215
Tl5 -0.00016 -0.00031 -0.00061
Tl6 0.00096 0.00353 -0.00079
Tl7 0.00009 0.00001 -0.00038
Tl8 0.00693 -0.02168 -0.00050
Po1 -0.00016 0.00062 0.00043
Po2 0.00065 0.00203 -0.00042
Po3 -0.00173 0.00365 0.00181
Po4 -0.00025 -0.00065 0.00011
Po5 -0.00037 0.00010 0.00064
Po6 -0.00017 -0.00039 0.00066
Po7 -0.00013 -0.00025 -0.00098
Po8 0.00016 -0.00200 0.00069
Po9 -0.00393 0.01136 0.00076
Po10 -0.00025 0.00009 0.00030
Po11 0.00020 -0.00017 0.00005
Po12 -0.00022 -0.00005 0.00059
Po13 -0.00016 0.00036 0.00069
Po14 0.00036 0.00022 0.00032
Po15 0.00217 0.00325 0.00062
Po16 -0.00061 -0.00024 0.00089
Po17 -0.00020 -0.00012 0.00052
Po18 -0.00030 -0.00010 0.00041
Po19 0.00012 0.00137 -0.00113
Po20 -0.00013 -0.00050 -0.00112
Po21 0.00085 0.00075 0.00064
Po22 0.00011 0.00018 -0.00001
Po23 -0.00009 -0.00020 -0.00021
Po24 0.00060 -0.00040 0.00096

Tl8 moved by 0.00337 -0.01462 -0.00011; energy -503358.563877
P1 -0.00032 0.00040 0.00055
P2 0.00066 -0.00064 0.00030
P3 -0.00100 0.00199 -0.00233
P4 -0.00042 -0.00039 -0.00092
P5 -0.00007 0.00108 0.00071
P6 0.00039 -0.00015 0.00024
P7 -0.00030 0.00123 -0.00081
P8 0.00051 0.00050 -0.00090
Tl1 -0.00088 -0.00006 0.00034
Tl2 -0.00011 0.00033 0.00018
Tl3 -0.00016 0.00009 0.00068
Tl4 0.00253 0.00280 0.00193
Tl5 -0.00013 -0.00034 -0.00064
Tl6 0.00016 -0.00369 0.00003
Tl7 0.00003 -0.00007 0.00032
Tl8 -0.00732 0.02168 0.00033
Po1 -0.00046 0.00056 -0.00182
Po2 0.00031 0.00072 -0.00017
Po3 0.00181 -0.00463 0.00026
Po4 -0.00030 -0.00028 -0.00025
Po5 -0.00028 0.00017 0.00052
Po6 -0.00027 -0.00057 0.00013
Po7 0.00032 -0.00192 0.00161
Po8 0.00139 0.00161 -0.00042
Po9 0.00540 -0.01301 -0.00116
Po10 -0.00039 0.00023 0.00045
Po11 0.00032 -0.00053 0.00039
Po12 -0.00046 0.00034 0.00036
Po13 0.00046 -0.00127 -0.00157
Po14 0.00044 -0.00218 0.00025
Po15 -0.00131 -0.00413 -0.00010
Po16 -0.00041 -0.00010 0.00041
Po17 -0.00015 0.00005 0.00027
Po18 -0.00043 -0.00097 0.00019
Po19 0.00024 0.00089 -0.00029
Po20 0.00045 0.00164 0.00066
Po21 0.00014 -0.00101 0.00004
Po22 0.00012 -0.00021 0.00049
Po23 -0.00040 -0.00028 0.00026
Po24 -0.00017 0.00015 -0.00054

Tl8 moved by -0.00257 -0.00130 0.01472; energy -503358.563880
P1 -0.00048 0.00043 -0.00085
P2 0.00104 -0.00051 -0.00032
P3 -0.00090 0.00350 0.00015
P4 -0.00059 -0.00128 -0.00086
P5 0.00029 0.00120 0.00024
P6 0.00035 -0.00019 -0.00004
P7 -0.00038 0.00054 -0.00080
P8 0.00062 0.00074 -0.00101
Tl1 -0.00079 -0.00003 0.00038
Tl2 -0.00039 0.00040 0.00090
Tl3 -0.00041 0.00061 0.00337
Tl4 0.00016 -0.00101 0.00095
Tl5 -0.00015 -0.00020 -0.00052
Tl6 0.00049 -0.00064 -0.00047
Tl7 0.00017 -0.00056 0.00188
Tl8 0.00176 0.00075 -0.02593
Po1 0.00013 0.00333 -0.00011
Po2 0.00050 0.00146 0.00010
Po3 0.00007 0.00053 0.00034
Po4 -0.00043 -0.00095 0.00021
Po5 -0.00031 0.00040 0.00041
Po6 -0.00002 -0.00057 0.00047
Po7 0.00015 -0.00276 0.00080
Po8 -0.00399 -0.00096 0.00724
Po9 0.00003 0.00080 -0.00079
Po10 -0.00027 0.00020 0.00102
Po11 0.00035 -0.00048 0.00018
Po12 -0.00029 0.00053 -0.00003
Po13 -0.00015 0.00042 -0.00013
Po14 0.00026 -0.00147 0.00045
Po15 0.00017 -0.00039 -0.00083
Po16 -0.00048 -0.00034 0.00098
Po17 -0.00008 -0.00029 0.00019
Po18 -0.00047 -0.00080 0.00013
Po19 0.00011 -0.00032 -0.00033
Po20 0.00421 -0.00110 0.00840
Po21 -0.00039 -0.00048 -0.00012
Po22 0.00010 -0.00014 0.00087
Po23 -0.00039 -0.00013 -0.00031
Po24 0.00038 -0.00023 0.00375

Tl8 moved by 0.00257 0.00130 -0.01472; energy -503358.563830
P1 0.00010 0.00070 -0.00083
P2 0.00061 -0.00020 -0.00025
P3 -0.00070 -0.00135 0.00017
P4 -0.00033 0.00112 -0.00058
P5 -0.00008 0.00130 -0.00058
P6 0.00008 0.00025 -0.00022
P7 -0.00026 0.00036 -0.00006
P8 0.00040 -0.00054 -0.00026
Tl1 -0.00098 -0.00011 0.00039
Tl2 0.00034 -0.00011 -0.00105
Tl3 -0.00064 -0.00023 -0.00259
Tl4 -0.00054 0.00117 -0.00112
Tl5 -0.00015 -0.00045 -0.00072
Tl6 0.00064 0.00050 -0.00030
Tl7 -0.00005 0.00050 -0.00197
Tl8 -0.00200 -0.00102 0.02505
Po1 -0.00075 -0.00214 -0.00128
Po2 0.00047 0.00129 -0.00069
Po3 0.00015 -0.00185 0.00170
Po4 -0.00013 0.00002 -0.00034
Po5 -0.00034 -0.00013 0.00077
Po6 -0.00041 -0.00040 0.00032
Po7 0.00003 0.00059 -0.00019
Po8 0.00526 0.00053 -0.00653
Po9 0.00120 -0.00158 0.00050
Po10 -0.00037 0.00012 -0.00027
Po11 0.00017 -0.00022 0.00026
Po12 -0.00038 -0.00023 0.00098
Po13 0.00045 -0.00131 -0.00078
Po14 0.00055 -0.00049 0.00012
Po15 0.00058 -0.00073 0.00133
Po16 -0.00055 0.00000 0.00033
Po17 -0.00026 0.00022 0.00060
Po18 -0.00025 -0.00027 0.00046
Po19 0.00024 0.00255 -0.00109
Po20 -0.00363 0.00218 -0.00831
Po21 0.00139 0.00024 0.00079
Po22 0.00013 0.00011 -0.00039
Po23 -0.00010 -0.00035 0.00036
Po24 0.00007 -0.00003 -0.00375

Po1 moved by 0.01500 0.00001 -0.00020; energy -503358.563495
P1 -0.00037 0.00082 -0.00297
P2 0.00101 0.00016 -0.00035
P3 -0.00083 0.00156 0.00035
P4 -0.00090 0.00060 -0.00131
P5 -0.00091 0.00139 -0.00064
P6 0.00030 -0.00001 -0.00038
P7 -0.00076 0.00023 -0.00084
P8 0.00057 -0.00006 0.00017
Tl1 -0.00114 -0.00007 0.00053
Tl2 0.00001 0.00011 -0.00008
Tl3 -0.00046 -0.00022 0.00066
Tl4 -0.00025 0.00021 -0.00039
Tl5 -0.00020 -0.00031 -0.00083
Tl6 0.00066 0.00022 -0.00042
Tl7 0.00006 -0.00007 0.00004
Tl8 -0.00028 -0.00007 0.00031
Po1 -0.06947 0.00121 0.00115
Po2 -0.00023 0.00251 -0.00005
Po3 0.00054 -0.00099 0.00637
Po4 -0.00026 -0.00046 0.00000
Po5 0.00155 0.00091 0.00160
Po6 0.00003 -0.00099 0.00060
Po7 0.00043 -0.00097 0.00043
Po8 0.00030 0.00045 -0.00040
Po9 0.00074 -0.00035 -0.00044
Po10 -0.00025 -0.00064 0.00136
Po11 0.00041 -0.00044 0.00033
Po12 -0.00035 0.00057 0.00071
Po13 0.05792 -0.00141 -0.00234
Po14 0.00427 -0.00127 0.00017
Po15 0.00591 -0.00064 -0.00426
Po16 -0.00056 -0.00012 0.00095
Po17 -0.00183 -0.00063 0.00031
Po18 -0.00052 -0.00106 0.00034
Po19 0.00028 -0.00012 -0.00074
Po20 0.00412 0.00035 -0.00025
Po21 0.00044 -0.00009 0.00064
Po22 0.00004 0.00083 -0.00038
Po23 -0.00040 -0.00039 -0.00025
Po24 0.00034 -0.00074 0.00029

Po1 moved by -0.01500 -0.00001 0.00020; energy -503358.563547
P1 -0.00005 0.00030 0.00148
P2 0.00064 -0.00091 -0.00020
P3 -0.00076 0.00062 -0.00003
P4 -0.00002 -0.00085 -0.00009
P5 0.00113 0.00109 0.00041
P6 0.00014 0.00003 0.00011
P7 0.00012 0.00070 0.00000
P8 0.00044 0.00024 -0.00140
Tl1 -0.00064 -0.00006 0.00025
Tl2 -0.00007 0.00019 -0.00005
Tl3 -0.00059 0.00058 0.00016
Tl4 -0.00017 -0.00001 0.00019
Tl5 -0.00009 -0.00033 -0.00041
Tl6 0.00044 -0.00041 -0.00038
Tl7 0.00005 -0.00001 -0.00010
Tl8 0.00006 -0.00026 -0.00053
Po1 0.06903 -0.00005 -0.00242
Po2 0.00118 0.00042 -0.00048
Po3 -0.00038 -0.00023 -0.00485
Po4 -0.00030 -0.00047 -0.00012
Po5 -0.00225 -0.00062 -0.00040
Po6 -0.00046 0.00003 0.00018
Po7 -0.00024 -0.00108 0.00024
Po8 0.00126 -0.00114 0.00061
Po9 0.00050 -0.00047 0.00008
Po10 -0.00038 0.00098 -0.00060
Po11 0.00014 -0.00028 0.00009
Po12 -0.00033 -0.00027 0.00025
Po13 -0.05772 0.00060 0.00153
Po14 -0.00346 -0.00053 0.00036
Po15 -0.00500 -0.00049 0.00464
Po16 -0.00047 -0.00024 0.00038
Po17 0.00146 0.00056 0.00053
Po18 -0.00020 0.00003 0.00027
Po19 0.00008 0.00225 -0.00065
Po20 -0.00383 0.00068 -0.00024
Po21 0.00055 -0.00014 -0.00003
Po22 0.00019 -0.00083 0.00084
Po23 -0.00012 -0.00009 0.00030
Po24 0.00009 0.00048 0.00005

Po1 moved by -0.00337 0.01462 0.00011; energy -503358.563838
P1 -0.00018 0.00073 -0.00042
P2 0.00113 -0.00039 -0.00016
P3 -0.00095 0.00115 0.00019
P4 -0.00016 -0.00012 -0.00113
P5 0.00066 -0.00090 -0.00175
P6 -0.00001 0.00022 -0.00035
P7 -0.00037 0.00010 -0.00047
P8 0.00053 0.00065 -0.00243
Tl1 0.00017 0.00073 0.00280
Tl2 -0.00019 0.00024 -0.00010
Tl3 -0.00240 0.00022 -0.00148
Tl4 0.00030 -0.00033 0.00025
Tl5 -0.00001 -0.00033 -0.00052
Tl6 0.00197 0.00028 -0.00146
Tl7 0.00019 0.00011 -0.00015
Tl8 0.00090 0.00001 0.00270
Po1 0.01591 -0.03991 0.00082
Po2 0.00016 0.01143 0.00026
Po3 -0.00053 -0.00039 -0.00045
Po4 -0.00036 -0.00069 -0.00069
Po5 -0.00080 0.00022 0.00058
Po6 -0.00038 -0.00051 0.00043
Po7 0.00102 0.00229 0.00232
Po8 0.00153 0.01295 0.00103
Po9 0.00047 -0.00087 0.00018
Po10 -0.00072 0.00012 0.00094
Po11 0.00011 0.00028 0.00048
Po12 -0.00004 -0.00028 0.00086
Po13 -0.01317 -0.01050 -0.00216
Po14 -0.00298 0.00855 -0.00117
Po15 -0.00094 0.00488 0.00166
Po16 -0.00062 -0.00054 0.00072
Po17 -0.00015 0.00041 0.00036
Po18 -0.00017 -0.00029 0.00065
Po19 0.00017 0.00391 -0.00197
Po20 -0.00168 0.00823 -0.00214
Po21 0.00071 0.00005 0.00081
Po22 0.00065 -0.00101 0.00199
Po23 0.00019 -0.00067 -0.00035
Po24 0.00000 -0.00001 -0.00071

Po1 moved by 0.00337 -0.01462 -0.00011; energy -503358.563615
P1 -0.00020 0.00042 -0.00128
P2 0.00051 -0.00034 -0.00040
P3 -0.00064 0.00099 0.00014
P4 -0.00078 -0.00011 -0.00026
P5 -0.00046 0.00344 0.00145
P6 0.00045 -0.00018 0.00007
P7 -0.00028 0.00083 -0.00037
P8 0.00049 -0.00050 0.00121
Tl1 -0.00193 -0.00085 -0.00197
Tl2 0.00014 0.00005 -0.00004
Tl3 0.00140 0.00015 0.00233
Tl4 -0.00072 0.00046 -0.00051
Tl5 -0.00029 -0.00032 -0.00072
Tl6 -0.00084 -0.00040 0.00066
Tl7 -0.00008 -0.00017 0.00009
Tl8 -0.00114 -0.00043 -0.00293
Po1 -0.01651 0.04069 -0.00217
Po2 0.00068 -0.00879 -0.00086
Po3 0.00075 -0.00089 0.00245
Po4 -0.00020 -0.00024 0.00056
Po5 0.00015 0.00005 0.00065
Po6 -0.00005 -0.00044 0.00034
Po7 -0.00088 -0.00456 -0.00168
Po8 0.00012 -0.01358 -0.00080
Po9 0.00077 0.00006 -0.00051
Po10 0.00009 0.00021 -0.00023
Po11 0.00041 -0.00101 -0.00006
Po12 -0.00065 0.00058 0.00010
Po13 0.01352 0.00987 0.00135
Po14 0.00376 -0.00867 0.00161
Po15 0.00170 -0.00604 -0.00130
Po16 -0.00041 0.00019 0.00060
Po17 -0.00019 -0.00049 0.00047
Po18 -0.00055 -0.00071 -0.00004
Po19 0.00028 -0.00159 0.00061
Po20 0.00194 -0.00828 0.00168
Po21 0.00028 -0.00032 -0.00018
Po22 -0.00045 0.00100 -0.00155
Po23 -0.00068 0.00017 0.00040
Po24 0.00044 -0.00025 0.00107

Po1 moved by -0.00257 -0.00130 0.01472; energy -503358.563550
P1 0.00042 0.00108 -0.00040
P2 0.00042 -0.00072 -0.00027
P3 -0.00019 0.00052 0.00050
P4 -0.00182 -0.00350 0.00048
P5 -0.00189 -0.00011 0.00916
P6 -0.00021 -0.00200 -0.00049
P7 -0.00014 0.00038 0.00041
P8 0.00108 -0.00160 0.00307
Tl1 -0.00075 0.00065 -0.00048
Tl2 0.00006 0.00009 -0.00017
Tl3 -0.00017 -0.00052 0.00023
Tl4 -0.00066 0.00030 0.00072
Tl5 -0.00017 -0.00033 -0.00009
Tl6 -0.00011 -0.00078 0.00007
Tl7 0.00001 -0.00025 -0.00021
Tl8 0.00069 0.00109 0.00042
Po1 0.01240 0.00610 -0.05472
Po2 0.00077 -0.00095 -0.00056
Po3 0.00274 -0.00071 0.00171
Po4 -0.00023 -0.00028 -0.00044
Po5 0.00084 0.00007 0.00458
Po6 -0.00024 -0.00010 0.00053
Po7 -0.00039 -0.00231 -0.00042
Po8 0.00055 -0.00090 -0.00007
Po9 0.00066 -0.00077 0.00026
Po10 0.00091 0.00217 -0.00208
Po11 0.00055 -0.00062 0.00050
Po12 -0.00029 -0.00041 -0.00047
Po13 -0.01087 0.00069 0.00159
Po14 0.00040 -0.00183 0.00163
Po15 -0.00157 -0.00277 0.02887
Po16 -0.00050 -0.00029 -0.00014
Po17 0.00001 -0.00089 0.00481
Po18 0.00034 0.00463 0.00109
Po19 0.00024 0.00141 -0.00060
Po20 -0.00049 0.00123 0.00212
Po21 0.00044 -0.00013 -0.00004
Po22 -0.00212 0.00211 -0.00189
Po23 -0.00056 -0.00042 0.00080
Po24 -0.00023 0.00064 -0.00002

Po1 moved by 0.00257 0.00130 -0.01472; energy -503358.563679
P1 -0.00082 0.00008 -0.00126
P2 0.00121 -0.00003 -0.00029
P3 -0.00140 0.00164 -0.00014
P4 0.00094 0.00329 -0.00186
P5 0.00218 0.00268 -0.00991
P6 0.00063 0.00208 0.00020
P7 -0.00048 0.00053 -0.00123
P8 -0.00012 0.00185 -0.00430
Tl1 -0.00101 -0.00076 0.00128
Tl2 -0.00011 0.00021 0.00002
Tl3 -0.00086 0.00088 0.00058
Tl4 0.00024 -0.00019 -0.00095
Tl5 -0.00012 -0.00031 -0.00113
Tl6 0.00124 0.00067 -0.00084
Tl7 0.00009 0.00018 0.00014
Tl8 -0.00093 -0.00150 -0.00062
Po1 -0.01327 -0.00511 0.05608
Po2 0.00017 0.00366 -0.00002
Po3 -0.00252 -0.00057 0.00023
Po4 -0.00033 -0.00066 0.00029
Po5 -0.00147 0.00021 -0.00339
Po6 -0.00018 -0.00082 0.00026
Po7 0.00058 0.00025 0.00106
Po8 0.00104 0.00050 0.00031
Po9 0.00058 -0.00005 -0.00059
Po10 -0.00155 -0.00184 0.00283
Po11 -0.00003 -0.00011 -0.00008
Po12 -0.00040 0.00070 0.00142
Po13 0.01120 -0.00156 -0.00252
Po14 0.00043 -0.00001 -0.00116
Po15 0.00253 0.00176 -0.03063
Po16 -0.00054 -0.00011 0.00142
Po17 -0.00037 0.00085 -0.00395
Po18 -0.00107 -0.00562 -0.00049
Po19 0.00012 0.00069 -0.00076
Po20 0.00077 -0.00015 -0.00264
Po21 0.00055 -0.00013 0.00067
Po22 0.00234 -0.00216 0.00233
Po23 0.00007 -0.00006 -0.00073
Po24 0.00066 -0.00092 0.00035

Po2 moved by 0.01500 0.00001 -0.00020; energy -503358.563722
P1 -0.00009 0.00069 -0.00091
P2 0.00074 -0.00050 -0.00042
P3 -0.00095 0.00097 0.00012
P4 -0.00053 -0.00004 -0.00078
P5 0.00006 0.00116 -0.00021
P6 0.00025 0.00016 -0.00015
P7 -0.00023 0.00049 -0.00027
P8 0.00046 0.00028 -0.00087
Tl1 0.00003 -0.00069 -0.00058
Tl2 -0.00009 0.00024 -0.00006
Tl3 -0.00055 0.00027 0.00052
Tl4 -0.00016 0.00007 -0.00013
Tl5 -0.00026 -0.00039 -0.00092
Tl6 0.00177 -0.00006 0.00213
Tl7 0.00003 0.00005 0.00002
Tl8 -0.00008 0.00000 -0.00007
Po1 -0.00102 0.00000 -0.00057
Po2 -0.04188 0.00213 -0.00068
Po3 -0.00017 -0.00109 0.00124
Po4 -0.00042 -0.00063 -0.00001
Po5 -0.00034 0.00084 0.00031
Po6 -0.00026 -0.00054 0.00039
Po7 0.00458 -0.00133 -0.00037
Po8 0.00087 -0.00095 0.00030
Po9 0.00029 -0.00033 0.00041
Po10 -0.00021 0.00005 0.00047
Po11 0.00033 -0.00061 -0.00007
Po12 -0.00026 0.00025 0.00085
Po13 0.00229 -0.00089 -0.00113
Po14 0.03455 -0.00139 -0.00053
Po15 0.00040 -0.00040 0.00022
Po16 -0.00060 -0.00026 0.00066
Po17 0.00017 0.00093 0.00039
Po18 -0.00023 -0.00061 0.00103
Po19 -0.00040 0.00203 -0.00046
Po20 0.00029 0.00181 -0.00043
Po21 0.00080 -0.00029 0.00014
Po22 0.00032 -0.00032 0.00019
Po23 0.00023 -0.00101 0.00004
Po24 0.00023 -0.00006 0.00016

Po2 moved by -0.01500 -0.00001 0.00020; energy -503358.563731
P1 -0.00029 0.00042 -0.00078
P2 0.00091 -0.00022 -0.00013
P3 -0.00065 0.00120 0.00021
P4 -0.00040 -0.00015 -0.00066
P5 0.00016 0.00134 -0.00012
P6 0.00018 -0.00010 -0.00010
P7 -0.00042 0.00043 -0.00058
P8 0.00056 -0.00008 -0.00040
Tl1 -0.00183 0.00056 0.00148
Tl2 0.00004 0.00006 -0.00007
Tl3 -0.00049 0.00012 0.00028
Tl4 -0.00026 0.00009 -0.00010
Tl5 -0.00005 -0.00026 -0.00033
Tl6 -0.00066 -0.00006 -0.00303
Tl7 0.00007 -0.00011 -0.00008
Tl8 -0.00015 -0.00037 -0.00013
Po1 0.00039 0.00088 -0.00086
Po2 0.04269 0.00072 0.00038
Po3 0.00038 -0.00019 0.00086
Po4 -0.00014 -0.00031 -0.00013
Po5 -0.00031 -0.00057 0.00086
Po6 -0.00017 -0.00044 0.00039
Po7 -0.00430 -0.00063 0.00097
Po8 0.00071 0.00066 -0.00007
Po9 0.00094 -0.00051 -0.00070
Po10 -0.00043 0.00027 0.00031
Po11 0.00020 -0.00011 0.00050
Po12 -0.00041 0.00006 0.00012
Po13 -0.00200 -0.00015 0.00018
Po14 -0.03358 -0.00064 0.00084
Po15 0.00036 -0.00071 0.00032
Po16 -0.00042 -0.00009 0.00066
Po17 -0.00051 -0.00099 0.00039
Po18 -0.00049 -0.00046 -0.00041
Po19 0.00070 0.00050 -0.00104
Po20 0.00001 -0.00077 -0.00009
Po21 0.00021 0.00007 0.00055
Po22 -0.00009 0.00028 0.00030
Po23 -0.00073 0.00052 -0.00002
Po24 0.00021 -0.00020 0.00020

Po2 moved by -0.00337 0.01462 0.00011; energy -503358.563880
P1 0.00013 -0.00012 -0.00159
P2 0.00102 -0.00054 -0.00035
P3 -0.00091 0.00162 0.00026
P4 -0.00065 0.00035 -0.00138
P5 0.00002 0.00111 -0.00019
P6 0.00011 -0.00003 0.00000
P7 -0.00046 0.00074 -0.00081
P8 0.00073 0.00035 -0.00085
Tl1 -0.00166 0.00027 0.00096
Tl2 -0.00002 0.00020 -0.00006
Tl3 -0.00108 0.00018 0.00049
Tl4 -0.00030 0.00056 -0.00013
Tl5 -0.00004 -0.00022 -0.00062
Tl6 0.00027 -0.00114 -0.00187
Tl7 0.00004 -0.00005 0.00009
Tl8 0.00038 0.00053 0.00015
Po1 0.00085 0.01073 -0.00189
Po2 0.01061 -0.03901 0.00201
Po3 -0.00050 0.00137 0.00594
Po4 -0.00029 -0.00036 -0.00010
Po5 0.00008 0.00083 -0.00206
Po6 -0.00030 -0.00058 0.00034
Po7 -0.00098 0.01541 -0.00133
Po8 0.00018 0.00394 -0.00011
Po9 0.00038 -0.00035 -0.00469
Po10 -0.00026 -0.00006 0.00150
Po11 0.00030 -0.00021 0.00082
Po12 -0.00029 0.00030 0.00033
Po13 -0.00095 -0.00117 -0.00077
Po14 -0.00769 -0.00950 0.00143
Po15 -0.00008 -0.00109 0.00049
Po16 -0.00040 -0.00023 0.00010
Po17 -0.00069 -0.00011 0.00012
Po18 -0.00035 -0.00081 0.00060
Po19 0.00010 0.01167 -0.00005
Po20 0.00164 0.00621 0.00152
Po21 0.00069 -0.00030 0.00029
Po22 0.00020 -0.00029 0.00053
Po23 -0.00011 -0.00020 0.00078
Po24 0.00026 0.00004 0.00009

Po2 moved by 0.00337 -0.01462 -0.00011; energy -503358.563590
P1 -0.00052 0.00126 -0.00010
P2 0.00062 -0.00017 -0.00022
P3 -0.00071 0.00052 0.00002
P4 -0.00027 -0.00054 -0.00006
P5 0.00020 0.00140 -0.00017
P6 0.00033 0.00009 -0.00029
P7 -0.00019 0.00019 -0.00005
P8 0.00030 -0.00015 -0.00040
Tl1 -0.00015 -0.00040 -0.00017
Tl2 -0.00004 0.00009 -0.00008
Tl3 0.00005 0.00020 0.00025
Tl4 -0.00011 -0.00040 -0.00008
Tl5 -0.00026 -0.00042 -0.00061
Tl6 0.00082 0.00099 0.00107
Tl7 0.00007 -0.00001 -0.00015
Tl8 -0.00062 -0.00093 -0.00032
Po1 -0.00147 -0.01018 0.00057
Po2 -0.00984 0.04015 -0.00217
Po3 0.00073 -0.00273 -0.00398
Po4 -0.00026 -0.00058 -0.00003
Po5 -0.00074 -0.00057 0.00325
Po6 -0.00012 -0.00038 0.00044
Po7 0.00132 -0.01534 0.00168
Po8 0.00136 -0.00461 0.00036
Po9 0.00090 -0.00042 0.00434
Po10 -0.00038 0.00036 -0.00075
Po11 0.00022 -0.00048 -0.00037
Po12 -0.00038 -0.00001 0.00063
Po13 0.00137 -0.00008 -0.00017
Po14 0.00858 0.00822 -0.00085
Po15 0.00082 -0.00001 0.00007
Po16 -0.00064 -0.00013 0.00122
Po17 0.00036 0.00005 0.00067
Po18 -0.00038 -0.00024 0.00002
Po19 0.00016 -0.00971 -0.00133
Po20 -0.00130 -0.00472 -0.00209
Po21 0.00029 0.00004 0.00039
Po22 0.00003 0.00027 -0.00007
Po23 -0.00037 -0.00030 -0.00073
Po24 0.00018 -0.00031 0.00027

Po2 moved by -0.00257 -0.00130 0.01472; energy -503358.563819
P1 0.00027 0.00032 -0.00107
P2 0.00110 -0.00023 0.00006
P3 -0.00082 0.00138 0.00056
P4 -0.00064 -0.00005 -0.00021
P5 0.00016 0.00080 -0.00016
P6 0.00035 0.00071 0.00042
P7 -0.00035 0.00032 -0.00053
P8 0.00050 0.00010 -0.00051
Tl1 -0.00201 0.00059 0.00279
Tl2 -0.00006 0.00003 -0.00007
Tl3 -0.00042 0.00000 0.00032
Tl4 -0.00039 -0.00008 -0.00039
Tl5 -0.00016 -0.00055 -0.00131
Tl6 0.00220 0.00046 0.00316
Tl7 0.00004 0.00003 -0.00010
Tl8 -0.00029 -0.00045 0.00024
Po1 -0.00006 0.00042 -0.00080
Po2 0.00699 0.00679 -0.01731
Po3 -0.00036 0.00097 0.00314
Po4 -0.00031 -0.00061 -0.00008
Po5 -0.00008 -0.00080 0.00250
Po6 -0.00041 -0.00069 -0.00013
Po7 -0.00025 -0.00295 0.00335
Po8 0.00095 0.00326 0.00042
Po9 0.00044 -0.00246 -0.00011
Po10 -0.00049 0.00036 -0.00026
Po11 0.00102 0.00024 0.00041
Po12 -0.00058 -0.00007 0.00017
Po13 -0.00030 -0.00047 -0.00046
Po14 -0.00600 0.00096 0.00297
Po15 0.00062 -0.00030 0.00036
Po16 -0.00039 -0.00013 0.00031
Po17 -0.00073 -0.00061 0.00081
Po18 0.00025 -0.00121 0.00248
Po19 -0.00004 -0.00251 -0.00133
Po20 -0.00008 -0.00349 -0.00088
Po21 0.00057 -0.00044 0.00081
Po22 0.00003 0.00009 0.00026
Po23 -0.00072 0.00047 -0.00007
Po24 0.00041 -0.00020 0.00023

Po2 moved by 0.00257 0.00130 -0.01472; energy -503358.563993
P1 -0.00065 0.00079 -0.00061
P2 0.00057 -0.00049 -0.00062
P3 -0.00077 0.00080 -0.00021
P4 -0.00028 -0.00014 -0.00122
P5 0.00005 0.00170 -0.00020
P6 0.00007 -0.00065 -0.00070
P7 -0.00031 0.00060 -0.00034
P8 0.00052 0.00009 -0.00076
Tl1 0.00010 -0.00071 -0.00185
Tl2 0.00001 0.00027 -0.00006
Tl3 -0.00062 0.00039 0.00047
Tl4 -0.00004 0.00023 0.00015
Tl5 -0.00014 -0.00011 0.00007
Tl6 -0.00123 -0.00058 -0.00430
Tl7 0.00007 -0.00009 0.00004
Tl8 0.00006 0.00007 -0.00042
Po1 -0.00053 0.00089 -0.00061
Po2 -0.00588 -0.00408 0.01671
Po3 0.00058 -0.00224 -0.00111
Po4 -0.00026 -0.00034 -0.00005
Po5 -0.00056 0.00106 -0.00131
Po6 -0.00002 -0.00027 0.00093
Po7 0.00046 0.00088 -0.00267
Po8 0.00064 -0.00340 -0.00017
Po9 0.00078 0.00168 -0.00027
Po10 -0.00015 -0.00005 0.00103
Po11 -0.00048 -0.00092 0.00004
Po12 -0.00010 0.00039 0.00080
Po13 0.00056 -0.00058 -0.00042
Po14 0.00696 -0.00290 -0.00215
Po15 0.00012 -0.00081 0.00018
Po16 -0.00063 -0.00023 0.00102
Po17 0.00038 0.00058 -0.00004
Po18 -0.00099 0.00015 -0.00192
Po19 0.00038 0.00462 -0.00012
Po20 0.00038 0.00441 0.00037
Po21 0.00044 0.00021 -0.00015
Po22 0.00021 -0.00014 0.00023
Po23 0.00021 -0.00099 0.00010
Po24 0.00003 -0.00006 0.00013

Po3 moved by 0.01500 0.00001 -0.00020; energy -503358.563508
P1 0.00559 0.00149 -0.00268
P2 0.00083 -0.00112 -0.00021
P3 -0.00082 0.00078 0.00052
P4 0.00018 -0.00006 -0.00364
P5 -0.00237 0.00185 0.00094
P6 0.00011 0.00034 -0.00020
P7 -0.00011 0.00074 0.00000
P8 0.00125 -0.00166 0.00410
Tl1 -0.00067 -0.00005 0.00054
Tl2 -0.00002 0.00015 -0.00018
Tl3 -0.00044 0.00026 0.00031
Tl4 0.00052 0.00284 0.00100
Tl5 -0.00025 -0.00039 -0.00066
Tl6 0.00221 -0.00259 -0.00041
Tl7 0.00008 0.00015 -0.00029
Tl8 0.00061 -0.00192 -0.00011
Po1 0.00017 0.00001 0.00219
Po2 0.00020 0.00057 -0.00094
Po3 -0.07116 0.00036 0.00008
Po4 -0.00019 -0.00028 0.00002
Po5 -0.00028 0.00024 0.00084
Po6 -0.00103 0.00096 0.00022
Po7 0.00023 -0.00104 0.00000
Po8 0.00048 0.00083 -0.00012
Po9 0.00050 -0.00194 -0.00018
Po10 -0.00053 0.00005 0.00065
Po11 0.00025 -0.00024 -0.00001
Po12 -0.00047 -0.00031 0.00045
Po13 0.00557 -0.00020 -0.00294
Po14 0.00023 -0.00064 0.00029
Po15 0.05775 0.00004 -0.00150
Po16 -0.00037 -0.00017 0.00058
Po17 -0.00013 -0.00093 0.00097
Po18 -0.00007 -0.00054 0.00048
Po19 0.00000 0.00066 -0.00054
Po20 0.00030 0.00115 0.00021
Po21 0.00066 -0.00078 0.00037
Po22 0.00056 0.00147 -0.00156
Po23 -0.00026 -0.00017 0.00000
Po24 0.00086 0.00013 0.00137

Po3 moved by -0.01500 -0.00001 0.00020; energy -503358.563511
P1 -0.00585 -0.00030 0.00088
P2 0.00083 0.00039 -0.00036
P3 -0.00078 0.00137 -0.00018
P4 -0.00109 -0.00015 0.00219
P5 0.00259 0.00075 -0.00154
P6 0.00032 -0.00029 -0.00008
P7 -0.00055 0.00017 -0.00084
P8 -0.00017 0.00179 -0.00526
Tl1 -0.00111 -0.00008 0.00021
Tl2 -0.00003 0.00015 0.00002
Tl3 -0.00060 0.00013 0.00045
Tl4 -0.00095 -0.00283 -0.00132
Tl5 -0.00005 -0.00025 -0.00059
Tl6 -0.00108 0.00263 -0.00034
Tl7 0.00002 -0.00021 0.00022
Tl8 -0.00082 0.00139 -0.00001
Po1 -0.00068 0.00114 -0.00321
Po2 0.00077 0.00210 0.00030
Po3 0.07113 -0.00149 0.00215
Po4 -0.00036 -0.00065 -0.00016
Po5 -0.00034 0.00002 0.00024
Po6 0.00059 -0.00186 0.00058
Po7 -0.00004 -0.00113 0.00058
Po8 0.00110 -0.00109 0.00036
Po9 0.00072 0.00114 -0.00009
Po10 -0.00009 0.00028 0.00008
Po11 0.00026 -0.00047 0.00044
Po12 -0.00021 0.00059 0.00050
Po13 -0.00548 -0.00069 0.00210
Po14 0.00059 -0.00140 0.00030
Po15 -0.05686 -0.00139 0.00203
Po16 -0.00066 -0.00019 0.00073
Po17 -0.00021 0.00084 -0.00022
Po18 -0.00066 -0.00046 0.00012
Po19 0.00036 0.00161 -0.00090
Po20 0.00001 0.00010 -0.00075
Po21 0.00034 0.00055 0.00033
Po22 -0.00034 -0.00146 0.00197
Po23 -0.00024 -0.00030 0.00004
Po24 -0.00040 -0.00042 -0.00101

Po3 moved by -0.00337 0.01462 0.00011; energy -503358.563700
P1 -0.00189 0.00860 -0.00739
P2 0.00049 0.00039 -0.00021
P3 -0.00034 0.00115 -0.00085
P4 -0.00038 -0.00091 0.00361
P5 0.00061 0.00235 0.00044
P6 0.00027 0.00013 -0.00018
P7 -0.00080 0.00087 0.00061
P8 0.00063 -0.00058 0.00217
Tl1 -0.00056 -0.00008 0.00002
Tl2 -0.00007 -0.00011 -0.00086
Tl3 -0.00060 0.00033 0.00074
Tl4 0.00198 0.00456 0.00130
Tl5 -0.00019 -0.00015 -0.00036
Tl6 -0.00275 0.00463 0.00005
Tl7 -0.00006 -0.00022 -0.00029
Tl8 -0.00379 0.00331 0.00078
Po1 -0.00077 0.00088 -0.00138
Po2 0.00013 0.00353 0.00152
Po3 0.01708 -0.03525 0.00473
Po4 -0.00011 -0.00012 -0.00034
Po5 0.00039 -0.00038 0.00176
Po6 0.00039 -0.00031 -0.00172
Po7 -0.00016 -0.00151 0.00035
Po8 0.00139 0.00116 -0.00175
Po9 0.00094 0.00257 0.00073
Po10 -0.00108 0.00153 -0.00221
Po11 0.00036 -0.00062 0.00040
Po12 -0.00060 -0.00021 0.00059
Po13 -0.00087 0.00503 -0.00275
Po14 0.00029 -0.00190 0.00104
Po15 -0.01117 -0.00040 0.00020
Po16 -0.00051 -0.00003 0.00052
Po17 -0.00066 -0.00067 0.00152
Po18 -0.00021 -0.00063 -0.00021
Po19 0.00057 0.00127 -0.00069
Po20 -0.00008 0.00046 -0.00177
Po21 -0.00009 0.00124 -0.00033
Po22 0.00065 0.00134 -0.00154
Po23 -0.00055 -0.00026 0.00057
Po24 0.00208 -0.00099 0.00118

Po3 moved by 0.00337 -0.01462 -0.00011; energy -503358.563825
P1 0.00144 -0.00759 0.00567
P2 0.00115 -0.00114 -0.00038
P3 -0.00126 0.00102 0.00120
P4 -0.00057 0.00074 -0.00500
P5 -0.00035 0.00018 -0.00079
P6 0.00017 -0.00009 -0.00009
P7 0.00013 0.00003 -0.00145
P8 0.00045 0.00078 -0.00338
Tl1 -0.00121 -0.00005 0.00076
Tl2 0.00002 0.00041 0.00071
Tl3 -0.00045 0.00005 0.00005
Tl4 -0.00254 -0.00462 -0.00171
Tl5 -0.00011 -0.00048 -0.00089
Tl6 0.00367 -0.00440 -0.00081
Tl7 0.00017 0.00015 0.00022
Tl8 0.00377 -0.00405 -0.00092
Po1 0.00012 0.00029 0.00006
Po2 0.00084 -0.00073 -0.00216
Po3 -0.01678 0.03410 -0.00247
Po4 -0.00044 -0.00079 0.00020
Po5 -0.00101 0.00066 -0.00069
Po6 -0.00079 -0.00053 0.00251
Po7 0.00034 -0.00066 0.00027
Po8 0.00017 -0.00160 0.00200
Po9 0.00031 -0.00349 -0.00104
Po10 0.00044 -0.00123 0.00296
Po11 0.00016 -0.00010 0.00004
Po12 -0.00008 0.00050 0.00037
Po13 0.00115 -0.00592 0.00188
Po14 0.00054 -0.00009 -0.00047
Po15 0.01195 -0.00062 0.00026
Po16 -0.00051 -0.00033 0.00078
Po17 0.00033 0.00060 -0.00073
Po18 -0.00051 -0.00042 0.00081
Po19 -0.00020 0.00102 -0.00071
Po20 0.00038 0.00071 0.00126
Po21 0.00107 -0.00143 0.00099
Po22 -0.00042 -0.00134 0.00196
Po23 0.00005 -0.00023 -0.00051
Po24 -0.00161 0.00072 -0.00080

Po3 moved by -0.00257 -0.00130 0.01472; energy -503358.563572
P1 -0.00154 -0.01302 0.02146
P2 0.00141 0.00237 -0.00051
P3 -0.00066 0.00112 -0.00043
P4 -0.00595 0.00672 -0.00323
P5 0.00266 -0.00001 -0.00178
P6 0.00048 0.00017 -0.00006
P7 -0.00135 0.00064 -0.00094
P8 0.00541 0.00738 -0.00213
Tl1 -0.00117 -0.00048 0.00034
Tl2 -0.00009 0.00039 -0.00034
Tl3 -0.00092 -0.00003 0.00142
Tl4 0.00105 0.00259 -0.00035
Tl5 -0.00014 -0.00048 -0.00069
Tl6 0.00091 -0.00039 -0.00086
Tl7 0.00025 0.00015 0.00023
Tl8 -0.00005 0.00054 -0.00079
Po1 0.00514 0.00048 0.00059
Po2 0.00079 0.00639 0.00230
Po3 0.01049 0.00589 -0.05863
Po4 -0.00059 -0.00051 -0.00014
Po5 -0.00187 0.00296 -0.00299
Po6 -0.00123 -0.00600 0.00130
Po7 -0.00017 -0.00215 0.00028
Po8 0.00080 -0.00595 0.00045
Po9 0.00110 -0.00140 -0.00008
Po10 0.00265 -0.00378 0.00621
Po11 0.00059 -0.00067 0.00049
Po12 -0.00069 0.00111 0.00121
Po13 -0.00557 -0.00259 0.03533
Po14 0.00026 -0.00097 -0.00038
Po15 -0.01101 -0.00030 0.00207
Po16 -0.00055 -0.00053 0.00113
Po17 0.00021 0.00177 -0.00236
Po18 -0.00044 -0.00112 -0.00065
Po19 0.00039 0.00249 -0.00080
Po20 0.00032 0.00075 0.00015
Po21 0.00030 0.00051 0.00033
Po22 -0.00159 -0.00391 0.00341
Po23 -0.00046 -0.00032 -0.00054
Po24 0.00077 0.00019 -0.00007

Po3 moved by 0.00257 0.00130 -0.01472; energy -503358.563618
P1 0.00131 0.01455 -0.02458
P2 0.00023 -0.00312 -0.00005
P3 -0.00095 0.00105 0.00076
P4 0.00512 -0.00695 0.00171
P5 -0.00248 0.00254 0.00148
P6 -0.00006 -0.00013 -0.00021
P7 0.00071 0.00028 0.00010
P8 -0.00448 -0.00725 0.00081
Tl1 -0.00059 0.00034 0.00045
Tl2 0.00003 -0.00009 0.00019
Tl3 -0.00011 0.00042 -0.00062
Tl4 -0.00153 -0.00249 0.00011
Tl5 -0.00016 -0.00018 -0.00055
Tl6 0.00020 0.00026 0.00008
Tl7 -0.00014 -0.00021 -0.00030
Tl8 -0.00018 -0.00094 0.00061
Po1 -0.00581 0.00072 -0.00187
Po2 0.00018 -0.00356 -0.00282
Po3 -0.01015 -0.00722 0.05929
Po4 0.00004 -0.00041 -0.00001
Po5 0.00123 -0.00272 0.00421
Po6 0.00080 0.00511 -0.00056
Po7 0.00036 -0.00001 0.00034
Po8 0.00076 0.00549 -0.00014
Po9 0.00013 0.00061 -0.00025
Po10 -0.00332 0.00411 -0.00549
Po11 -0.00006 -0.00005 -0.00005
Po12 0.00002 -0.00083 -0.00027
Po13 0.00558 0.00142 -0.03346
Po14 0.00055 -0.00095 0.00093
Po15 0.01189 -0.00080 -0.00158
Po16 -0.00048 0.00019 0.00017
Po17 -0.00055 -0.00184 0.00314
Po18 -0.00028 0.00009 0.00125
Po19 -0.00003 -0.00026 -0.00058
Po20 -0.00004 0.00031 -0.00068
Po21 0.00071 -0.00075 0.00033
Po22 0.00184 0.00389 -0.00295
Po23 -0.00004 -0.00016 0.00060
Po24 -0.00029 -0.00046 0.00046

Po4 moved by 0.01500 0.00001 -0.00020; energy -503358.563456
P1 -0.00006 -0.00012 -0.00126
P2 0.00724 -0.00053 -0.00113
P3 0.00023 0.00146 -0.00380
P4 -0.00050 0.00002 -0.00019
P5 0.00001 0.00179 -0.00043
P6 -0.00115 0.00061 0.00107
P7 0.00014 -0.00150 0.00390
P8 0.00047 0.00039 0.00001
Tl1 -0.00137 0.00075 0.00148
Tl2 0.00103 0.00555 0.00301
Tl3 -0.00053 0.00002 0.00053
Tl4 -0.00025 -0.00008 -0.00037
Tl5 0.00178 -0.00237 -0.00067
Tl6 0.00052 -0.00006 -0.00049
Tl7 -0.00015 -0.00128 -0.00003
Tl8 -0.00015 -0.00017 -0.00025
Po1 -0.00030 0.00054 -0.00065
Po2 0.00035 0.00133 -0.00035
Po3 0.00019 -0.00045 0.00076
Po4 -0.07855 -0.00510 -0.00376
Po5 -0.00015 -0.00024 0.00079
Po6 -0.00052 0.00142 0.00083
Po7 0.00035 -0.00103 -0.00051
Po8 0.00070 -0.00038 0.00024
Po9 0.00063 -0.00073 0.00076
Po10 -0.00013 0.00014 0.00018
Po11 0.00431 0.00004 -0.00255
Po12 -0.00037 0.00101 0.00074
Po13 0.00004 -0.00038 -0.00002
Po14 0.00061 -0.00079 0.00047
Po15 0.00045 -0.00046 0.00038
Po16 0.06361 0.00150 -0.00193
Po17 0.00000 -0.00052 -0.00018
Po18 -0.00023 -0.00079 0.00051
Po19 -0.00024 0.00049 -0.00007
Po20 0.00024 0.00053 -0.00013
Po21 0.00102 0.00085 -0.00110
Po22 -0.00014 -0.00048 0.00004
Po23 0.00012 -0.00051 0.00354
Po24 0.00068 -0.00043 0.00061

Po4 moved by -0.01500 -0.00001 0.00020; energy -503358.563448
P1 -0.00032 0.00125 -0.00041
P2 -0.00569 -0.00027 0.00075
P3 -0.00178 0.00073 0.00412
P4 -0.00042 -0.00019 -0.00127
P5 0.00020 0.00070 0.00010
P6 0.00160 -0.00072 -0.00105
P7 -0.00085 0.00255 -0.00480
P8 0.00057 -0.00020 -0.00129
Tl1 -0.00041 -0.00103 -0.00079
Tl2 -0.00110 -0.00496 -0.00295
Tl3 -0.00051 0.00043 0.00024
Tl4 -0.00017 0.00025 0.00017
Tl5 -0.00209 0.00136 -0.00063
Tl6 0.00060 -0.00010 -0.00027
Tl7 0.00031 0.00145 -0.00004
Tl8 -0.00008 -0.00020 0.00008
Po1 -0.00033 0.00067 -0.00076
Po2 0.00063 0.00142 -0.00024
Po3 0.00003 -0.00085 0.00133
Po4 0.07789 0.00382 0.00375
Po5 -0.00052 0.00057 0.00040
Po6 0.00007 -0.00248 -0.00009
Po7 -0.00018 -0.00113 0.00113
Po8 0.00088 0.00001 0.00002
Po9 0.00061 -0.00011 -0.00101
Po10 -0.00047 0.00017 0.00057
Po11 -0.00348 -0.00061 0.00268
Po12 -0.00035 -0.00068 0.00029
Po13 0.00027 -0.00052 -0.00092
Po14 0.00020 -0.00120 0.00014
Po15 0.00028 -0.00065 0.00016
Po16 -0.06461 -0.00164 0.00326
Po17 -0.00034 0.00054 0.00100
Po18 -0.00049 -0.00029 0.00004
Po19 0.00063 0.00179 -0.00133
Po20 0.00007 0.00062 -0.00036
Po21 -0.00003 -0.00113 0.00179
Po22 0.00037 0.00043 0.00038
Po23 -0.00075 0.00003 -0.00396
Po24 -0.00025 0.00018 -0.00027

Po4 moved by -0.00337 0.01462 0.00011; energy -503358.563792
P1 -0.00057 0.00093 -0.00080
P2 -0.00131 0.00962 -0.00700
P3 0.00038 -0.00067 0.00503
P4 -0.00050 -0.00026 -0.00118
P5 0.00037 0.00168 0.00019
P6 -0.00012 0.00137 0.00079
P7 -0.00089 -0.00115 0.00166
P8 0.00026 0.00179 0.00100
Tl1 0.00024 0.00175 0.00194
Tl2 0.00404 0.00826 0.00305
Tl3 -0.00041 -0.00003 0.00116
Tl4 -0.00041 -0.00022 -0.00121
Tl5 -0.00302 0.00299 -0.00059
Tl6 0.00065 -0.00002 -0.00049
Tl7 -0.00074 -0.00091 0.00112
Tl8 -0.00012 -0.00038 -0.00055
Po1 -0.00031 0.00039 -0.00055
Po2 0.00036 0.00146 -0.00044
Po3 0.00027 -0.00032 0.00112
Po4 0.01279 -0.03786 0.00082
Po5 -0.00052 -0.00040 0.00008
Po6 0.00021 -0.00037 -0.00049
Po7 0.00117 -0.00168 0.00219
Po8 0.00071 -0.00029 -0.00004
Po9 -0.00102 0.00102 -0.00336
Po10 -0.00034 0.00036 0.00068
Po11 0.00086 0.00630 -0.00506
Po12 0.00183 0.00703 -0.00197
Po13 0.00027 -0.00041 -0.00047
Po14 0.00071 -0.00094 0.00155
Po15 0.00049 -0.00016 -0.00007
Po16 -0.01402 0.00147 -0.00174
Po17 -0.00055 0.00033 0.00089
Po18 -0.00044 -0.00135 0.00054
Po19 -0.00066 0.00094 0.00147
Po20 -0.00009 0.00045 -0.00020
Po21 0.00094 0.00084 -0.00147
Po22 -0.00019 -0.00119 0.00074
Po23 -0.00223 -0.00021 0.00030
Po24 0.00188 -0.00014 0.00133

Po4 moved by 0.00337 -0.01462 -0.00011; energy -503358.563713
P1 0.00018 0.00022 -0.00087
P2 0.00302 -0.01025 0.00654
P3 -0.00194 0.00285 -0.00478
P4 -0.00042 0.00007 -0.00027
P5 -0.00015 0.00084 -0.00053
P6 0.00054 -0.00136 -0.00102
P7 0.00017 0.00207 -0.00259
P8 0.00077 -0.00157 -0.00228
Tl1 -0.00206 -0.00194 -0.00123
Tl2 -0.00386 -0.00752 -0.00290
Tl3 -0.00064 0.00044 -0.00039
Tl4 -0.00001 0.00038 0.00099
Tl5 0.00287 -0.00395 -0.00067
Tl6 0.00048 -0.00014 -0.00028
Tl7 0.00082 0.00093 -0.00118
Tl8 -0.00010 0.00001 0.00038
Po1 -0.00031 0.00081 -0.00085
Po2 0.00061 0.00129 -0.00015
Po3 -0.00005 -0.00098 0.00097
Po4 -0.01365 0.03651 -0.00090
Po5 -0.00013 0.00070 0.00109
Po6 -0.00066 -0.00070 0.00126
Po7 -0.00101 -0.00048 -0.00157
Po8 0.00086 -0.00009 0.00030
Po9 0.00227 -0.00185 0.00308
Po10 -0.00030 -0.00002 0.00009
Po11 -0.00027 -0.00689 0.00510
Po12 -0.00247 -0.00657 0.00297
Po13 0.00004 -0.00047 -0.00047
Po14 0.00010 -0.00103 -0.00092
Po15 0.00025 -0.00095 0.00061
Po16 0.01286 -0.00191 0.00314
Po17 0.00022 -0.00036 -0.00011
Po18 -0.00028 0.00028 0.00004
Po19 0.00104 0.00133 -0.00290
Po20 0.00040 0.00069 -0.00028
Po21 0.00006 -0.00109 0.00218
Po22 0.00044 0.00110 -0.00030
Po23 0.00170 -0.00027 -0.00038
Po24 -0.00145 -0.00010 -0.00097

Po4 moved by -0.00257 -0.00130 0.01472; energy -503358.563668
P1 -0.00011 0.00358 0.00020
P2 -0.00184 -0.01100 0.01990
P3 -0.00820 0.00720 0.00187
P4 0.00004 -0.00018 -0.00092
P5 0.00023 0.00114 -0.00040
P6 0.00347 -0.00166 -0.00136
P7 0.00671 0.00789 0.00259
P8 0.00011 0.00079 -0.00108
Tl1 0.00012 0.00298 0.00208
Tl2 0.00243 0.00551 0.00162
Tl3 -0.00035 -0.00014 -0.00016
Tl4 -0.00033 0.00030 -0.00036
Tl5 -0.00051 -0.00062 -0.00048
Tl6 0.00046 -0.00019 -0.00008
Tl7 0.00070 0.00029 -0.00008
Tl8 -0.00003 0.00002 0.00029
Po1 -0.00026 0.00002 -0.00113
Po2 0.00058 0.00136 -0.00028
Po3 0.00017 -0.00097 0.00102
Po4 0.00911 0.00369 -0.04707
Po5 -0.00062 -0.00030 0.00088
Po6 -0.00082 -0.00701 -0.00245
Po7 -0.00115 -0.00011 -0.00100
Po8 0.00083 -0.00030 0.00007
Po9 0.00316 -0.00195 0.00242
Po10 -0.00021 0.00013 0.00019
Po11 -0.00440 -0.00388 0.01837
Po12 -0.00182 -0.00688 -0.00248
Po13 0.00020 -0.00029 -0.00078
Po14 0.00060 -0.00092 0.00214
Po15 0.00010 -0.00049 0.00051
Po16 -0.01387 0.00000 0.00366
Po17 -0.00005 -0.00144 0.00073
Po18 -0.00062 0.00011 0.00016
Po19 0.00116 0.00224 -0.00260
Po20 0.00021 0.00128 -0.00060
Po21 -0.00077 -0.00124 0.00148
Po22 0.00031 0.00231 0.00222
Po23 0.00496 -0.00093 0.00123
Po24 0.00027 -0.00031 -0.00034

Po4 moved by 0.00257 0.00130 -0.01472; energy -503358.563706
P1 -0.00027 -0.00245 -0.00188
P2 0.00339 0.00987 -0.01880
P3 0.00649 -0.00502 -0.00136
P4 -0.00096 -0.00001 -0.00053
P5 0.00000 0.00137 0.00008
P6 -0.00298 0.00168 0.00112
P7 -0.00728 -0.00694 -0.00330
P8 0.00091 -0.00059 -0.00019
Tl1 -0.00192 -0.00322 -0.00142
Tl2 -0.00240 -0.00507 -0.00174
Tl3 -0.00069 0.00054 0.00093
Tl4 -0.00009 -0.00014 0.00016
Tl5 0.00023 -0.00009 -0.00078
Tl6 0.00066 0.00004 -0.00068
Tl7 -0.00061 -0.00032 0.00002
Tl8 -0.00019 -0.00040 -0.00046
Po1 -0.00036 0.00119 -0.00026
Po2 0.00038 0.00140 -0.00031
Po3 0.00005 -0.00033 0.00106
Po4 -0.00987 -0.00512 0.04686
Po5 -0.00003 0.00058 0.00030
Po6 0.00038 0.00599 0.00323
Po7 0.00132 -0.00206 0.00161
Po8 0.00074 -0.00009 0.00020
Po9 -0.00192 0.00114 -0.00275
Po10 -0.00044 0.00017 0.00056
Po11 0.00520 0.00408 -0.01970
Po12 0.00112 0.00721 0.00341
Po13 0.00011 -0.00060 -0.00014
Po14 0.00020 -0.00105 -0.00160
Po15 0.00064 -0.00062 0.00002
Po16 0.01290 -0.00036 -0.00243
Po17 -0.00030 0.00136 0.00008
Po18 -0.00010 -0.00117 0.00041
Po19 -0.00081 0.00002 0.00121
Po20 0.00010 -0.00015 0.00010
Po21 0.00178 0.00102 -0.00084
Po22 -0.00009 -0.00233 -0.00174
Po23 -0.00547 0.00043 -0.00114
Po24 0.00014 0.00006 0.00068

Po5 moved by 0.01500 0.00001 -0.00020; energy -503358.563653
P1 -0.00068 0.00020 -0.00064
P2 0.00071 -0.00038 -0.00031
P3 -0.00081 0.00105 0.00031
P4 -0.00153 -0.00032 0.00051
P5 -0.00033 0.00175 -0.00013
P6 0.00028 -0.00003 -0.00024
P7 -0.00050 0.00033 -0.00040
P8 0.00070 -0.00030 -0.00027
Tl1 -0.00028 -0.00426 0.00079
Tl2 -0.00010 0.00034 0.00017
Tl3 -0.00104 0.00095 0.00034
Tl4 -0.00015 0.00011 -0.00013
Tl5 0.00042 0.00156 0.00126
Tl6 0.00050 0.00001 -0.00065
Tl7 0.00045 -0.00011 0.00017
Tl8 -0.00001 -0.00022 -0.00006
Po1 0.00162 0.00055 0.00071
Po2 0.00047 0.00186 -0.00004
Po3 0.00011 0.00004 -0.00041
Po4 -0.00010 -0.00061 -0.00036
Po5 -0.04538 0.00333 -0.00206
Po6 0.00005 0.00019 0.00038
Po7 0.00010 -0.00111 0.00029
Po8 0.00088 -0.00073 0.00020
Po9 0.00057 -0.00037 -0.00033
Po10 0.00505 -0.00091 0.00097
Po11 0.00038 -0.00102 0.00020
Po12 -0.00057 0.00008 0.00019
Po13 -0.00111 -0.00106 -0.00110
Po14 0.00024 -0.00090 0.00039
Po15 0.00030 -0.00112 0.00033
Po16 -0.00056 0.00057 0.00080
Po17 0.03978 0.00029 -0.00126
Po18 -0.00032 -0.00096 0.00132
Po19 0.00025 0.00123 -0.00084
Po20 -0.00001 0.00066 -0.00043
Po21 0.00053 -0.00017 0.00028
Po22 -0.00037 0.00024 0.00008
Po23 0.00003 -0.00046 -0.00011
Po24 0.00039 -0.00027 0.00008

Po5 moved by -0.01500 -0.00001 0.00020; energy -503358.563752
P1 0.00030 0.00100 -0.00111
P2 0.00093 -0.00034 -0.00025
P3 -0.00078 0.00113 0.00002
P4 0.00059 0.00013 -0.00203
P5 0.00054 0.00086 -0.00022
P6 0.00014 0.00009 -0.00002
P7 -0.00015 0.00059 -0.00045
P8 0.00033 0.00051 -0.00111
Tl1 -0.00149 0.00430 -0.00007
Tl2 0.00006 -0.00005 -0.00031
Tl3 -0.00001 -0.00062 0.00041
Tl4 -0.00027 0.00002 -0.00008
Tl5 -0.00072 -0.00206 -0.00237
Tl6 0.00063 -0.00014 -0.00011
Tl7 -0.00035 -0.00002 -0.00023
Tl8 -0.00021 -0.00017 -0.00012
Po1 -0.00219 0.00067 -0.00220
Po2 0.00049 0.00095 -0.00055
Po3 0.00010 -0.00138 0.00252
Po4 -0.00046 -0.00032 0.00022
Po5 0.04464 -0.00331 0.00276
Po6 -0.00049 -0.00113 0.00039
Po7 0.00008 -0.00106 0.00032
Po8 0.00069 0.00031 0.00007
Po9 0.00067 -0.00044 0.00002
Po10 -0.00573 0.00120 0.00014
Po11 0.00015 0.00030 0.00021
Po12 -0.00011 0.00012 0.00084
Po13 0.00143 0.00017 0.00011
Po14 0.00057 -0.00104 0.00019
Po15 0.00044 -0.00002 0.00021
Po16 -0.00047 -0.00099 0.00051
Po17 -0.04007 0.00004 0.00179
Po18 -0.00040 -0.00007 -0.00074
Po19 0.00012 0.00104 -0.00057
Po20 0.00031 0.00045 -0.00006
Po21 0.00048 -0.00005 0.00037
Po22 0.00070 -0.00062 0.00107
Po23 -0.00053 0.00002 0.00014
Po24 0.00004 -0.00004 0.00025

Po5 moved by -0.00337 0.01462 0.00011; energy -503358.563630
P1 -0.00065 0.00139 -0.00238
P2 0.00104 -0.00036 -0.00035
P3 -0.00080 0.00168 0.00038
P4 -0.00146 -0.00066 -0.00722
P5 0.00101 0.00246 -0.00082
P6 0.00000 -0.00017 -0.00049
P7 -0.00031 0.00078 -0.00049
P8 0.00087 0.00040 -0.00144
Tl1 -0.00433 0.00867 0.00089
Tl2 0.00003 0.00007 -0.00055
Tl3 0.00002 0.01098 0.00233
Tl4 -0.00020 -0.00001 -0.00018
Tl5 0.00075 0.00050 -0.00019
Tl6 0.00050 0.00007 -0.00041
Tl7 -0.00006 0.00002 0.00006
Tl8 -0.00018 -0.00023 0.00014
Po1 0.00002 0.00087 -0.00093
Po2 0.00117 0.00213 -0.00108
Po3 0.00026 -0.00132 0.00415
Po4 -0.00072 -0.00109 -0.00058
Po5 0.01334 -0.03332 0.01148
Po6 -0.00047 -0.00067 0.00084
Po7 0.00008 -0.00049 -0.00015
Po8 0.00053 -0.00051 -0.00061
Po9 0.00063 -0.00073 0.00009
Po10 -0.00167 0.00584 -0.00617
Po11 0.00095 0.00005 0.00103
Po12 -0.00053 -0.00031 0.00076
Po13 -0.00088 -0.00070 -0.00065
Po14 0.00044 -0.00159 -0.00047
Po15 -0.00034 -0.00043 0.00061
Po16 -0.00031 -0.00053 0.00138
Po17 -0.00847 0.00367 0.00057
Po18 0.00019 -0.00080 0.00156
Po19 0.00004 0.00126 -0.00080
Po20 0.00054 -0.00024 -0.00055
Po21 0.00056 -0.00064 0.00024
Po22 0.00062 -0.00027 0.00063
Po23 -0.00239 0.00530 -0.00111
Po24 0.00014 -0.00105 0.00045

Po5 moved by 0.00337 -0.01462 -0.00011; energy -503358.563917
P1 0.00026 -0.00022 0.00068
P2 0.00062 -0.00035 -0.00020
P3 -0.00080 0.00051 -0.00005
P4 0.00053 0.00048 0.00577
P5 -0.00079 0.00009 0.00044
P6 0.00043 0.00023 0.00022
P7 -0.00034 0.00014 -0.00038
P8 0.00015 -0.00023 0.00016
Tl1 0.00227 -0.00825 -0.00018
Tl2 -0.00009 0.00024 0.00042
Tl3 -0.00116 -0.01130 -0.00166
Tl4 -0.00023 0.00016 -0.00005
Tl5 -0.00102 -0.00110 -0.00100
Tl6 0.00062 -0.00022 -0.00035
Tl7 0.00017 -0.00012 -0.00011
Tl8 -0.00003 -0.00014 -0.00033
Po1 -0.00063 0.00033 -0.00049
Po2 -0.00018 0.00064 0.00049
Po3 -0.00003 0.00000 -0.00207
Po4 0.00016 0.00013 0.00042
Po5 -0.01362 0.03389 -0.01044
Po6 0.00002 -0.00030 -0.00006
Po7 0.00009 -0.00168 0.00075
Po8 0.00105 0.00010 0.00090
Po9 0.00061 -0.00008 -0.00040
Po10 0.00101 -0.00555 0.00730
Po11 -0.00043 -0.00075 -0.00061
Po12 -0.00014 0.00052 0.00019
Po13 0.00119 -0.00016 -0.00027
Po14 0.00036 -0.00036 0.00104
Po15 0.00106 -0.00069 -0.00004
Po16 -0.00072 0.00016 -0.00009
Po17 0.00806 -0.00383 0.00002
Po18 -0.00092 -0.00027 -0.00096
Po19 0.00033 0.00098 -0.00060
Po20 -0.00025 0.00139 0.00008
Po21 0.00046 0.00042 0.00043
Po22 -0.00033 0.00023 -0.00003
Po23 0.00190 -0.00578 0.00116
Po24 0.00030 0.00075 -0.00013

Po5 moved by -0.00257 -0.00130 0.01472; energy -503358.563824
P1 0.00224 -0.00195 0.00276
P2 0.00082 -0.00024 -0.00042
P3 -0.00075 0.00007 -0.00079
P4 0.00124 -0.00346 0.01122
P5 -0.00148 -0.00241 0.00176
P6 0.00069 -0.00054 -0.00010
P7 -0.00033 0.00029 -0.00055
P8 -0.00034 0.00104 -0.00222
Tl1 -0.00083 0.00109 0.00025
Tl2 -0.00020 0.00023 0.00045
Tl3 -0.00034 -0.00020 -0.00079
Tl4 -0.00024 0.00014 -0.00006
Tl5 0.00167 0.00124 0.00085
Tl6 0.00024 -0.00033 -0.00065
Tl7 0.00018 0.00004 0.00077
Tl8 -0.00012 -0.00011 -0.00029
Po1 0.00033 0.00077 0.00319
Po2 0.00018 -0.00146 0.00131
Po3 0.00032 0.00059 -0.00240
Po4 -0.00006 -0.00083 0.00031
Po5 0.00396 0.01372 -0.05695
Po6 0.00024 -0.00150 0.00037
Po7 0.00003 -0.00047 0.00057
Po8 0.00079 0.00036 0.00035
Po9 0.00063 -0.00068 -0.00012
Po10 -0.00038 -0.01001 0.02966
Po11 -0.00005 -0.00096 0.00009
Po12 0.00007 0.00258 -0.00032
Po13 -0.00119 0.00013 0.00614
Po14 0.00026 -0.00147 -0.00020
Po15 0.00096 0.00079 -0.00163
Po16 -0.00082 0.00158 0.00127
Po17 -0.00673 -0.00444 0.00481
Po18 -0.00041 -0.00076 0.00138
Po19 0.00017 0.00127 -0.00063
Po20 -0.00011 0.00070 -0.00055
Po21 0.00055 -0.00007 0.00042
Po22 -0.00156 0.00158 -0.00063
Po23 0.00041 0.00030 -0.00016
Po24 -0.00006 0.00338 0.00153

Po5 moved by 0.00257 0.00130 -0.01472; energy -503358.563422
P1 -0.00256 0.00303 -0.00459
P2 0.00082 -0.00050 -0.00016
P3 -0.00085 0.00209 0.00114
P4 -0.00209 0.00314 -0.01230
P5 0.00163 0.00492 -0.00214
P6 -0.00026 0.00059 -0.00018
P7 -0.00032 0.00061 -0.00029
P8 0.00138 -0.00083 0.00097
Tl1 -0.00095 -0.00121 0.00050
Tl2 0.00015 0.00006 -0.00059
Tl3 -0.00070 0.00060 0.00156
Tl4 -0.00018 0.00000 -0.00014
Tl5 -0.00189 -0.00172 -0.00202
Tl6 0.00088 0.00018 -0.00011
Tl7 -0.00009 -0.00016 -0.00081
Tl8 -0.00010 -0.00026 0.00011
Po1 -0.00095 0.00044 -0.00464
Po2 0.00080 0.00432 -0.00196
Po3 -0.00014 -0.00188 0.00447
Po4 -0.00047 -0.00008 -0.00045
Po5 -0.00466 -0.01244 0.05556
Po6 -0.00065 0.00063 0.00042
Po7 0.00016 -0.00171 0.00001
Po8 0.00078 -0.00078 -0.00011
Po9 0.00062 -0.00015 -0.00016
Po10 -0.00025 0.00943 -0.02644
Po11 0.00057 0.00026 0.00036
Po12 -0.00077 -0.00240 0.00124
Po13 0.00156 -0.00109 -0.00719
Po14 0.00054 -0.00047 0.00078
Po15 -0.00021 -0.00192 0.00220
Po16 -0.00023 -0.00196 0.00004
Po17 0.00623 0.00431 -0.00394
Po18 -0.00031 -0.00025 -0.00077
Po19 0.00019 0.00099 -0.00078
Po20 0.00043 0.00041 0.00006
Po21 0.00044 -0.00018 0.00024
Po22 0.00179 -0.00155 0.00113
Po23 -0.00090 -0.00076 0.00021
Po24 0.00050 -0.00370 -0.00120

Po6 moved by 0.01500 0.00001 -0.00020; energy -503358.563609
P1 0.00901 0.00078 -0.00174
P2 0.00812 -0.00115 -0.00072
P3 -0.00101 -0.00428 0.00301
P4 -0.00065 -0.00660 0.00263
P5 -0.00394 0.00003 0.00000
P6 -0.00344 -0.00049 0.00024
P7 0.00078 0.00422 -0.00100
P8 0.00133 0.00414 -0.00129
Tl1 -0.00083 0.00010 0.00040
Tl2 0.00014 -0.00020 0.00007
Tl3 -0.00046 0.00012 0.00050
Tl4 -0.00001 -0.00025 -0.00002
Tl5 0.00004 -0.00030 -0.00074
Tl6 0.00070 -0.00004 -0.00065
Tl7 0.00006 0.00000 0.00012
Tl8 -0.00014 -0.00014 0.00011
Po1 -0.00007 0.00049 -0.00071
Po2 0.00043 0.00128 -0.00052
Po3 -0.00072 -0.00018 -0.00010
Po4 -0.00059 -0.00006 -0.00069
Po5 -0.00003 -0.00006 0.00108
Po6 -0.05665 0.00447 0.00407
Po7 0.00031 -0.00110 0.00100
Po8 0.00074 -0.00031 0.00003
Po9 0.00052 -0.00100 -0.00136
Po10 -0.00036 -0.00027 -0.00105
Po11 -0.00008 -0.00090 0.00080
Po12 -0.00028 0.00049 0.00005
Po13 0.00002 -0.00036 0.00047
Po14 0.00043 -0.00111 0.00005
Po15 0.00072 -0.00023 -0.00008
Po16 -0.00008 -0.00020 0.00009
Po17 -0.00053 -0.00004 0.00051
Po18 0.04369 -0.00147 -0.00201
Po19 0.00010 0.00140 -0.00106
Po20 0.00013 0.00057 -0.00036
Po21 0.00090 -0.00054 0.00022
Po22 -0.00003 0.00011 0.00024
Po23 0.00006 -0.00033 0.00040
Po24 0.00164 0.00340 -0.00199

Po6 moved by -0.01500 -0.00001 0.00020; energy -503358.563641
P1 -0.00951 0.00025 0.00016
P2 -0.00627 0.00059 0.00010
P3 -0.00056 0.00646 -0.00263
P4 -0.00032 0.00644 -0.00410
P5 0.00417 0.00223 -0.00027
P6 0.00388 0.00075 -0.00059
P7 -0.00143 -0.00325 0.00013
P8 -0.00028 -0.00395 0.00003
Tl1 -0.00093 -0.00023 0.00037
Tl2 -0.00020 0.00049 -0.00021
Tl3 -0.00058 0.00026 0.00029
Tl4 -0.00041 0.00041 -0.00020
Tl5 -0.00036 -0.00033 -0.00058
Tl6 0.00039 -0.00013 -0.00003
Tl7 0.00004 -0.00007 -0.00019
Tl8 -0.00008 -0.00023 -0.00028
Po1 -0.00056 0.00071 -0.00071
Po2 0.00053 0.00148 -0.00009
Po3 0.00093 -0.00110 0.00221
Po4 0.00003 -0.00084 0.00050
Po5 -0.00059 0.00033 0.00010
Po6 0.05610 -0.00562 -0.00324
Po7 -0.00013 -0.00108 -0.00038
Po8 0.00083 -0.00008 0.00022
Po9 0.00074 0.00019 0.00106
Po10 -0.00026 0.00057 0.00177
Po11 0.00060 0.00018 -0.00031
Po12 -0.00040 -0.00021 0.00090
Po13 0.00028 -0.00054 -0.00140
Po14 0.00038 -0.00087 0.00052
Po15 0.00003 -0.00086 0.00065
Po16 -0.00095 -0.00016 0.00119
Po17 0.00017 -0.00003 0.00031
Po18 -0.04434 0.00050 0.00250
Po19 0.00026 0.00086 -0.00037
Po20 0.00018 0.00057 -0.00014
Po21 0.00010 0.00030 0.00049
Po22 0.00025 -0.00010 0.00019
Po23 -0.00056 -0.00015 -0.00035
Po24 -0.00119 -0.00369 0.00234

Po6 moved by -0.00337 0.01462 0.00011; energy -503358.563585
P1 -0.00081 0.02545 -0.01042
P2 -0.00143 0.01374 -0.00775
P3 -0.00655 0.00135 0.00458
P4 -0.00809 0.00232 0.00633
P5 0.00078 0.00081 -0.00195
P6 0.00035 0.00016 -0.00245
P7 0.00253 0.00064 0.00628
P8 0.00379 0.00116 0.00485
Tl1 -0.00091 0.00003 0.00013
Tl2 0.00027 0.00224 0.00087
Tl3 -0.00046 0.00016 0.00044
Tl4 -0.00042 0.00080 -0.00048
Tl5 0.00003 -0.00039 -0.00049
Tl6 0.00076 -0.00028 -0.00029
Tl7 -0.00015 -0.00018 0.00010
Tl8 -0.00021 -0.00012 -0.00023
Po1 -0.00086 0.00047 -0.00042
Po2 0.00044 0.00129 -0.00048
Po3 0.00159 -0.00032 -0.00396
Po4 0.00161 0.00009 -0.00606
Po5 0.00025 0.00015 -0.00049
Po6 0.01753 -0.05369 0.00420
Po7 0.00045 -0.00102 -0.00129
Po8 0.00069 0.00015 0.00017
Po9 0.00002 0.00077 0.00293
Po10 -0.00120 0.00069 0.00160
Po11 -0.00009 -0.00291 0.00292
Po12 -0.00075 0.00084 0.00008
Po13 -0.00003 -0.00090 0.00318
Po14 0.00042 -0.00098 0.00027
Po15 0.00064 -0.00049 -0.00010
Po16 -0.00078 -0.00037 -0.00093
Po17 -0.00012 0.00034 -0.00010
Po18 -0.01097 0.00464 -0.00004
Po19 0.00002 0.00128 -0.00041
Po20 0.00014 0.00070 -0.00012
Po21 0.00010 0.00010 -0.00100
Po22 0.00011 0.00010 0.00067
Po23 -0.00093 -0.00045 0.00157
Po24 0.00218 0.00165 -0.00174

Po6 moved by 0.00337 -0.01462 -0.00011; energy -503358.563652
P1 0.00027 -0.02639 0.00904
P2 0.00320 -0.01337 0.00675
P3 0.00482 0.00095 -0.00426
P4 0.00724 -0.00283 -0.00776
P5 -0.00049 0.00169 0.00160
P6 0.00009 -0.00012 0.00219
P7 -0.00311 0.00035 -0.00708
P8 -0.00291 -0.00110 -0.00614
Tl1 -0.00086 -0.00016 0.00064
Tl2 -0.00034 -0.00192 -0.00099
Tl3 -0.00059 0.00022 0.00036
Tl4 -0.00001 -0.00062 0.00024
Tl5 -0.00032 -0.00025 -0.00076
Tl6 0.00032 0.00011 -0.00043
Tl7 0.00026 0.00012 -0.00016
Tl8 0.00000 -0.00024 0.00005
Po1 0.00024 0.00073 -0.00095
Po2 0.00052 0.00146 -0.00012
Po3 -0.00138 -0.00100 0.00601
Po4 -0.00216 -0.00099 0.00587
Po5 -0.00089 0.00013 0.00164
Po6 -0.01781 0.05380 -0.00331
Po7 -0.00025 -0.00115 0.00189
Po8 0.00088 -0.00054 0.00008
Po9 0.00122 -0.00159 -0.00317
Po10 0.00056 -0.00038 -0.00085
Po11 0.00060 0.00219 -0.00243
Po12 0.00007 -0.00055 0.00088
Po13 0.00033 0.00001 -0.00407
Po14 0.00040 -0.00099 0.00027
Po15 0.00013 -0.00061 0.00059
Po16 -0.00026 0.00000 0.00223
Po17 -0.00022 -0.00040 0.00091
Po18 0.01019 -0.00564 0.00066
Po19 0.00034 0.00099 -0.00100
Po20 0.00016 0.00044 -0.00038
Po21 0.00089 -0.00037 0.00167
Po22 0.00011 -0.00013 -0.00022
Po23 0.00044 -0.00004 -0.00153
Po24 -0.00171 -0.00184 0.00204

Po6 moved by -0.00257 -0.00130 0.01472; energy -503358.563880
P1 -0.00182 -0.01032 0.00867
P2 -0.00083 -0.00910 0.01039
P3 0.00071 0.00609 -0.00217
P4 0.00059 0.00608 -0.00257
P5 0.00019 0.00243 0.00149
P6 0.00060 -0.00067 0.00122
P7 -0.00108 0.00226 -0.00220
P8 0.00086 0.00350 -0.00105
Tl1 -0.00084 -0.00046 0.00030
Tl2 0.00024 -0.00030 -0.00032
Tl3 -0.00059 0.00025 0.00038
Tl4 0.00001 -0.00017 0.00012
Tl5 -0.00021 -0.00029 -0.00146
Tl6 0.00013 -0.00008 0.00147
Tl7 -0.00019 -0.00026 -0.00018
Tl8 -0.00021 0.00005 -0.00003
Po1 -0.00010 0.00073 -0.00055
Po2 0.00049 0.00136 -0.00078
Po3 -0.00005 -0.00295 0.00247
Po4 0.00003 -0.00133 -0.00228
Po5 -0.00042 0.00062 0.00061
Po6 0.01231 0.00791 -0.02084
Po7 0.00002 -0.00103 -0.00008
Po8 0.00088 0.00021 0.00006
Po9 0.00050 0.00007 0.00078
Po10 -0.00056 0.00143 0.00149
Po11 0.00007 -0.00091 0.00170
Po12 -0.00054 -0.00011 0.00114
Po13 0.00000 -0.00043 -0.00076
Po14 0.00007 -0.00100 0.00116
Po15 0.00011 -0.00084 0.00022
Po16 -0.00076 -0.00006 0.00036
Po17 0.00000 0.00021 0.00012
Po18 -0.00906 -0.00153 -0.00102
Po19 0.00019 0.00065 -0.00096
Po20 0.00019 0.00042 -0.00019
Po21 0.00021 0.00021 0.00078
Po22 0.00002 0.00114 -0.00022
Po23 -0.00038 0.00004 0.00032
Po24 -0.00083 -0.00382 0.00240

Po6 moved by 0.00257 0.00130 -0.01472; energy -503358.563857
P1 0.00142 0.01144 -0.01054
P2 0.00252 0.00862 -0.01101
P3 -0.00232 -0.00400 0.00247
P4 -0.00154 -0.00627 0.00114
P5 0.00002 0.00012 -0.00181
P6 -0.00013 0.00070 -0.00157
P7 0.00033 -0.00142 0.00130
P8 0.00023 -0.00327 -0.00019
Tl1 -0.00095 0.00032 0.00046
Tl2 -0.00030 0.00060 0.00016
Tl3 -0.00046 0.00013 0.00041
Tl4 -0.00043 0.00034 -0.00033
Tl5 -0.00009 -0.00035 0.00017
Tl6 0.00091 -0.00009 -0.00212
Tl7 0.00029 0.00020 0.00011
Tl8 -0.00001 -0.00041 -0.00013
Po1 -0.00052 0.00047 -0.00086
Po2 0.00048 0.00140 0.00017
Po3 0.00024 0.00163 -0.00027
Po4 -0.00058 0.00043 0.00209
Po5 -0.00020 -0.00035 0.00058
Po6 -0.01274 -0.00906 0.02116
Po7 0.00016 -0.00115 0.00068
Po8 0.00070 -0.00060 0.00018
Po9 0.00076 -0.00091 -0.00108
Po10 -0.00006 -0.00114 -0.00079
Po11 0.00045 0.00021 -0.00123
Po12 -0.00013 0.00040 -0.00017
Po13 0.00031 -0.00046 -0.00023
Po14 0.00072 -0.00097 -0.00056
Po15 0.00065 -0.00027 0.00031
Po16 -0.00026 -0.00029 0.00099
Po17 -0.00036 -0.00025 0.00068
Po18 0.00842 0.00051 0.00234
Po19 0.00018 0.00161 -0.00047
Po20 0.00012 0.00072 -0.00031
Po21 0.00079 -0.00046 -0.00007
Po22 0.00019 -0.00118 0.00064
Po23 -0.00013 -0.00052 -0.00030
Po24 0.00126 0.00361 -0.00206

Po7 moved by 0.01500 0.00001 -0.00020; energy -503358.563490
P1 -0.00015 0.00064 -0.00078
P2 0.00038 -0.00109 -0.00001
P3 -0.00181 0.00125 0.00079
P4 -0.00054 0.00025 -0.00077
P5 0.00032 0.00163 -0.00032
P6 0.00013 0.00089 -0.00034
P7 -0.00021 0.00011 -0.00015
P8 0.00040 -0.00007 -0.00081
Tl1 -0.00063 0.00012 0.00023
Tl2 -0.00012 0.00026 -0.00024
Tl3 -0.00041 0.00036 0.00037
Tl4 -0.00025 0.00013 -0.00009
Tl5 -0.00011 -0.00040 -0.00065
Tl6 0.00059 0.00032 0.00006
Tl7 0.00021 0.00017 0.00005
Tl8 -0.00040 -0.00048 -0.00013
Po1 0.00000 0.00154 -0.00101
Po2 0.00489 0.00115 0.00009
Po3 0.00024 -0.00086 0.00074
Po4 -0.00003 0.00071 -0.00114
Po5 -0.00032 0.00014 0.00053
Po6 -0.00001 -0.00006 0.00039
Po7 -0.06807 0.00102 -0.00207
Po8 0.00064 0.00078 0.00022
Po9 0.00607 -0.00009 0.00344
Po10 -0.00029 0.00003 0.00040
Po11 -0.00143 -0.00073 0.00024
Po12 -0.00046 -0.00045 0.00043
Po13 0.00023 -0.00054 -0.00056
Po14 -0.00020 -0.00090 0.00009
Po15 0.00019 -0.00027 0.00073
Po16 -0.00093 -0.00121 0.00168
Po17 -0.00014 -0.00013 0.00034
Po18 -0.00065 -0.00173 0.00041
Po19 0.05870 -0.00141 -0.00167
Po20 0.00228 -0.00108 -0.00016
Po21 -0.00009 -0.00015 -0.00133
Po22 0.00016 0.00024 0.00059
Po23 0.00136 0.00036 0.00033
Po24 0.00039 -0.00043 0.00007

Po7 moved by -0.01500 -0.00001 0.00020; energy -503358.563572
P1 -0.00024 0.00050 -0.00089
P2 0.00126 0.00031 -0.00053
P3 0.00022 0.00089 -0.00035
P4 -0.00038 -0.00047 -0.00065
P5 -0.00010 0.00088 -0.00001
P6 0.00034 -0.00091 0.00008
P7 -0.00040 0.00082 -0.00051
P8 0.00063 0.00027 -0.00043
Tl1 -0.00113 -0.00028 0.00055
Tl2 0.00007 0.00006 0.00012
Tl3 -0.00062 0.00003 0.00044
Tl4 -0.00017 0.00002 -0.00013
Tl5 -0.00018 -0.00026 -0.00060
Tl6 0.00052 -0.00046 -0.00085
Tl7 -0.00010 -0.00022 -0.00010
Tl8 0.00018 0.00008 -0.00008
Po1 -0.00065 -0.00052 -0.00034
Po2 -0.00401 0.00141 -0.00065
Po3 -0.00004 -0.00042 0.00127
Po4 -0.00055 -0.00161 0.00104
Po5 -0.00033 0.00013 0.00067
Po6 -0.00043 -0.00092 0.00038
Po7 0.06821 -0.00327 0.00292
Po8 0.00090 -0.00090 0.00001
Po9 -0.00486 -0.00069 -0.00383
Po10 -0.00034 0.00028 0.00035
Po11 0.00199 -0.00002 0.00018
Po12 -0.00022 0.00078 0.00054
Po13 0.00010 -0.00019 -0.00034
Po14 0.00107 -0.00124 0.00046
Po15 0.00057 -0.00084 -0.00025
Po16 -0.00009 0.00086 -0.00034
Po17 -0.00021 0.00007 0.00047
Po18 -0.00008 0.00069 0.00018
Po19 -0.05834 0.00371 0.00025
Po20 -0.00183 0.00236 -0.00035
Po21 0.00104 -0.00004 0.00148
Po22 0.00005 -0.00029 -0.00013
Po23 -0.00194 -0.00085 -0.00029
Po24 0.00004 0.00022 0.00028

Po7 moved by -0.00337 0.01462 0.00011; energy -503358.563544
P1 -0.00021 0.00047 -0.00022
P2 0.00075 0.00020 -0.00118
P3 -0.00122 -0.00178 -0.00187
P4 -0.00026 -0.00014 -0.00063
P5 0.00021 0.00091 0.00002
P6 0.00033 -0.00015 -0.00118
P7 -0.00012 0.00084 -0.00048
P8 0.00020 -0.00005 -0.00048
Tl1 0.00020 -0.00010 -0.00011
Tl2 0.00010 0.00006 0.00003
Tl3 0.00090 0.00001 0.00129
Tl4 -0.00039 0.00004 -0.00010
Tl5 -0.00010 -0.00028 -0.00056
Tl6 0.00134 0.00025 0.00213
Tl7 -0.00007 -0.00017 -0.00020
Tl8 -0.00126 0.00047 -0.00191
Po1 -0.00033 0.00388 -0.00158
Po2 -0.00099 0.01558 -0.00084
Po3 0.00010 -0.00101 0.00001
Po4 -0.00028 -0.00129 0.00110
Po5 -0.00034 0.00072 0.00126
Po6 -0.00027 -0.00053 0.00045
Po7 0.01766 -0.04484 0.00307
Po8 0.00132 0.01006 0.00088
Po9 0.00033 0.00627 0.00016
Po10 -0.00044 0.00016 -0.00018
Po11 0.00047 -0.00044 0.00032
Po12 -0.00050 0.00037 -0.00009
Po13 -0.00012 0.00552 -0.00052
Po14 -0.00014 0.00990 -0.00058
Po15 0.00068 -0.00077 0.00094
Po16 -0.00090 -0.00009 0.00119
Po17 -0.00020 -0.00029 0.00045
Po18 -0.00034 -0.00007 -0.00069
Po19 -0.01468 -0.00700 -0.00113
Po20 -0.00189 0.00287 -0.00021
Po21 0.00065 0.00034 0.00038
Po22 0.00009 0.00002 -0.00008
Po23 -0.00051 0.00000 -0.00011
Po24 0.00019 0.00005 0.00123

Po7 moved by 0.00337 -0.01462 -0.00011; energy -503358.563835
P1 -0.00018 0.00064 -0.00145
P2 0.00091 -0.00095 0.00063
P3 -0.00038 0.00394 0.00220
P4 -0.00066 -0.00005 -0.00081
P5 0.00001 0.00158 -0.00036
P6 0.00012 0.00018 0.00091
P7 -0.00053 0.00012 -0.00040
P8 0.00082 0.00026 -0.00077
Tl1 -0.00197 -0.00004 0.00087
Tl2 -0.00015 0.00024 -0.00017
Tl3 -0.00190 0.00037 -0.00050
Tl4 -0.00004 0.00014 -0.00012
Tl5 -0.00019 -0.00037 -0.00069
Tl6 -0.00022 -0.00045 -0.00288
Tl7 0.00018 0.00010 0.00013
Tl8 0.00100 -0.00079 0.00171
Po1 -0.00026 -0.00255 0.00019
Po2 0.00173 -0.01505 0.00054
Po3 0.00012 -0.00029 0.00208
Po4 -0.00028 0.00038 -0.00124
Po5 -0.00030 -0.00045 -0.00011
Po6 -0.00016 -0.00045 0.00033
Po7 -0.01720 0.04413 -0.00265
Po8 0.00029 -0.00989 -0.00062
Po9 0.00095 -0.00712 -0.00059
Po10 -0.00019 0.00015 0.00092
Po11 0.00007 -0.00029 0.00012
Po12 -0.00019 -0.00006 0.00103
Po13 0.00039 -0.00662 -0.00044
Po14 0.00109 -0.01156 0.00111
Po15 0.00007 -0.00034 -0.00035
Po16 -0.00012 -0.00025 0.00009
Po17 -0.00014 0.00023 0.00033
Po18 -0.00040 -0.00099 0.00128
Po19 0.01489 0.00868 -0.00017
Po20 0.00214 -0.00115 -0.00030
Po21 0.00030 -0.00059 0.00027
Po22 0.00013 -0.00005 0.00054
Po23 -0.00001 -0.00050 0.00015
Po24 0.00025 -0.00027 -0.00086

Po7 moved by -0.00257 -0.00130 0.01472; energy -503358.563739
P1 -0.00076 0.00085 0.00001
P2 0.00381 -0.00202 0.00160
P3 0.00211 0.00090 0.01093
P4 0.00008 -0.00164 -0.00110
P5 -0.00006 0.00160 0.00046
P6 -0.00087 -0.00293 0.00267
P7 -0.00140 0.00134 -0.00219
P8 0.00087 -0.00007 -0.00095
Tl1 -0.00072 -0.00087 0.00003
Tl2 -0.00004 -0.00025 0.00001
Tl3 -0.00062 0.00063 -0.00006
Tl4 -0.00014 0.00024 0.00041
Tl5 -0.00025 -0.00068 -0.00075
Tl6 0.00150 0.00110 0.00012
Tl7 0.00014 0.00015 -0.00026
Tl8 0.00061 -0.00133 0.00055
Po1 -0.00028 0.00214 -0.00107
Po2 -0.00088 -0.00171 0.00242
Po3 -0.00021 -0.00060 0.00108
Po4 -0.00115 0.00110 -0.00126
Po5 -0.00034 -0.00037 0.00079
Po6 0.00041 -0.00204 -0.00002
Po7 0.00845 0.00493 -0.05207
Po8 0.00042 -0.00258 0.00034
Po9 -0.00093 -0.00050 0.02567
Po10 -0.00024 0.00037 0.00006
Po11 -0.00036 -0.00104 0.00463
Po12 0.00026 0.00104 0.00070
Po13 0.00035 -0.00226 -0.00081
Po14 0.00046 -0.00221 0.00057
Po15 0.00042 -0.00064 0.00004
Po16 0.00104 0.00121 -0.00058
Po17 -0.00009 0.00018 0.00047
Po18 -0.00094 -0.00097 -0.00002
Po19 -0.00901 0.00331 -0.00072
Po20 -0.00010 0.00215 0.00056
Po21 -0.00057 -0.00035 0.00347
Po22 -0.00031 -0.00065 0.00010
Po23 -0.00019 -0.00078 0.00343
Po24 -0.00051 0.00326 0.00074

Po7 moved by 0.00257 0.00130 -0.01472; energy -503358.563529
P1 0.00037 0.00028 -0.00166
P2 -0.00219 0.00133 -0.00206
P3 -0.00382 0.00134 -0.01098
P4 -0.00100 0.00141 -0.00039
P5 0.00028 0.00093 -0.00077
P6 0.00139 0.00297 -0.00287
P7 0.00074 -0.00035 0.00135
P8 0.00017 0.00028 -0.00030
Tl1 -0.00105 0.00070 0.00077
Tl2 -0.00001 0.00056 -0.00016
Tl3 -0.00042 -0.00022 0.00088
Tl4 -0.00028 -0.00008 -0.00066
Tl5 -0.00006 0.00003 -0.00051
Tl6 -0.00040 -0.00130 -0.00089
Tl7 -0.00004 -0.00020 0.00020
Tl8 -0.00084 0.00102 -0.00075
Po1 -0.00034 -0.00097 -0.00027
Po2 0.00183 0.00431 -0.00306
Po3 0.00043 -0.00070 0.00097
Po4 0.00059 -0.00204 0.00112
Po5 -0.00031 0.00065 0.00040
Po6 -0.00086 0.00100 0.00077
Po7 -0.00822 -0.00726 0.05552
Po8 0.00117 0.00227 -0.00010
Po9 0.00208 -0.00025 -0.02839
Po10 -0.00039 -0.00007 0.00070
Po11 0.00087 0.00031 -0.00413
Po12 -0.00093 -0.00069 0.00028
Po13 -0.00005 0.00143 -0.00009
Po14 0.00037 0.00018 -0.00001
Po15 0.00035 -0.00046 0.00045
Po16 -0.00206 -0.00156 0.00193
Po17 -0.00025 -0.00023 0.00035
Po18 0.00021 -0.00015 0.00059
Po19 0.00950 -0.00107 -0.00075
Po20 0.00041 -0.00096 -0.00113
Po21 0.00159 0.00011 -0.00298
Po22 0.00053 0.00060 0.00034
Po23 -0.00034 0.00029 -0.00339
Po24 0.00094 -0.00340 -0.00035

Po8 moved by 0.01500 0.00001 -0.00020; energy -503358.563635
P1 -0.00031 0.00054 -0.00078
P2 0.00084 -0.00007 -0.00042
P3 -0.00068 0.00102 0.00027
P4 -0.00028 -0.00028 -0.00090
P5 0.00007 0.00118 -0.00010
P6 0.00008 0.00014 -0.00002
P7 -0.00030 0.00032 -0.00052
P8 0.00040 0.00036 -0.00060
Tl1 -0.00089 -0.00008 0.00046
Tl2 0.00002 0.00015 0.00014
Tl3 -0.00039 -0.00053 -0.00673
Tl4 -0.00056 0.00000 -0.00015
Tl5 -0.00010 -0.00024 -0.00062
Tl6 0.00067 -0.00006 -0.00021
Tl7 -0.00031 -0.00054 0.00060
Tl8 0.00241 -0.00021 -0.00459
Po1 -0.00079 0.00140 -0.00099
Po2 0.00056 0.00076 -0.00018
Po3 -0.00020 -0.00008 0.00104
Po4 -0.00037 -0.00056 -0.00003
Po5 -0.00023 -0.00011 0.00058
Po6 -0.00026 -0.00059 0.00046
Po7 0.00000 -0.00075 -0.00009
Po8 -0.04512 0.00267 0.01320
Po9 0.00052 -0.00069 0.00070
Po10 -0.00015 0.00005 0.00056
Po11 0.00029 -0.00043 0.00012
Po12 0.00008 0.00047 -0.00010
Po13 0.00374 -0.00101 -0.00090
Po14 0.00038 -0.00041 0.00010
Po15 0.00080 0.00029 0.00017
Po16 -0.00048 -0.00052 0.00056
Po17 -0.00029 0.00000 0.00035
Po18 -0.00033 -0.00055 0.00022
Po19 0.00360 0.00069 -0.00069
Po20 0.03690 -0.00244 -0.00032
Po21 -0.00021 -0.00019 0.00072
Po22 0.00023 0.00012 -0.00010
Po23 0.00012 -0.00001 -0.00008
Po24 0.00055 0.00019 -0.00113

Po8 moved by -0.01500 -0.00001 0.00020; energy -503358.563761
P1 -0.00007 0.00058 -0.00088
P2 0.00081 -0.00065 -0.00015
P3 -0.00091 0.00113 0.00006
P4 -0.00063 0.00009 -0.00052
P5 0.00014 0.00132 -0.00023
P6 0.00035 -0.00008 -0.00025
P7 -0.00035 0.00059 -0.00032
P8 0.00062 -0.00016 -0.00065
Tl1 -0.00089 -0.00006 0.00033
Tl2 -0.00007 0.00015 -0.00026
Tl3 -0.00064 0.00094 0.00768
Tl4 0.00013 0.00017 -0.00007
Tl5 -0.00020 -0.00041 -0.00063
Tl6 0.00046 -0.00009 -0.00056
Tl7 0.00041 0.00046 -0.00063
Tl8 -0.00258 -0.00014 0.00414
Po1 0.00016 0.00018 -0.00044
Po2 0.00040 0.00193 -0.00042
Po3 0.00040 -0.00123 0.00102
Po4 -0.00019 -0.00036 -0.00008
Po5 -0.00042 0.00036 0.00060
Po6 -0.00018 -0.00037 0.00032
Po7 0.00026 -0.00174 0.00065
Po8 0.04675 -0.00311 -0.01313
Po9 0.00073 -0.00011 -0.00096
Po10 -0.00049 0.00027 0.00019
Po11 0.00022 -0.00031 0.00030
Po12 -0.00076 -0.00014 0.00100
Po13 -0.00339 0.00031 -0.00006
Po14 0.00044 -0.00143 0.00044
Po15 -0.00003 -0.00141 0.00040
Po16 -0.00055 0.00015 0.00075
Po17 -0.00006 -0.00005 0.00044
Po18 -0.00039 -0.00051 0.00037
Po19 -0.00338 0.00133 -0.00078
Po20 -0.03663 0.00354 0.00016
Po21 0.00121 -0.00007 -0.00001
Po22 0.00000 -0.00015 0.00056
Po23 -0.00060 -0.00047 0.00012
Po24 -0.00011 -0.00044 0.00147

Po8 moved by -0.00337 0.01462 0.00011; energy -503358.563669
P1 -0.00074 0.00126 0.00006
P2 0.00119 -0.00003 -0.00042
P3 -0.00074 0.00093 0.00051
P4 -0.00025 -0.00057 -0.00080
P5 0.00045 0.00158 -0.00080
P6 -0.00054 0.00046 0.00017
P7 -0.00060 0.00032 -0.00215
P8 0.00025 -0.00038 -0.00045
Tl1 -0.00077 0.00014 0.00086
Tl2 -0.00002 -0.00004 -0.00024
Tl3 -0.00117 0.00026 0.00482
Tl4 -0.00016 -0.00095 -0.00045
Tl5 -0.00014 -0.00033 -0.00056
Tl6 0.00100 0.00132 -0.00042
Tl7 0.00012 0.00035 -0.00034
Tl8 -0.00035 -0.00191 0.00008
Po1 0.00051 0.01399 0.00001
Po2 -0.00025 0.00562 0.00322
Po3 0.00105 0.00086 -0.00442
Po4 -0.00045 -0.00058 -0.00022
Po5 -0.00085 -0.00022 0.00104
Po6 -0.00031 -0.00013 0.00078
Po7 0.00100 0.00899 -0.00095
Po8 0.01404 -0.03884 -0.00541
Po9 0.00078 -0.00040 0.00038
Po10 -0.00025 -0.00013 0.00048
Po11 -0.00026 0.00005 -0.00023
Po12 -0.00059 0.00008 0.00105
Po13 -0.00096 0.00668 -0.00043
Po14 0.00006 0.00151 -0.00038
Po15 -0.00005 -0.00070 0.00070
Po16 -0.00053 -0.00043 0.00026
Po17 0.00002 -0.00001 0.00063
Po18 -0.00041 -0.00052 0.00037
Po19 -0.00228 0.01000 -0.00125
Po20 -0.01090 -0.01014 -0.00108
Po21 0.00192 0.00175 0.00678
Po22 0.00023 0.00019 -0.00005
Po23 0.00068 0.00026 -0.00193
Po24 0.00023 -0.00025 0.00071

Po8 moved by 0.00337 -0.01462 -0.00011; energy -503358.563814
P1 0.00035 -0.00013 -0.00173
P2 0.00045 -0.00071 -0.00015
P3 -0.00087 0.00123 -0.00019
P4 -0.00067 0.00038 -0.00061
P5 -0.00023 0.00093 0.00045
P6 0.00097 -0.00041 -0.00045
P7 -0.00004 0.00063 0.00129
P8 0.00077 0.00056 -0.00080
Tl1 -0.00100 -0.00028 -0.00008
Tl2 -0.00003 0.00033 0.00010
Tl3 0.00009 0.00009 -0.00397
Tl4 -0.00026 0.00111 0.00020
Tl5 -0.00016 -0.00031 -0.00069
Tl6 0.00013 -0.00148 -0.00034
Tl7 -0.00002 -0.00042 0.00029
Tl8 0.00013 0.00152 -0.00027
Po1 -0.00125 -0.01262 -0.00137
Po2 0.00126 -0.00280 -0.00380
Po3 -0.00083 -0.00209 0.00635
Po4 -0.00011 -0.00034 0.00009
Po5 0.00019 0.00052 0.00017
Po6 -0.00012 -0.00082 -0.00001
Po7 -0.00065 -0.01113 0.00162
Po8 -0.01229 0.03886 0.00579
Po9 0.00048 -0.00041 -0.00074
Po10 -0.00038 0.00043 0.00026
Po11 0.00079 -0.00079 0.00068
Po12 -0.00006 0.00023 -0.00010
Po13 0.00132 -0.00631 -0.00041
Po14 0.00069 -0.00358 0.00094
Po15 0.00080 -0.00041 -0.00019
Po16 -0.00050 0.00006 0.00105
Po17 -0.00038 -0.00006 0.00017
Po18 -0.00032 -0.00054 0.00023
Po19 0.00246 -0.00942 -0.00023
Po20 0.01117 0.01118 0.00050
Po21 -0.00097 -0.00203 -0.00621
Po22 0.00000 -0.00021 0.00049
Po23 -0.00118 -0.00075 0.00201
Po24 0.00021 -0.00001 -0.00036

Po8 moved by -0.00257 -0.00130 0.01472; energy -503358.563805
P1 -0.00018 0.00117 -0.00110
P2 0.00088 -0.00050 -0.00011
P3 -0.00078 0.00119 0.00015
P4 -0.00058 0.00017 -0.00026
P5 0.00001 0.00128 -0.00055
P6 0.00027 -0.00017 -0.00023
P7 -0.00058 0.00033 -0.00081
P8 0.00066 -0.00055 -0.00009
Tl1 -0.00087 0.00008 0.00025
Tl2 0.00002 0.00035 -0.00027
Tl3 -0.00459 0.00218 0.01763
Tl4 0.00000 0.00023 -0.00133
Tl5 -0.00017 -0.00050 -0.00059
Tl6 0.00067 -0.00008 -0.00029
Tl7 0.00039 0.00147 -0.00219
Tl8 -0.00485 -0.00052 0.00654
Po1 -0.00079 0.00005 -0.00091
Po2 0.00071 0.00078 -0.00031
Po3 -0.00014 -0.00283 0.00154
Po4 -0.00014 -0.00058 -0.00011
Po5 -0.00023 -0.00054 0.00074
Po6 -0.00030 -0.00046 0.00027
Po7 0.00016 -0.00122 0.00078
Po8 0.02095 0.00011 -0.03564
Po9 0.00037 0.00028 -0.00116
Po10 -0.00079 0.00024 0.00029
Po11 0.00008 0.00048 0.00103
Po12 -0.00287 -0.00103 0.00167
Po13 -0.00027 -0.00073 0.00268
Po14 0.00049 -0.00106 0.00040
Po15 0.00009 -0.00170 0.00067
Po16 -0.00029 0.00038 0.00044
Po17 -0.00038 -0.00012 0.00059
Po18 -0.00041 -0.00033 0.00046
Po19 -0.00038 0.00009 0.00040
Po20 -0.00757 0.00152 0.00260
Po21 0.00167 0.00241 0.00311
Po22 0.00029 -0.00008 -0.00015
Po23 -0.00032 -0.00081 0.00077
Po24 -0.00026 -0.00095 0.00306

Po8 moved by 0.00257 0.00130 -0.01472; energy -503358.563701
P1 -0.00021 -0.00003 -0.00055
P2 0.00076 -0.00023 -0.00045
P3 -0.00081 0.00099 0.00016
P4 -0.00033 -0.00037 -0.00117
P5 0.00021 0.00123 0.00019
P6 0.00016 0.00022 -0.00002
P7 -0.00006 0.00056 -0.00004
P8 0.00036 0.00074 -0.00114
Tl1 -0.00090 -0.00023 0.00052
Tl2 -0.00007 -0.00004 0.00014
Tl3 0.00318 -0.00164 -0.01587
Tl4 -0.00044 -0.00007 0.00110
Tl5 -0.00013 -0.00015 -0.00065
Tl6 0.00046 -0.00008 -0.00048
Tl7 -0.00028 -0.00152 0.00210
Tl8 0.00497 0.00019 -0.00720
Po1 0.00017 0.00104 -0.00049
Po2 0.00023 0.00169 -0.00026
Po3 0.00038 0.00153 0.00042
Po4 -0.00042 -0.00035 -0.00001
Po5 -0.00042 0.00079 0.00046
Po6 -0.00014 -0.00050 0.00052
Po7 0.00004 -0.00080 -0.00020
Po8 -0.01920 -0.00067 0.03561
Po9 0.00087 -0.00107 0.00087
Po10 0.00014 0.00010 0.00049
Po11 0.00044 -0.00118 -0.00059
Po12 0.00220 0.00132 -0.00073
Po13 0.00058 -0.00005 -0.00352
Po14 0.00033 -0.00058 0.00015
Po15 0.00065 0.00058 -0.00012
Po16 -0.00073 -0.00072 0.00086
Po17 0.00003 0.00006 0.00019
Po18 -0.00032 -0.00073 0.00013
Po19 0.00073 0.00193 -0.00178
Po20 0.00777 -0.00042 -0.00335
Po21 -0.00068 -0.00262 -0.00249
Po22 -0.00005 0.00005 0.00061
Po23 -0.00019 0.00035 -0.00070
Po24 0.00070 0.00069 -0.00271

Po9 moved by 0.01500 0.00001 -0.00020; energy -503358.563564
P1 -0.00009 0.00067 -0.00110
P2 0.00045 0.00160 -0.00508
P3 0.00434 -0.00004 0.00132
P4 -0.00020 0.00010 -0.00085
P5 -0.00003 0.00105 -0.00024
P6 0.00182 -0.00015 0.00253
P7 -0.00176 0.00022 -0.00119
P8 0.00055 0.00012 -0.00013
Tl1 -0.00088 0.00001 0.00054
Tl2 0.00018 0.00025 -0.00021
Tl3 -0.00055 0.00020 0.00035
Tl4 -0.00024 0.00015 -0.00024
Tl5 -0.00023 -0.00025 -0.00061
Tl6 0.00171 0.00461 -0.00068
Tl7 0.00007 -0.00007 0.00006
Tl8 0.00050 -0.00478 -0.00096
Po1 -0.00019 0.00048 -0.00067
Po2 0.00015 0.00115 -0.00059
Po3 0.00001 -0.00037 0.00154
Po4 -0.00025 -0.00210 0.00232
Po5 -0.00037 0.00014 0.00057
Po6 -0.00032 -0.00118 0.00015
Po7 0.00552 -0.00017 -0.00054
Po8 0.00067 -0.00012 -0.00011
Po9 -0.06466 0.00001 0.00507
Po10 -0.00025 0.00004 0.00040
Po11 -0.00039 0.00034 -0.00141
Po12 -0.00012 0.00017 0.00054
Po13 0.00008 -0.00034 -0.00055
Po14 0.00060 -0.00058 0.00025
Po15 0.00055 -0.00029 0.00031
Po16 -0.00020 0.00017 0.00004
Po17 -0.00022 -0.00001 0.00062
Po18 -0.00033 -0.00028 -0.00041
Po19 0.00133 0.00074 -0.00028
Po20 -0.00032 0.00069 0.00036
Po21 0.05318 -0.00094 -0.00132
Po22 0.00005 -0.00005 -0.00007
Po23 0.00015 -0.00052 0.00036
Po24 -0.00037 -0.00065 -0.00011

Po9 moved by -0.01500 -0.00001 0.00020; energy -503358.563541
P1 -0.00029 0.00046 -0.00056
P2 0.00115 -0.00238 0.00463
P3 -0.00616 0.00226 -0.00113
P4 -0.00073 -0.00030 -0.00061
P5 0.00025 0.00145 -0.00009
P6 -0.00138 0.00021 -0.00284
P7 0.00111 0.00080 0.00015
P8 0.00048 0.00008 -0.00111
Tl1 -0.00088 -0.00016 0.00022
Tl2 -0.00023 0.00007 0.00006
Tl3 -0.00049 0.00019 0.00042
Tl4 -0.00019 0.00006 0.00001
Tl5 -0.00007 -0.00039 -0.00064
Tl6 -0.00058 -0.00493 -0.00003
Tl7 0.00004 0.00001 -0.00013
Tl8 -0.00069 0.00452 0.00082
Po1 -0.00043 0.00072 -0.00075
Po2 0.00083 0.00172 -0.00006
Po3 0.00021 -0.00094 0.00054
Po4 -0.00031 0.00121 -0.00251
Po5 -0.00028 0.00014 0.00060
Po6 -0.00011 0.00018 0.00061
Po7 -0.00528 -0.00201 0.00122
Po8 0.00089 -0.00037 0.00038
Po9 0.06611 -0.00089 -0.00529
Po10 -0.00039 0.00027 0.00035
Po11 0.00090 -0.00107 0.00182
Po12 -0.00056 0.00012 0.00042
Po13 0.00023 -0.00054 -0.00038
Po14 0.00020 -0.00128 0.00033
Po15 0.00019 -0.00083 0.00025
Po16 -0.00083 -0.00051 0.00126
Po17 -0.00012 -0.00006 0.00017
Po18 -0.00041 -0.00080 0.00100
Po19 -0.00101 0.00148 -0.00070
Po20 0.00062 0.00035 -0.00092
Po21 -0.05217 0.00071 0.00184
Po22 0.00017 0.00002 0.00052
Po23 -0.00065 0.00004 -0.00038
Po24 0.00082 0.00044 0.00048

Po9 moved by -0.00337 0.01462 0.00011; energy -503358.563758
P1 -0.00027 0.00098 -0.00021
P2 0.00136 -0.00247 0.00426
P3 -0.00183 0.01181 -0.00656
P4 -0.00055 0.00039 -0.00004
P5 0.00002 0.00177 -0.00083
P6 -0.00063 -0.00113 0.00181
P7 -0.00004 0.00171 -0.00011
P8 0.00060 0.00017 -0.00103
Tl1 -0.00105 -0.00013 0.00047
Tl2 -0.00029 0.00031 0.00028
Tl3 -0.00046 0.00018 0.00003
Tl4 0.00076 0.00006 0.00052
Tl5 -0.00018 -0.00061 -0.00071
Tl6 0.00410 0.00710 -0.00036
Tl7 0.00015 0.00010 0.00010
Tl8 -0.00415 0.01260 0.00170
Po1 -0.00028 0.00017 -0.00108
Po2 0.00062 0.00146 -0.00228
Po3 -0.00140 0.00203 -0.00010
Po4 -0.00061 0.00127 -0.00208
Po5 -0.00028 -0.00018 0.00031
Po6 -0.00077 0.00071 0.00092
Po7 -0.00083 0.00550 0.00114
Po8 0.00054 -0.00030 0.00079
Po9 0.01608 -0.04205 0.00016
Po10 -0.00039 0.00039 0.00066
Po11 0.00096 -0.00096 0.00188
Po12 -0.00020 0.00016 0.00081
Po13 0.00026 -0.00041 -0.00026
Po14 0.00024 -0.00090 -0.00001
Po15 0.00101 0.00218 0.00052
Po16 0.00022 0.00049 -0.00044
Po17 -0.00025 0.00015 0.00026
Po18 -0.00067 -0.00117 0.00046
Po19 0.00026 0.00060 -0.00178
Po20 0.00052 0.00136 0.00079
Po21 -0.01182 -0.00118 0.00056
Po22 0.00023 -0.00016 0.00042
Po23 -0.00090 -0.00052 0.00090
Po24 -0.00012 -0.00147 -0.00190

Po9 moved by 0.00337 -0.01462 -0.00011; energy -503358.563676
P1 -0.00012 0.00013 -0.00146
P2 0.00025 0.00179 -0.00474
P3 0.00019 -0.00960 0.00665
P4 -0.00036 -0.00061 -0.00140
P5 0.00019 0.00073 0.00051
P6 0.00113 0.00118 -0.00199
P7 -0.00062 -0.00076 -0.00075
P8 0.00044 0.00003 -0.00022
Tl1 -0.00071 -0.00001 0.00030
Tl2 0.00024 -0.00001 -0.00042
Tl3 -0.00058 0.00021 0.00076
Tl4 -0.00117 0.00015 -0.00075
Tl5 -0.00011 -0.00004 -0.00054
Tl6 -0.00317 -0.00772 -0.00034
Tl7 -0.00005 -0.00016 -0.00016
Tl8 0.00368 -0.01210 -0.00174
Po1 -0.00034 0.00102 -0.00031
Po2 0.00034 0.00124 0.00169
Po3 0.00157 -0.00323 0.00217
Po4 0.00005 -0.00218 0.00191
Po5 -0.00036 0.00045 0.00088
Po6 0.00034 -0.00171 -0.00016
Po7 0.00098 -0.00762 -0.00056
Po8 0.00104 -0.00011 -0.00055
Po9 -0.01427 0.04070 -0.00036
Po10 -0.00025 -0.00008 0.00007
Po11 -0.00042 0.00023 -0.00150
Po12 -0.00047 0.00015 0.00015
Po13 0.00005 -0.00045 -0.00067
Po14 0.00057 -0.00104 0.00058
Po15 -0.00027 -0.00331 0.00000
Po16 -0.00123 -0.00082 0.00172
Po17 -0.00010 -0.00021 0.00053
Po18 -0.00006 0.00009 0.00013
Po19 0.00012 0.00165 0.00047
Po20 -0.00023 -0.00022 -0.00133
Po21 0.01275 0.00081 0.00004
Po22 0.00000 0.00013 0.00003
Po23 0.00035 0.00003 -0.00086
Po24 0.00056 0.00128 0.00222

Po9 moved by -0.00257 -0.00130 0.01472; energy -503358.563639
P1 0.00045 -0.00002 -0.00146
P2 -0.00546 0.00541 0.00191
P3 -0.00154 -0.00926 0.01526
P4 -0.00084 0.00224 -0.00083
P5 -0.00011 0.00060 -0.00040
P6 0.00465 0.00635 -0.00122
P7 -0.00102 -0.00145 -0.00034
P8 0.00043 0.00095 -0.00018
Tl1 -0.00091 0.00014 0.00103
Tl2 0.00002 0.00030 0.00002
Tl3 -0.00068 0.00026 0.00080
Tl4 -0.00038 -0.00030 -0.00054
Tl5 -0.00003 0.00032 -0.00025
Tl6 -0.00071 -0.00202 -0.00172
Tl7 0.00005 -0.00018 0.00057
Tl8 -0.00045 0.00046 -0.00075
Po1 -0.00059 0.00095 -0.00025
Po2 0.00108 -0.00306 -0.00025
Po3 0.00023 -0.00008 0.00119
Po4 0.00064 -0.00336 0.00214
Po5 -0.00049 0.00037 0.00063
Po6 -0.00132 0.00230 0.00134
Po7 0.00318 -0.00083 0.02939
Po8 0.00164 0.00059 -0.00069
Po9 0.01616 0.00480 -0.05240
Po10 -0.00030 -0.00034 0.00054
Po11 -0.00043 0.00036 -0.00158
Po12 -0.00030 0.00077 0.00048
Po13 0.00022 -0.00031 -0.00026
Po14 0.00039 -0.00169 -0.00003
Po15 0.00012 -0.00147 0.00018
Po16 -0.00290 -0.00242 0.00359
Po17 -0.00031 -0.00013 0.00060
Po18 0.00016 0.00016 -0.00025
Po19 -0.00345 0.00106 0.00348
Po20 0.00047 0.00391 0.00149
Po21 -0.00971 -0.00077 0.00158
Po22 0.00013 0.00002 -0.00031
Po23 0.00066 0.00043 -0.00211
Po24 0.00120 -0.00509 -0.00045

Po9 moved by 0.00257 0.00130 -0.01472; energy -503358.563642
P1 -0.00084 0.00115 -0.00023
P2 0.00718 -0.00619 -0.00267
P3 -0.00023 0.01184 -0.01602
P4 -0.00010 -0.00245 -0.00061
P5 0.00034 0.00193 0.00006
P6 -0.00430 -0.00635 0.00090
P7 0.00043 0.00241 -0.00053
P8 0.00060 -0.00076 -0.00108
Tl1 -0.00085 -0.00028 -0.00024
Tl2 -0.00008 0.00001 -0.00016
Tl3 -0.00037 0.00013 0.00001
Tl4 -0.00004 0.00047 0.00030
Tl5 -0.00027 -0.00098 -0.00100
Tl6 0.00181 0.00182 0.00096
Tl7 0.00006 0.00012 -0.00062
Tl8 0.00022 -0.00080 0.00055
Po1 -0.00004 0.00025 -0.00111
Po2 -0.00012 0.00567 -0.00028
Po3 0.00000 -0.00126 0.00086
Po4 -0.00120 0.00242 -0.00223
Po5 -0.00016 -0.00010 0.00056
Po6 0.00089 -0.00332 -0.00058
Po7 -0.00277 -0.00146 -0.02632
Po8 -0.00005 -0.00089 0.00094
Po9 -0.01496 -0.00572 0.05084
Po10 -0.00034 0.00065 0.00021
Po11 0.00099 -0.00108 0.00201
Po12 -0.00040 -0.00048 0.00048
Po13 0.00008 -0.00058 -0.00064
Po14 0.00042 -0.00034 0.00057
Po15 0.00064 0.00039 0.00032
Po16 0.00190 0.00205 -0.00225
Po17 -0.00003 0.00006 0.00019
Po18 -0.00089 -0.00126 0.00084
Po19 0.00375 0.00118 -0.00485
Po20 -0.00016 -0.00270 -0.00194
Po21 0.01068 0.00050 -0.00095
Po22 0.00010 -0.00006 0.00077
Po23 -0.00115 -0.00091 0.00214
Po24 -0.00077 0.00490 0.00076

Po10 moved by 0.01500 0.00001 -0.00020; energy -503358.563433
P1 -0.00001 0.00220 -0.00558
P2 0.00084 -0.00017 -0.00036
P3 -0.00045 0.00118 0.00020
P4 0.00559 -0.00016 -0.00076
P5 0.00143 0.00019 0.00354
P6 0.00039 0.00005 -0.00028
P7 -0.00043 0.00074 -0.00049
P8 -0.00152 0.00060 -0.00124
Tl1 -0.00086 -0.00016 0.00059
Tl2 0.00013 0.00030 -0.00040
Tl3 -0.00010 0.00041 0.00095
Tl4 -0.00023 0.00026 -0.00003
Tl5 0.00158 0.00463 -0.00125
Tl6 0.00054 -0.00017 -0.00044
Tl7 -0.00111 -0.00003 -0.00022
Tl8 -0.00011 -0.00012 -0.00004
Po1 -0.00023 0.00020 0.00055
Po2 0.00058 0.00147 -0.00044
Po3 -0.00009 -0.00149 0.00393
Po4 -0.00011 -0.00046 0.00009
Po5 0.00507 0.00007 0.00088
Po6 -0.00026 -0.00138 0.00002
Po7 0.00011 -0.00121 0.00037
Po8 0.00094 -0.00011 -0.00030
Po9 0.00069 -0.00046 -0.00013
Po10 -0.07997 -0.00504 0.00320
Po11 0.00056 0.00013 0.00021
Po12 0.00270 -0.00041 0.00022
Po13 -0.00005 0.00009 -0.00230
Po14 0.00044 -0.00104 0.00014
Po15 0.00091 -0.00016 -0.00105
Po16 -0.00056 0.00110 0.00039
Po17 0.00037 -0.00068 0.00102
Po18 0.00010 -0.00037 0.00018
Po19 0.00015 0.00116 -0.00090
Po20 0.00025 0.00085 -0.00007
Po21 0.00045 -0.00037 0.00056
Po22 0.06336 -0.00031 -0.00114
Po23 -0.00081 -0.00090 0.00019
Po24 -0.00034 -0.00042 0.00014

Po10 moved by -0.01500 -0.00001 0.00020; energy -503358.563453
P1 -0.00032 -0.00099 0.00377
P2 0.00082 -0.00055 -0.00020
P3 -0.00115 0.00101 0.00017
P4 -0.00636 -0.00015 -0.00051
P5 -0.00126 0.00236 -0.00384
P6 0.00002 0.00004 0.00001
P7 -0.00021 0.00015 -0.00038
P8 0.00256 -0.00054 0.00013
Tl1 -0.00095 0.00003 0.00017
Tl2 -0.00016 -0.00002 0.00027
Tl3 -0.00096 -0.00010 -0.00022
Tl4 -0.00019 -0.00013 -0.00018
Tl5 -0.00187 -0.00489 -0.00002
Tl6 0.00059 0.00003 -0.00031
Tl7 0.00114 -0.00019 0.00017
Tl8 -0.00010 -0.00027 -0.00014
Po1 -0.00037 0.00103 -0.00197
Po2 0.00037 0.00132 -0.00015
Po3 0.00028 0.00014 -0.00178
Po4 -0.00045 -0.00049 -0.00021
Po5 -0.00569 0.00015 -0.00010
Po6 -0.00018 0.00047 0.00074
Po7 0.00006 -0.00097 0.00023
Po8 0.00062 -0.00033 0.00057
Po9 0.00055 -0.00034 -0.00019
Po10 0.07904 0.00544 -0.00217
Po11 -0.00004 -0.00069 0.00026
Po12 -0.00342 0.00031 0.00060
Po13 0.00036 -0.00094 0.00139
Po14 0.00038 -0.00090 0.00044
Po15 -0.00016 -0.00098 0.00163
Po16 -0.00045 -0.00156 0.00088
Po17 -0.00072 0.00109 -0.00080
Po18 -0.00082 -0.00063 0.00043
Po19 0.00022 0.00110 -0.00052
Po20 0.00007 0.00026 -0.00042
Po21 0.00055 0.00015 0.00011
Po22 -0.06290 0.00007 0.00203
Po23 0.00030 0.00046 -0.00014
Po24 0.00078 0.00006 0.00021

Po10 moved by -0.00337 0.01462 0.00011; energy -503358.563822
P1 0.00136 -0.00160 0.00356
P2 0.00055 -0.00015 0.00049
P3 -0.00043 0.00088 0.00092
P4 -0.00173 0.00860 -0.00537
P5 -0.00138 -0.00110 0.00118
P6 0.00022 0.00080 -0.00003
P7 -0.00026 0.00004 -0.00071
P8 0.00056 0.00065 0.00040
Tl1 -0.00072 0.00026 0.00013
Tl2 0.00021 0.00012 0.00023
Tl3 -0.00057 -0.00006 0.00015
Tl4 -0.00032 0.00009 -0.00009
Tl5 0.00559 0.00768 -0.00110
Tl6 0.00063 -0.00026 -0.00063
Tl7 -0.00221 0.00974 0.00179
Tl8 -0.00010 -0.00027 -0.00006
Po1 -0.00107 0.00047 0.00082
Po2 0.00035 0.00114 -0.00011
Po3 -0.00002 0.00090 -0.00341
Po4 -0.00034 -0.00028 -0.00010
Po5 -0.00266 0.00556 -0.00884
Po6 -0.00062 0.00018 0.00173
Po7 -0.00003 -0.00109 0.00047
Po8 0.00065 -0.00053 0.00025
Po9 0.00050 -0.00019 -0.00064
Po10 0.01238 -0.03928 0.00823
Po11 0.00026 -0.00128 -0.00031
Po12 -0.00079 0.00114 0.00146
Po13 0.00095 -0.00081 0.00111
Po14 0.00040 -0.00115 0.00069
Po15 0.00155 0.00051 -0.00134
Po16 0.00097 0.00447 0.00132
Po17 -0.00033 0.00155 -0.00187
Po18 -0.00042 -0.00007 0.00036
Po19 0.00040 0.00095 -0.00073
Po20 0.00042 0.00050 -0.00007
Po21 0.00053 0.00012 0.00023
Po22 -0.01449 0.00004 -0.00005
Po23 -0.00026 0.00190 0.00045
Po24 0.00022 -0.00023 -0.00052

Po10 moved by 0.00337 -0.01462 -0.00011; energy -503358.563644
P1 -0.00170 0.00271 -0.00532
P2 0.00110 -0.00058 -0.00105
P3 -0.00117 0.00129 -0.00062
P4 0.00081 -0.00894 0.00415
P5 0.00155 0.00359 -0.00162
P6 0.00021 -0.00075 -0.00022
P7 -0.00038 0.00086 -0.00015
P8 0.00047 -0.00048 -0.00167
Tl1 -0.00107 -0.00039 0.00063
Tl2 -0.00026 0.00018 -0.00037
Tl3 -0.00048 0.00036 0.00060
Tl4 -0.00010 0.00006 -0.00013
Tl5 -0.00563 -0.00790 -0.00023
Tl6 0.00049 0.00011 -0.00012
Tl7 0.00231 -0.01057 -0.00189
Tl8 -0.00011 -0.00010 -0.00012
Po1 0.00048 0.00074 -0.00226
Po2 0.00061 0.00164 -0.00049
Po3 0.00023 -0.00219 0.00547
Po4 -0.00023 -0.00065 -0.00002
Po5 0.00207 -0.00539 0.00985
Po6 0.00017 -0.00111 -0.00094
Po7 0.00022 -0.00109 0.00012
Po8 0.00093 0.00013 0.00000
Po9 0.00076 -0.00063 0.00035
Po10 -0.01340 0.04027 -0.00735
Po11 0.00027 0.00058 0.00074
Po12 0.00009 -0.00096 -0.00053
Po13 -0.00068 -0.00007 -0.00194
Po14 0.00041 -0.00082 -0.00012
Po15 -0.00082 -0.00164 0.00194
Po16 -0.00199 -0.00489 -0.00003
Po17 -0.00004 -0.00151 0.00253
Po18 -0.00029 -0.00097 0.00023
Po19 -0.00004 0.00130 -0.00068
Po20 -0.00011 0.00062 -0.00042
Po21 0.00046 -0.00037 0.00043
Po22 0.01484 0.00002 0.00069
Po23 -0.00025 -0.00240 -0.00042
Po24 0.00023 -0.00006 0.00091

Po10 moved by -0.00257 -0.00130 0.01472; energy -503358.563465
P1 -0.00604 0.00588 0.00107
P2 0.00121 -0.00010 -0.00019
P3 -0.00102 0.00368 0.00122
P4 -0.00063 -0.00769 0.01361
P5 0.00498 0.00878 -0.00009
P6 -0.00043 0.00008 -0.00028
P7 -0.00025 0.00135 -0.00021
P8 0.00060 -0.00175 -0.00146
Tl1 0.00017 -0.00260 0.00014
Tl2 0.00017 -0.00014 -0.00056
Tl3 -0.00028 0.00262 0.00162
Tl4 -0.00016 0.00001 -0.00005
Tl5 -0.00204 -0.00275 -0.00215
Tl6 0.00075 0.00022 0.00012
Tl7 0.00008 -0.00032 -0.00145
Tl8 0.00002 -0.00024 0.00057
Po1 0.00069 0.00151 -0.00329
Po2 0.00054 0.00253 -0.00083
Po3 0.00051 -0.00320 0.00659
Po4 -0.00049 -0.00022 -0.00029
Po5 -0.00044 -0.00666 0.02758
Po6 -0.00155 0.00056 0.00134
Po7 0.00012 -0.00161 -0.00010
Po8 0.00094 -0.00003 0.00014
Po9 0.00065 -0.00012 0.00009
Po10 0.01570 0.01308 -0.04750
Po11 0.00044 -0.00026 0.00006
Po12 -0.00067 -0.00067 0.00153
Po13 -0.00047 0.00088 -0.00233
Po14 0.00059 -0.00084 0.00005
Po15 -0.00146 -0.00254 0.00309
Po16 -0.00048 -0.00209 0.00016
Po17 -0.00125 0.00317 -0.00183
Po18 0.00049 -0.00015 0.00104
Po19 0.00011 0.00072 -0.00035
Po20 -0.00011 0.00019 -0.00039
Po21 0.00050 0.00001 0.00023
Po22 -0.01113 -0.00425 0.00608
Po23 -0.00100 -0.00020 -0.00015
Po24 0.00061 -0.00685 -0.00286

Po10 moved by 0.00257 0.00130 -0.01472; energy -503358.563868
P1 0.00559 -0.00475 -0.00261
P2 0.00044 -0.00061 -0.00038
P3 -0.00058 -0.00149 -0.00090
P4 -0.00016 0.00705 -0.01405
P5 -0.00468 -0.00622 -0.00016
P6 0.00084 -0.00003 0.00002
P7 -0.00039 -0.00043 -0.00065
P8 0.00039 0.00192 0.00022
Tl1 -0.00192 0.00244 0.00061
Tl2 -0.00022 0.00045 0.00043
Tl3 -0.00077 -0.00224 -0.00088
Tl4 -0.00026 0.00016 -0.00017
Tl5 0.00176 0.00215 0.00091
Tl6 0.00038 -0.00038 -0.00087
Tl7 0.00000 0.00024 0.00141
Tl8 -0.00024 -0.00012 -0.00074
Po1 -0.00128 -0.00030 0.00190
Po2 0.00042 0.00022 0.00021
Po3 -0.00031 0.00188 -0.00445
Po4 -0.00004 -0.00068 0.00015
Po5 -0.00036 0.00791 -0.02897
Po6 0.00109 -0.00149 -0.00051
Po7 0.00007 -0.00057 0.00069
Po8 0.00063 -0.00034 0.00010
Po9 0.00061 -0.00071 -0.00037
Po10 -0.01644 -0.01333 0.04957
Po11 0.00007 -0.00044 0.00038
Po12 -0.00001 0.00095 -0.00057
Po13 0.00074 -0.00177 0.00134
Po14 0.00022 -0.00113 0.00054
Po15 0.00217 0.00142 -0.00255
Po16 -0.00057 0.00174 0.00114
Po17 0.00093 -0.00333 0.00274
Po18 -0.00120 -0.00090 -0.00046
Po19 0.00025 0.00153 -0.00106
Po20 0.00043 0.00094 -0.00011
Po21 0.00050 -0.00026 0.00044
Po22 0.01150 0.00429 -0.00574
Po23 0.00051 -0.00028 0.00019
Po24 -0.00016 0.00649 0.00321

Po11 moved by 0.01500 0.00001 -0.00020; energy -503358.563778
P1 -0.00039 0.00047 -0.00070
P2 -0.00049 0.00039 -0.00069
P3 -0.00069 0.00058 0.00034
P4 -0.00035 -0.00062 -0.00121
P5 0.00004 0.00084 0.00026
P6 0.00073 -0.00035 -0.00169
P7 -0.00125 0.00126 0.00008
P8 0.00056 0.00072 -0.00092
Tl1 -0.00105 0.00266 0.00023
Tl2 0.00017 -0.00007 0.00044
Tl3 0.00034 0.00005 0.00022
Tl4 -0.00022 -0.00006 -0.00005
Tl5 -0.00019 -0.00045 -0.00005
Tl6 0.00044 0.00001 -0.00057
Tl7 0.00013 -0.00096 -0.00086
Tl8 0.00004 -0.00021 0.00001
Po1 -0.00017 0.00050 -0.00039
Po2 0.00057 0.00142 0.00050
Po3 0.00012 -0.00055 0.00138
Po4 0.00347 0.00102 -0.00422
Po5 -0.00021 0.00088 0.00035
Po6 -0.00057 -0.00099 0.00004
Po7 -0.00165 -0.00126 -0.00073
Po8 0.00084 -0.00071 -0.00007
Po9 -0.00001 0.00012 -0.00093
Po10 -0.00001 0.00022 0.00062
Po11 -0.04071 -0.00608 0.00152
Po12 0.00449 0.00279 0.00066
Po13 0.00009 -0.00022 -0.00069
Po14 0.00027 -0.00085 0.00032
Po15 0.00031 -0.00079 -0.00019
Po16 0.00283 -0.00161 0.00648
Po17 -0.00042 -0.00043 0.00060
Po18 -0.00006 0.00022 -0.00003
Po19 0.00217 0.00152 -0.00016
Po20 0.00020 0.00076 -0.00075
Po21 0.00056 -0.00056 0.00057
Po22 -0.00207 0.00187 0.00170
Po23 0.03173 -0.00216 -0.00170
Po24 0.00037 0.00063 0.00026

Po11 moved by -0.01500 -0.00001 0.00020; energy -503358.563678
P1 0.00002 0.00069 -0.00097
P2 0.00210 -0.00114 0.00007
P3 -0.00088 0.00162 -0.00006
P4 -0.00058 0.00043 -0.00020
P5 0.00018 0.00168 -0.00060
P6 -0.00025 0.00037 0.00133
P7 0.00063 -0.00025 -0.00088
P8 0.00046 -0.00053 -0.00032
Tl1 -0.00073 -0.00307 0.00049
Tl2 -0.00021 0.00045 -0.00048
Tl3 -0.00141 0.00053 0.00054
Tl4 -0.00020 0.00023 -0.00018
Tl5 -0.00014 -0.00028 -0.00122
Tl6 0.00069 -0.00017 -0.00020
Tl7 -0.00003 0.00095 0.00089
Tl8 -0.00027 -0.00015 -0.00023
Po1 -0.00044 0.00076 -0.00100
Po2 0.00041 0.00133 -0.00105
Po3 0.00010 -0.00075 0.00070
Po4 -0.00428 -0.00212 0.00444
Po5 -0.00043 -0.00057 0.00082
Po6 0.00013 -0.00005 0.00068
Po7 0.00179 -0.00090 0.00128
Po8 0.00077 0.00034 0.00040
Po9 0.00127 -0.00098 0.00060
Po10 -0.00061 0.00008 0.00012
Po11 0.04112 0.00610 -0.00109
Po12 -0.00529 -0.00249 0.00032
Po13 0.00021 -0.00065 -0.00024
Po14 0.00053 -0.00114 0.00025
Po15 0.00043 -0.00033 0.00070
Po16 -0.00373 0.00103 -0.00449
Po17 0.00005 0.00052 0.00021
Po18 -0.00066 -0.00130 0.00060
Po19 -0.00173 0.00075 -0.00127
Po20 0.00011 0.00037 0.00030
Po21 0.00043 0.00027 0.00000
Po22 0.00234 -0.00203 -0.00138
Po23 -0.03197 0.00125 0.00114
Po24 0.00004 -0.00085 0.00000

Po11 moved by -0.00337 0.01462 0.00011; energy -503358.563560
P1 -0.00027 0.00165 -0.00008
P2 0.00203 -0.00105 -0.00657
P3 -0.00143 0.00257 -0.00109
P4 -0.00018 0.00032 -0.00047
P5 0.00026 0.00136 -0.00040
P6 0.00036 -0.00107 -0.00030
P7 0.00055 0.00303 -0.00131
P8 0.00040 0.00045 -0.00200
Tl1 0.00107 0.00249 0.00083
Tl2 -0.00006 0.00015 0.00213
Tl3 -0.00151 0.00129 -0.00118
Tl4 -0.00018 0.00048 -0.00001
Tl5 0.00033 -0.00211 -0.00010
Tl6 0.00052 -0.00015 -0.00046
Tl7 -0.00059 0.00046 0.00153
Tl8 -0.00021 -0.00002 -0.00025
Po1 -0.00042 0.00126 -0.00097
Po2 0.00024 0.00144 0.00007
Po3 0.00021 -0.00090 0.00066
Po4 -0.00091 0.00577 -0.00218
Po5 -0.00099 0.00023 -0.00005
Po6 -0.00067 -0.00306 -0.00042
Po7 0.00012 -0.00119 -0.00020
Po8 0.00073 0.00033 0.00105
Po9 0.00145 -0.00097 0.00080
Po10 0.00002 -0.00069 0.00041
Po11 0.00323 -0.05947 -0.00942
Po12 0.00063 0.03087 0.00966
Po13 0.00020 -0.00028 -0.00047
Po14 0.00017 -0.00146 0.00040
Po15 0.00031 -0.00066 0.00033
Po16 -0.00200 -0.00024 0.00068
Po17 0.00062 -0.00022 0.00057
Po18 -0.00050 0.00007 0.00075
Po19 0.00026 0.00109 -0.00138
Po20 0.00058 0.00091 0.00020
Po21 0.00004 -0.00072 0.00060
Po22 0.00224 0.01282 0.00944
Po23 -0.00662 0.00534 -0.00011
Po24 -0.00007 -0.00009 -0.00069

Po11 moved by 0.00337 -0.01462 -0.00011; energy -503358.563665
P1 -0.00011 -0.00052 -0.00160
P2 -0.00042 0.00037 0.00604
P3 -0.00013 -0.00039 0.00141
P4 -0.00074 -0.00051 -0.00097
P5 -0.00004 0.00115 0.00005
P6 0.00007 0.00109 0.00004
P7 -0.00119 -0.00207 0.00042
P8 0.00062 -0.00024 0.00074
Tl1 -0.00295 -0.00282 -0.00010
Tl2 0.00002 0.00016 -0.00221
Tl3 0.00043 -0.00088 0.00193
Tl4 -0.00024 -0.00031 -0.00021
Tl5 -0.00064 0.00145 -0.00114
Tl6 0.00060 -0.00001 -0.00030
Tl7 0.00067 -0.00053 -0.00154
Tl8 -0.00001 -0.00035 0.00006
Po1 -0.00020 -0.00005 -0.00042
Po2 0.00075 0.00130 -0.00067
Po3 0.00001 -0.00040 0.00143
Po4 0.00031 -0.00685 0.00233
Po5 0.00037 0.00004 0.00123
Po6 0.00023 0.00204 0.00118
Po7 0.00006 -0.00098 0.00080
Po8 0.00084 -0.00070 -0.00077
Po9 -0.00022 0.00015 -0.00111
Po10 -0.00064 0.00102 0.00035
Po11 -0.00312 0.05693 0.00842
Po12 -0.00106 -0.02865 -0.00775
Po13 0.00010 -0.00060 -0.00046
Po14 0.00064 -0.00049 0.00018
Po15 0.00043 -0.00045 0.00021
Po16 0.00100 -0.00010 0.00068
Po17 -0.00101 0.00014 0.00025
Po18 -0.00023 -0.00114 -0.00017
Po19 0.00011 0.00116 -0.00003
Po20 -0.00026 0.00023 -0.00067
Po21 0.00098 0.00048 0.00008
Po22 -0.00199 -0.01275 -0.00891
Po23 0.00641 -0.00577 0.00014
Po24 0.00050 -0.00016 0.00103

Po11 moved by -0.00257 -0.00130 0.01472; energy -503358.563809
P1 -0.00005 -0.00084 -0.00170
P2 0.00010 -0.00079 0.01097
P3 0.00131 -0.00095 0.00388
P4 -0.00092 0.00062 -0.00024
P5 -0.00013 0.00155 0.00038
P6 -0.00040 0.00065 -0.00193
P7 -0.00295 -0.00272 -0.00101
P8 0.00064 -0.00078 -0.00156
Tl1 -0.00109 -0.00169 -0.00122
Tl2 -0.00027 -0.00163 0.00084
Tl3 -0.00080 -0.00014 -0.00051
Tl4 -0.00016 0.00025 0.00016
Tl5 0.00057 -0.00033 -0.00057
Tl6 0.00073 0.00001 -0.00050
Tl7 -0.00099 0.00007 0.00048
Tl8 -0.00020 -0.00038 -0.00017
Po1 -0.00020 0.00087 -0.00040
Po2 0.00021 0.00189 -0.00030
Po3 -0.00012 -0.00052 0.00126
Po4 -0.00348 -0.00754 0.01994
Po5 -0.00030 0.00082 0.00063
Po6 0.00044 0.00258 0.00231
Po7 0.00050 -0.00097 0.00488
Po8 0.00071 -0.00061 0.00084
Po9 -0.00093 0.00087 -0.00203
Po10 -0.00043 -0.00033 0.00011
Po11 0.00850 -0.00204 -0.05080
Po12 0.00057 0.01129 0.00871
Po13 -0.00014 -0.00058 -0.00043
Po14 0.00065 -0.00102 0.00077
Po15 0.00060 -0.00057 -0.00001
Po16 0.00019 -0.00207 0.00106
Po17 0.00014 -0.00003 0.00021
Po18 -0.00059 -0.00106 0.00076
Po19 0.00015 0.00090 0.00185
Po20 0.00030 -0.00078 0.00067
Po21 0.00132 0.00076 0.00020
Po22 0.00077 0.00486 0.00200
Po23 -0.00467 0.00124 0.00065
Po24 0.00042 -0.00082 -0.00022

Po11 moved by 0.00257 0.00130 -0.01472; energy -503358.563536
P1 -0.00035 0.00196 0.00005
P2 0.00155 0.00004 -0.01117
P3 -0.00286 0.00310 -0.00367
P4 0.00001 -0.00083 -0.00123
P5 0.00034 0.00096 -0.00068
P6 0.00093 -0.00067 0.00172
P7 0.00225 0.00370 0.00008
P8 0.00041 0.00099 0.00030
Tl1 -0.00066 0.00153 0.00194
Tl2 0.00022 0.00199 -0.00090
Tl3 -0.00024 0.00056 0.00129
Tl4 -0.00026 -0.00008 -0.00037
Tl5 -0.00088 -0.00042 -0.00070
Tl6 0.00039 -0.00017 -0.00025
Tl7 0.00109 -0.00004 -0.00054
Tl8 -0.00002 0.00002 -0.00001
Po1 -0.00041 0.00034 -0.00100
Po2 0.00075 0.00085 -0.00030
Po3 0.00032 -0.00078 0.00083
Po4 0.00254 0.00576 -0.01828
Po5 -0.00036 -0.00052 0.00056
Po6 -0.00090 -0.00367 -0.00156
Po7 -0.00033 -0.00123 -0.00439
Po8 0.00087 0.00025 -0.00060
Po9 0.00220 -0.00173 0.00175
Po10 -0.00020 0.00063 0.00063
Po11 -0.00785 0.00213 0.04924
Po12 -0.00121 -0.01077 -0.00766
Po13 0.00044 -0.00031 -0.00051
Po14 0.00017 -0.00097 -0.00019
Po15 0.00016 -0.00054 0.00053
Po16 -0.00116 0.00171 0.00030
Po17 -0.00048 -0.00003 0.00063
Po18 -0.00012 -0.00003 -0.00020
Po19 0.00023 0.00138 -0.00332
Po20 0.00003 0.00197 -0.00118
Po21 -0.00033 -0.00103 0.00052
Po22 -0.00054 -0.00495 -0.00164
Po23 0.00424 -0.00175 -0.00057
Po24 -0.00001 0.00064 0.00056

Po12 moved by 0.01500 0.00001 -0.00020; energy -503358.563923
P1 -0.00015 0.00065 -0.00068
P2 0.00143 -0.00021 -0.00006
P3 -0.00110 0.00134 0.00019
P4 -0.00066 0.00011 -0.00104
P5 0.00021 0.00130 0.00006
P6 0.00042 0.00016 -0.00038
P7 -0.00076 0.00047 -0.00003
P8 0.00079 -0.00004 -0.00044
Tl1 -0.00052 0.00087 0.00063
Tl2 -0.00119 -0.00170 0.00156
Tl3 0.00506 0.00070 -0.00027
Tl4 -0.00010 0.00002 0.00000
Tl5 -0.00053 -0.00003 -0.00131
Tl6 0.00058 -0.00016 -0.00017
Tl7 0.01238 -0.00111 -0.00553
Tl8 -0.00032 -0.00011 -0.00007
Po1 -0.00033 0.00091 -0.00060
Po2 0.00055 0.00144 -0.00052
Po3 -0.00002 -0.00095 0.00060
Po4 -0.00030 0.00178 -0.00134
Po5 -0.00053 -0.00013 0.00096
Po6 -0.00015 -0.00087 0.00015
Po7 -0.00002 -0.00127 0.00087
Po8 0.00118 -0.00037 -0.00242
Po9 0.00084 -0.00023 -0.00005
Po10 0.00274 0.00040 0.00058
Po11 0.00519 0.00159 0.00208
Po12 -0.03045 -0.00246 0.00607
Po13 0.00009 -0.00090 -0.00019
Po14 0.00042 -0.00125 0.00023
Po15 0.00046 -0.00058 -0.00002
Po16 -0.00126 0.00118 0.00030
Po17 0.00011 0.00007 0.00070
Po18 -0.00018 -0.00078 0.00013
Po19 0.00011 0.00131 -0.00037
Po20 0.00088 0.00058 0.00004
Po21 0.00060 0.00020 0.00010
Po22 0.00271 -0.00134 -0.00032
Po23 0.00273 -0.00067 0.00031
Po24 -0.00091 0.00011 0.00020

Po12 moved by -0.01500 -0.00001 0.00020; energy -503358.563711
P1 -0.00024 0.00047 -0.00101
P2 0.00019 -0.00053 -0.00051
P3 -0.00051 0.00083 0.00010
P4 -0.00026 -0.00031 -0.00039
P5 0.00001 0.00120 -0.00041
P6 0.00003 -0.00011 0.00013
P7 0.00012 0.00046 -0.00082
P8 0.00023 0.00025 -0.00083
Tl1 -0.00125 -0.00100 0.00012
Tl2 0.00116 0.00202 -0.00169
Tl3 -0.00598 -0.00024 0.00086
Tl4 -0.00032 0.00014 -0.00021
Tl5 0.00025 -0.00062 0.00007
Tl6 0.00055 0.00001 -0.00059
Tl7 -0.01280 0.00090 0.00580
Tl8 0.00011 -0.00026 -0.00012
Po1 -0.00030 0.00029 -0.00079
Po2 0.00041 0.00131 -0.00008
Po3 0.00025 -0.00035 0.00145
Po4 -0.00024 -0.00271 0.00120
Po5 -0.00010 0.00039 0.00021
Po6 -0.00027 -0.00007 0.00063
Po7 0.00020 -0.00091 -0.00026
Po8 0.00040 -0.00003 0.00267
Po9 0.00040 -0.00059 -0.00026
Po10 -0.00338 -0.00008 0.00017
Po11 -0.00463 -0.00217 -0.00157
Po12 0.03014 0.00272 -0.00532
Po13 0.00021 0.00001 -0.00071
Po14 0.00039 -0.00071 0.00034
Po15 0.00027 -0.00052 0.00055
Po16 0.00029 -0.00152 0.00100
Po17 -0.00045 -0.00014 0.00011
Po18 -0.00054 -0.00027 0.00045
Po19 0.00025 0.00094 -0.00102
Po20 -0.00061 0.00055 -0.00054
Po21 0.00042 -0.00042 0.00055
Po22 -0.00246 0.00132 0.00076
Po23 -0.00326 0.00017 -0.00027
Po24 0.00131 -0.00038 0.00018

Po12 moved by -0.00337 0.01462 0.00011; energy -503358.563666
P1 0.00042 0.00028 -0.00154
P2 0.00034 -0.00065 0.00171
P3 -0.00074 0.00025 0.00013
P4 -0.00075 -0.00012 -0.00095
P5 -0.00046 0.00117 -0.00031
P6 0.00075 0.00044 -0.00071
P7 -0.00059 0.00057 -0.00098
P8 0.00061 -0.00223 0.00036
Tl1 -0.00035 0.00370 0.00043
Tl2 -0.00093 0.00084 -0.00474
Tl3 -0.00043 -0.00024 0.00135
Tl4 -0.00012 -0.00007 0.00065
Tl5 -0.00190 0.00148 -0.00142
Tl6 0.00067 -0.00002 0.00012
Tl7 -0.00005 0.00101 -0.00086
Tl8 -0.00006 -0.00040 0.00026
Po1 0.00010 0.00021 -0.00123
Po2 0.00056 0.00154 -0.00044
Po3 -0.00029 -0.00104 0.00199
Po4 0.00046 0.00596 -0.00601
Po5 -0.00027 -0.00021 0.00293
Po6 0.00011 0.00038 0.00032
Po7 -0.00048 -0.00098 0.00094
Po8 0.00098 -0.00016 -0.00040
Po9 0.00061 -0.00045 0.00045
Po10 -0.00139 0.00110 -0.00042
Po11 0.00173 0.02854 0.01344
Po12 0.00402 -0.05398 -0.00792
Po13 0.00015 -0.00036 -0.00111
Po14 0.00016 -0.00077 -0.00033
Po15 0.00043 -0.00080 0.00042
Po16 -0.00083 -0.00079 0.00113
Po17 -0.00084 0.00141 0.00007
Po18 -0.00012 -0.00064 -0.00047
Po19 0.00048 0.00105 -0.00150
Po20 -0.00046 0.00072 -0.00033
Po21 0.00047 0.00058 0.00128
Po22 -0.00015 0.01212 0.00361
Po23 -0.00192 0.00086 0.00006
Po24 0.00005 -0.00029 0.00000

Po12 moved by 0.00337 -0.01462 -0.00011; energy -503358.563608
P1 -0.00080 0.00086 -0.00016
P2 0.00130 -0.00005 -0.00228
P3 -0.00086 0.00193 0.00018
P4 -0.00018 -0.00007 -0.00048
P5 0.00067 0.00134 -0.00004
P6 -0.00031 -0.00040 0.00045
P7 -0.00006 0.00039 0.00007
P8 0.00042 0.00241 -0.00163
Tl1 -0.00143 -0.00380 0.00035
Tl2 0.00089 -0.00059 0.00476
Tl3 -0.00064 0.00061 -0.00060
Tl4 -0.00030 0.00023 -0.00086
Tl5 0.00158 -0.00211 0.00018
Tl6 0.00045 -0.00013 -0.00088
Tl7 0.00022 -0.00110 0.00081
Tl8 -0.00016 0.00003 -0.00045
Po1 -0.00071 0.00101 -0.00017
Po2 0.00041 0.00122 -0.00015
Po3 0.00050 -0.00026 0.00010
Po4 -0.00103 -0.00705 0.00594
Po5 -0.00039 0.00053 -0.00177
Po6 -0.00054 -0.00135 0.00046
Po7 0.00066 -0.00120 -0.00032
Po8 0.00059 -0.00023 0.00068
Po9 0.00064 -0.00038 -0.00076
Po10 0.00071 -0.00076 0.00122
Po11 -0.00156 -0.03127 -0.01407
Po12 -0.00443 0.05563 0.00927
Po13 0.00015 -0.00053 0.00017
Po14 0.00065 -0.00121 0.00089
Po15 0.00031 -0.00031 0.00012
Po16 -0.00020 0.00042 0.00021
Po17 0.00050 -0.00142 0.00062
Po18 -0.00060 -0.00042 0.00105
Po19 -0.00012 0.00121 0.00008
Po20 0.00078 0.00042 -0.00013
Po21 0.00055 -0.00081 -0.00059
Po22 0.00045 -0.01142 -0.00256
Po23 0.00147 -0.00140 -0.00006
Po24 0.00038 0.00002 0.00034

Po12 moved by -0.00257 -0.00130 0.01472; energy -503358.563649
P1 -0.00063 0.00043 -0.00130
P2 0.00199 0.00052 0.00115
P3 -0.00023 0.00159 0.00044
P4 -0.00037 -0.00060 -0.00121
P5 0.00061 0.00134 -0.00104
P6 -0.00075 0.00114 0.00009
P7 -0.00064 -0.00269 0.00025
P8 0.00069 0.00040 0.00094
Tl1 -0.00062 0.00088 0.00196
Tl2 0.00132 -0.00386 0.00889
Tl3 -0.00424 -0.00075 0.00149
Tl4 -0.00047 -0.00022 -0.00142
Tl5 -0.00102 0.00114 -0.00122
Tl6 0.00058 -0.00023 -0.00025
Tl7 -0.00712 -0.00025 0.00451
Tl8 -0.00005 -0.00005 -0.00062
Po1 -0.00013 0.00102 -0.00153
Po2 0.00082 0.00129 -0.00050
Po3 0.00016 -0.00046 0.00178
Po4 -0.00016 -0.00388 -0.00236
Po5 -0.00062 0.00044 -0.00051
Po6 -0.00066 -0.00098 0.00098
Po7 0.00011 -0.00164 0.00029
Po8 0.00017 0.00029 0.00182
Po9 0.00064 -0.00010 -0.00018
Po10 -0.00100 0.00098 0.00152
Po11 -0.00058 0.00531 0.00763
Po12 0.01029 -0.00149 -0.03038
Po13 0.00039 -0.00014 -0.00089
Po14 0.00042 -0.00066 -0.00042
Po15 0.00026 -0.00033 0.00167
Po16 -0.00029 -0.00160 0.00183
Po17 -0.00026 0.00071 -0.00005
Po18 -0.00067 -0.00224 -0.00003
Po19 -0.00008 0.00042 -0.00009
Po20 0.00107 0.00054 0.00207
Po21 0.00062 -0.00032 0.00067
Po22 0.00135 0.00301 0.00441
Po23 -0.00196 0.00058 -0.00129
Po24 0.00104 0.00046 0.00085

Po12 moved by 0.00257 0.00130 -0.01472; energy -503358.563974
P1 0.00024 0.00069 -0.00038
P2 -0.00035 -0.00128 -0.00170
P3 -0.00136 0.00058 -0.00014
P4 -0.00057 0.00041 -0.00024
P5 -0.00038 0.00117 0.00070
P6 0.00117 -0.00109 -0.00035
P7 -0.00001 0.00364 -0.00116
P8 0.00035 -0.00017 -0.00217
Tl1 -0.00113 -0.00102 -0.00119
Tl2 -0.00125 0.00388 -0.00842
Tl3 0.00333 0.00115 -0.00081
Tl4 0.00005 0.00038 0.00119
Tl5 0.00070 -0.00179 -0.00003
Tl6 0.00054 0.00007 -0.00051
Tl7 0.00697 0.00012 -0.00447
Tl8 -0.00017 -0.00032 0.00042
Po1 -0.00049 0.00019 0.00015
Po2 0.00015 0.00148 -0.00009
Po3 0.00007 -0.00084 0.00028
Po4 -0.00041 0.00297 0.00234
Po5 -0.00003 -0.00016 0.00168
Po6 0.00024 0.00002 -0.00020
Po7 0.00007 -0.00053 0.00032
Po8 0.00139 -0.00068 -0.00155
Po9 0.00060 -0.00073 -0.00012
Po10 0.00033 -0.00066 -0.00076
Po11 0.00104 -0.00612 -0.00722
Po12 -0.01092 0.00216 0.03051
Po13 -0.00009 -0.00076 -0.00001
Po14 0.00039 -0.00131 0.00100
Po15 0.00048 -0.00078 -0.00116
Po16 -0.00073 0.00125 -0.00052
Po17 -0.00007 -0.00089 0.00087
Po18 -0.00005 0.00116 0.00061
Po19 0.00044 0.00185 -0.00133
Po20 -0.00077 0.00060 -0.00259
Po21 0.00040 0.00008 0.00002
Po22 -0.00111 -0.00293 -0.00382
Po23 0.00150 -0.00106 0.00133
Po24 -0.00060 -0.00071 -0.00054

Po13 moved by 0.01500 0.00001 -0.00020; energy -503358.563509
P1 -0.00113 0.00014 -0.00112
P2 0.00080 -0.00061 -0.00013
P3 -0.00087 0.00062 -0.00020
P4 -0.00042 0.00017 -0.00009
P5 -0.00017 0.00129 -0.00220
P6 0.00025 0.00026 0.00025
P7 -0.00001 0.00079 -0.00025
P8 0.00015 0.00090 -0.00120
Tl1 -0.00087 -0.00031 0.00038
Tl2 -0.00007 0.00012 -0.00008
Tl3 -0.00066 0.00093 0.00004
Tl4 -0.00030 -0.00020 -0.00004
Tl5 -0.00018 -0.00040 -0.00076
Tl6 0.00034 -0.00020 -0.00030
Tl7 0.00005 -0.00005 0.00004
Tl8 0.00007 -0.00045 -0.00042
Po1 0.05753 0.00023 -0.00186
Po2 0.00264 0.00076 -0.00042
Po3 0.00566 -0.00034 -0.00421
Po4 -0.00039 -0.00037 -0.00002
Po5 -0.00162 -0.00121 -0.00121
Po6 -0.00036 -0.00074 0.00019
Po7 0.00015 -0.00140 0.00053
Po8 0.00432 -0.00063 0.00023
Po9 0.00056 -0.00033 -0.00011
Po10 -0.00050 0.00096 -0.00019
Po11 0.00020 -0.00032 -0.00009
Po12 -0.00040 0.00014 0.00072
Po13 -0.06691 -0.00055 0.00512
Po14 0.00075 -0.00064 0.00021
Po15 0.00049 -0.00109 0.00511
Po16 -0.00053 -0.00013 0.00051
Po17 0.00098 0.00110 0.00089
Po18 -0.00022 -0.00078 0.00019
Po19 0.00006 0.00193 -0.00060
Po20 -0.00027 0.00120 -0.00017
Po21 0.00044 -0.00004 0.00015
Po22 0.00031 -0.00112 0.00090
Po23 -0.00010 -0.00027 0.00001
Po24 0.00019 0.00065 0.00020

Po13 moved by -0.01500 -0.00001 0.00020; energy -503358.563568
P1 0.00074 0.00099 -0.00039
P2 0.00085 -0.00014 -0.00043
P3 -0.00073 0.00155 0.00052
P4 -0.00051 -0.00042 -0.00129
P5 0.00034 0.00118 0.00202
P6 0.00020 -0.00024 -0.00051
P7 -0.00063 0.00014 -0.00059
P8 0.00086 -0.00072 -0.00004
Tl1 -0.00091 0.00017 0.00040
Tl2 0.00002 0.00018 -0.00004
Tl3 -0.00038 -0.00055 0.00077
Tl4 -0.00012 0.00040 -0.00016
Tl5 -0.00012 -0.00025 -0.00048
Tl6 0.00078 0.00000 -0.00049
Tl7 0.00005 -0.00002 -0.00010
Tl8 -0.00029 0.00013 0.00019
Po1 -0.05814 0.00092 0.00054
Po2 -0.00167 0.00214 -0.00017
Po3 -0.00532 -0.00094 0.00611
Po4 -0.00016 -0.00056 -0.00009
Po5 0.00095 0.00148 0.00245
Po6 -0.00007 -0.00021 0.00060
Po7 0.00001 -0.00091 0.00013
Po8 -0.00282 0.00006 -0.00001
Po9 0.00069 -0.00050 -0.00024
Po10 -0.00013 -0.00060 0.00091
Po11 0.00033 -0.00040 0.00051
Po12 -0.00028 0.00015 0.00023
Po13 0.06729 -0.00032 -0.00594
Po14 0.00006 -0.00108 0.00032
Po15 0.00022 0.00002 -0.00509
Po16 -0.00049 -0.00023 0.00081
Po17 -0.00137 -0.00118 -0.00008
Po18 -0.00050 -0.00024 0.00042
Po19 0.00033 0.00047 -0.00077
Po20 0.00062 -0.00024 -0.00027
Po21 0.00053 -0.00022 0.00046
Po22 -0.00009 0.00110 -0.00042
Po23 -0.00041 -0.00021 0.00004
Po24 0.00024 -0.00090 0.00015

Po13 moved by -0.00337 0.01462 0.00011; energy -503358.563707
P1 0.00035 -0.00149 -0.00238
P2 0.00076 -0.00035 -0.00006
P3 -0.00085 0.00100 0.00037
P4 -0.00024 0.00003 -0.00192
P5 0.00002 0.00113 0.00003
P6 0.00053 -0.00022 -0.00038
P7 -0.00034 0.00030 -0.00018
P8 0.00071 0.00039 -0.00109
Tl1 -0.00162 -0.00013 0.00073
Tl2 -0.00007 0.00027 -0.00013
Tl3 0.00104 0.00082 -0.00142
Tl4 -0.00047 -0.00004 0.00014
Tl5 -0.00014 -0.00046 -0.00064
Tl6 -0.00014 -0.00002 -0.00173
Tl7 0.00014 0.00012 -0.00018
Tl8 -0.00080 0.00051 0.00078
Po1 -0.01431 -0.00993 -0.00033
Po2 -0.00041 0.00111 -0.00032
Po3 -0.00090 0.00481 0.00083
Po4 -0.00018 -0.00044 0.00010
Po5 -0.00064 0.00001 0.00150
Po6 -0.00008 -0.00082 0.00043
Po7 -0.00003 0.00533 -0.00106
Po8 -0.00068 0.00559 0.00017
Po9 0.00074 -0.00037 -0.00001
Po10 0.00023 -0.00027 0.00187
Po11 0.00048 -0.00015 0.00020
Po12 -0.00076 0.00012 0.00064
Po13 0.01526 -0.03537 0.00263
Po14 0.00196 0.01339 -0.00004
Po15 0.00023 -0.00087 -0.00091
Po16 -0.00058 0.00007 0.00104
Po17 -0.00025 -0.00005 0.00000
Po18 -0.00054 -0.00029 0.00048
Po19 0.00190 0.00540 0.00075
Po20 0.00020 0.01235 -0.00012
Po21 -0.00008 -0.00069 -0.00089
Po22 -0.00045 -0.00024 0.00094
Po23 -0.00054 -0.00029 0.00006
Po24 0.00051 -0.00022 0.00005

Po13 moved by 0.00337 -0.01462 -0.00011; energy -503358.563822
P1 -0.00077 0.00265 0.00075
P2 0.00088 -0.00038 -0.00051
P3 -0.00075 0.00114 -0.00003
P4 -0.00068 -0.00025 0.00050
P5 0.00021 0.00140 -0.00039
P6 -0.00010 0.00028 0.00010
P7 -0.00030 0.00063 -0.00068
P8 0.00030 -0.00023 -0.00014
Tl1 -0.00016 -0.00001 0.00007
Tl2 0.00002 0.00002 -0.00002
Tl3 -0.00210 -0.00046 0.00223
Tl4 0.00005 0.00017 -0.00039
Tl5 -0.00016 -0.00018 -0.00060
Tl6 0.00124 -0.00008 0.00094
Tl7 -0.00003 -0.00019 0.00011
Tl8 0.00058 -0.00095 -0.00098
Po1 0.01362 0.01076 -0.00094
Po2 0.00129 0.00206 -0.00024
Po3 0.00115 -0.00610 0.00114
Po4 -0.00038 -0.00049 -0.00023
Po5 -0.00001 0.00023 -0.00031
Po6 -0.00034 -0.00010 0.00035
Po7 0.00039 -0.00685 0.00170
Po8 0.00222 -0.00726 -0.00002
Po9 0.00051 -0.00042 -0.00029
Po10 -0.00087 0.00059 -0.00113
Po11 0.00004 -0.00055 0.00023
Po12 0.00009 0.00017 0.00031
Po13 -0.01484 0.03526 -0.00350
Po14 -0.00118 -0.01470 0.00056
Po15 0.00052 -0.00024 0.00142
Po16 -0.00045 -0.00042 0.00028
Po17 -0.00009 -0.00004 0.00082
Po18 -0.00019 -0.00074 0.00012
Po19 -0.00167 -0.00380 -0.00217
Po20 0.00018 -0.01132 -0.00045
Po21 0.00107 0.00045 0.00160
Po22 0.00068 0.00026 -0.00051
Po23 0.00005 -0.00019 -0.00003
Po24 -0.00006 -0.00007 0.00031

Po13 moved by -0.00257 -0.00130 0.01472; energy -503358.563593
P1 -0.00350 0.00190 0.00896
P2 0.00047 -0.00211 -0.00034
P3 -0.00100 0.00130 0.00078
P4 0.00109 -0.00352 0.00344
P5 0.00043 0.00197 0.00010
P6 0.00018 -0.00020 -0.00055
P7 -0.00016 0.00030 -0.00011
P8 -0.00070 -0.00308 0.00076
Tl1 -0.00076 0.00072 0.00002
Tl2 0.00001 0.00012 0.00003
Tl3 -0.00076 -0.00182 0.00024
Tl4 0.00020 0.00041 0.00047
Tl5 -0.00002 0.00028 -0.00039
Tl6 0.00095 -0.00083 0.00009
Tl7 -0.00010 -0.00022 -0.00013
Tl8 -0.00061 0.00079 0.00020
Po1 -0.01201 -0.00063 0.00103
Po2 -0.00050 0.00114 -0.00049
Po3 -0.00275 -0.00409 0.03440
Po4 0.00018 -0.00037 -0.00034
Po5 -0.00059 0.00008 0.00746
Po6 0.00073 0.00350 0.00068
Po7 -0.00001 -0.00170 0.00003
Po8 -0.00015 -0.00086 0.00309
Po9 0.00055 -0.00024 0.00001
Po10 -0.00217 0.00114 -0.00168
Po11 0.00003 -0.00045 0.00029
Po12 -0.00005 -0.00044 -0.00003
Po13 0.01616 0.00716 -0.06204
Po14 0.00071 -0.00246 0.00126
Po15 0.00246 -0.00078 0.00104
Po16 -0.00058 -0.00031 0.00053
Po17 0.00084 -0.00104 0.00382
Po18 -0.00070 -0.00014 0.00031
Po19 0.00038 0.00145 -0.00135
Po20 0.00013 0.00144 -0.00060
Po21 0.00053 -0.00016 0.00045
Po22 0.00095 0.00282 -0.00156
Po23 -0.00020 0.00016 0.00042
Po24 0.00026 -0.00125 -0.00029

Po13 moved by 0.00257 0.00130 -0.01472; energy -503358.563515
P1 0.00313 -0.00075 -0.01103
P2 0.00117 0.00136 -0.00024
P3 -0.00061 0.00085 -0.00043
P4 -0.00208 0.00332 -0.00485
P5 -0.00023 0.00057 -0.00042
P6 0.00025 0.00024 0.00026
P7 -0.00051 0.00061 -0.00071
P8 0.00178 0.00328 -0.00195
Tl1 -0.00103 -0.00084 0.00076
Tl2 -0.00006 0.00019 -0.00019
Tl3 -0.00030 0.00214 0.00060
Tl4 -0.00063 -0.00029 -0.00072
Tl5 -0.00028 -0.00091 -0.00085
Tl6 0.00017 0.00071 -0.00086
Tl7 0.00020 0.00016 0.00007
Tl8 0.00040 -0.00121 -0.00039
Po1 0.01138 0.00181 -0.00244
Po2 0.00147 0.00169 -0.00020
Po3 0.00323 0.00308 -0.03501
Po4 -0.00073 -0.00055 0.00018
Po5 -0.00013 0.00025 -0.00616
Po6 -0.00114 -0.00437 0.00013
Po7 0.00020 -0.00057 0.00063
Po8 0.00171 0.00039 -0.00288
Po9 0.00069 -0.00058 -0.00034
Po10 0.00153 -0.00089 0.00249
Po11 0.00049 -0.00028 0.00016
Po12 -0.00064 0.00072 0.00098
Po13 -0.01606 -0.00838 0.06412
Po14 0.00010 0.00050 -0.00067
Po15 -0.00169 -0.00032 -0.00064
Po16 -0.00045 -0.00006 0.00078
Po17 -0.00115 0.00098 -0.00300
Po18 -0.00002 -0.00086 0.00029
Po19 0.00000 0.00092 -0.00005
Po20 0.00017 -0.00031 0.00010
Po21 0.00047 -0.00009 0.00019
Po22 -0.00073 -0.00282 0.00197
Po23 -0.00031 -0.00065 -0.00036
Po24 0.00020 0.00095 0.00063

Po14 moved by 0.01500 0.00001 -0.00020; energy -503358.563714
P1 -0.00009 0.00052 -0.00077
P2 0.00086 -0.00018 -0.00024
P3 -0.00067 0.00123 0.00010
P4 -0.00051 -0.00015 -0.00090
P5 0.00016 0.00130 -0.00006
P6 0.00027 -0.00016 -0.00014
P7 -0.00043 0.00046 -0.00040
P8 0.00049 0.00021 -0.00076
Tl1 -0.00015 0.00027 0.00555
Tl2 -0.00009 0.00006 -0.00015
Tl3 -0.00055 0.00024 0.00023
Tl4 -0.00013 0.00006 0.00009
Tl5 -0.00013 -0.00020 -0.00067
Tl6 0.00239 0.00007 -0.00350
Tl7 0.00006 -0.00011 -0.00001
Tl8 -0.00010 -0.00023 -0.00026
Po1 0.00356 -0.00206 -0.00030
Po2 0.03450 0.00088 -0.00087
Po3 -0.00007 -0.00083 0.00086
Po4 -0.00008 -0.00013 0.00017
Po5 -0.00048 0.00015 0.00042
Po6 -0.00019 -0.00047 0.00005
Po7 -0.00056 -0.00165 0.00015
Po8 0.00074 -0.00058 0.00016
Po9 0.00081 -0.00053 -0.00014
Po10 -0.00028 0.00015 0.00059
Po11 0.00015 -0.00064 0.00041
Po12 -0.00033 -0.00008 0.00049
Po13 0.00050 0.00115 0.00004
Po14 -0.04159 -0.00052 -0.00065
Po15 -0.00007 -0.00093 -0.00010
Po16 -0.00051 -0.00020 0.00069
Po17 -0.00020 0.00030 -0.00005
Po18 -0.00033 -0.00052 0.00000
Po19 0.00305 0.00235 -0.00099
Po20 -0.00018 0.00104 -0.00002
Po21 -0.00003 0.00011 0.00035
Po22 0.00013 -0.00033 0.00038
Po23 -0.00016 0.00009 0.00003
Po24 0.00022 -0.00010 0.00019

Po14 moved by -0.01500 -0.00001 0.00020; energy -503358.563745
P1 -0.00030 0.00060 -0.00091
P2 0.00080 -0.00054 -0.00032
P3 -0.00092 0.00094 0.00024
P4 -0.00042 -0.00004 -0.00054
P5 0.00005 0.00120 -0.00027
P6 0.00017 0.00022 -0.00012
P7 -0.00022 0.00046 -0.00044
P8 0.00054 -0.00001 -0.00050
Tl1 -0.00167 -0.00040 -0.00474
Tl2 0.00004 0.00025 0.00002
Tl3 -0.00049 0.00016 0.00057
Tl4 -0.00029 0.00010 -0.00032
Tl5 -0.00017 -0.00045 -0.00057
Tl6 -0.00126 -0.00021 0.00254
Tl7 0.00005 0.00005 -0.00005
Tl8 -0.00012 -0.00015 0.00005
Po1 -0.00418 0.00303 -0.00112
Po2 -0.03362 0.00192 0.00061
Po3 0.00029 -0.00046 0.00122
Po4 -0.00049 -0.00081 -0.00032
Po5 -0.00015 0.00013 0.00076
Po6 -0.00024 -0.00051 0.00073
Po7 0.00071 -0.00013 0.00043
Po8 0.00079 0.00005 0.00006
Po9 0.00041 -0.00030 -0.00016
Po10 -0.00035 0.00016 0.00019
Po11 0.00040 -0.00009 0.00002
Po12 -0.00035 0.00040 0.00048
Po13 -0.00020 -0.00225 -0.00097
Po14 0.04247 -0.00156 0.00106
Po15 0.00081 -0.00017 0.00063
Po16 -0.00053 -0.00015 0.00063
Po17 -0.00014 -0.00036 0.00083
Po18 -0.00039 -0.00054 0.00062
Po19 -0.00259 0.00009 -0.00048
Po20 0.00052 0.00021 -0.00049
Po21 0.00105 -0.00035 0.00032
Po22 0.00010 0.00030 0.00010
Po23 -0.00035 -0.00061 0.00000
Po24 0.00022 -0.00016 0.00017

Po14 moved by -0.00337 0.01462 0.00011; energy -503358.563550
P1 -0.00031 0.00014 -0.00048
P2 0.00039 -0.00085 -0.00008
P3 -0.00076 0.00091 -0.00007
P4 -0.00026 0.00008 -0.00078
P5 0.00033 0.00084 -0.00113
P6 0.00056 -0.00022 -0.00028
P7 0.00003 0.00103 0.00053
P8 0.00045 0.00057 -0.00093
Tl1 -0.00074 0.00062 0.00228
Tl2 -0.00001 0.00042 -0.00018
Tl3 0.00040 0.00031 0.00056
Tl4 -0.00012 0.00045 -0.00008
Tl5 -0.00022 -0.00031 -0.00076
Tl6 0.00002 -0.00141 -0.00011
Tl7 0.00004 -0.00010 -0.00002
Tl8 -0.00075 0.00087 -0.00055
Po1 -0.00154 0.00876 -0.00097
Po2 -0.00759 -0.00775 0.00094
Po3 0.00052 -0.00142 0.00103
Po4 -0.00012 -0.00046 -0.00002
Po5 -0.00022 -0.00046 0.00010
Po6 -0.00034 -0.00051 0.00043
Po7 0.00041 0.01018 0.00016
Po8 0.00135 0.00272 0.00020
Po9 0.00092 -0.00023 -0.00077
Po10 -0.00040 -0.00002 0.00045
Po11 0.00043 -0.00075 0.00013
Po12 -0.00060 0.00036 0.00078
Po13 0.00034 0.01342 -0.00073
Po14 0.01033 -0.03962 -0.00323
Po15 -0.00023 0.00177 0.00558
Po16 -0.00049 0.00000 0.00052
Po17 0.00003 0.00085 -0.00131
Po18 -0.00037 -0.00061 0.00054
Po19 -0.00143 0.00384 0.00046
Po20 0.00042 0.00653 -0.00145
Po21 -0.00034 -0.00011 -0.00308
Po22 0.00034 -0.00042 0.00066
Po23 -0.00073 0.00032 0.00127
Po24 0.00020 0.00026 0.00039

Po14 moved by 0.00337 -0.01462 -0.00011; energy -503358.563925
P1 -0.00007 0.00099 -0.00122
P2 0.00125 0.00012 -0.00047
P3 -0.00084 0.00125 0.00039
P4 -0.00066 -0.00027 -0.00064
P5 -0.00012 0.00169 0.00079
P6 -0.00012 0.00027 0.00000
P7 -0.00068 -0.00009 -0.00137
P8 0.00057 -0.00039 -0.00032
Tl1 -0.00101 -0.00077 -0.00148
Tl2 -0.00004 -0.00011 0.00003
Tl3 -0.00142 0.00006 0.00022
Tl4 -0.00030 -0.00030 -0.00015
Tl5 -0.00008 -0.00035 -0.00049
Tl6 0.00111 0.00126 -0.00067
Tl7 0.00007 0.00004 -0.00005
Tl8 0.00050 -0.00126 0.00038
Po1 0.00094 -0.00941 -0.00037
Po2 0.00840 0.00991 -0.00154
Po3 -0.00030 0.00013 0.00099
Po4 -0.00043 -0.00049 -0.00014
Po5 -0.00041 0.00074 0.00110
Po6 -0.00009 -0.00046 0.00034
Po7 -0.00020 -0.01170 0.00050
Po8 0.00035 -0.00273 0.00006
Po9 0.00034 -0.00058 0.00043
Po10 -0.00024 0.00034 0.00031
Po11 0.00009 0.00004 0.00030
Po12 -0.00008 -0.00006 0.00020
Po13 0.00009 -0.01401 -0.00014
Po14 -0.00949 0.03894 0.00388
Po15 0.00097 -0.00293 -0.00513
Po16 -0.00055 -0.00036 0.00080
Po17 -0.00039 -0.00091 0.00211
Po18 -0.00036 -0.00044 0.00006
Po19 0.00175 -0.00127 -0.00186
Po20 -0.00025 -0.00583 0.00089
Po21 0.00132 -0.00012 0.00365
Po22 -0.00011 0.00039 -0.00020
Po23 0.00023 -0.00077 -0.00120
Po24 0.00024 -0.00053 -0.00003

Po14 moved by -0.00257 -0.00130 0.01472; energy -503358.563894
P1 -0.00056 0.00042 -0.00111
P2 0.00086 0.00025 -0.00060
P3 -0.00091 0.00072 -0.00016
P4 -0.00041 -0.00017 -0.00067
P5 0.00027 0.00134 -0.00058
P6 0.00053 -0.00033 0.00029
P7 -0.00048 0.00075 0.00002
P8 0.00070 -0.00035 0.00033
Tl1 0.00429 0.00160 0.01655
Tl2 -0.00024 -0.00036 -0.00038
Tl3 -0.00064 0.00032 0.00052
Tl4 -0.00016 -0.00014 -0.00102
Tl5 -0.00035 -0.00008 -0.00108
Tl6 -0.00203 0.00023 0.00404
Tl7 0.00016 -0.00028 -0.00001
Tl8 -0.00011 -0.00025 0.00014
Po1 -0.00102 -0.00125 0.00053
Po2 -0.00602 0.00321 0.00212
Po3 0.00008 0.00023 0.00048
Po4 -0.00015 0.00073 0.00189
Po5 -0.00021 -0.00054 0.00013
Po6 -0.00042 -0.00054 0.00126
Po7 0.00000 -0.00282 0.00053
Po8 0.00058 -0.00119 0.00013
Po9 0.00052 -0.00072 -0.00044
Po10 -0.00047 0.00055 0.00010
Po11 0.00031 -0.00016 0.00068
Po12 -0.00038 -0.00044 -0.00032
Po13 0.00003 -0.00224 0.00041
Po14 0.00612 -0.00125 -0.03066
Po15 -0.00003 0.00256 0.00218
Po16 0.00001 0.00073 0.00062
Po17 -0.00083 -0.00195 0.00245
Po18 -0.00024 -0.00054 0.00074
Po19 0.00030 0.00159 0.00044
Po20 0.00032 0.00053 0.00001
Po21 0.00060 -0.00159 -0.00011
Po22 -0.00017 0.00150 -0.00078
Po23 -0.00040 -0.00012 0.00086
Po24 0.00051 0.00004 0.00048

Po14 moved by 0.00257 0.00130 -0.01472; energy -503358.563724
P1 0.00016 0.00069 -0.00058
P2 0.00079 -0.00097 0.00004
P3 -0.00068 0.00144 0.00048
P4 -0.00052 -0.00003 -0.00078
P5 -0.00005 0.00113 0.00025
P6 -0.00009 0.00038 -0.00056
P7 -0.00018 0.00018 -0.00086
P8 0.00034 0.00055 -0.00156
Tl1 -0.00575 -0.00161 -0.01489
Tl2 0.00018 0.00065 0.00024
Tl3 -0.00040 0.00007 0.00027
Tl4 -0.00025 0.00030 0.00079
Tl5 0.00005 -0.00057 -0.00017
Tl6 0.00337 -0.00035 -0.00516
Tl7 -0.00005 0.00022 -0.00005
Tl8 -0.00011 -0.00012 -0.00032
Po1 0.00039 0.00225 -0.00187
Po2 0.00687 -0.00053 -0.00301
Po3 0.00012 -0.00152 0.00160
Po4 -0.00042 -0.00167 -0.00202
Po5 -0.00043 0.00083 0.00104
Po6 0.00001 -0.00042 -0.00050
Po7 0.00016 0.00061 0.00008
Po8 0.00099 0.00058 0.00009
Po9 0.00072 -0.00012 0.00013
Po10 -0.00017 -0.00024 0.00067
Po11 0.00022 -0.00056 -0.00025
Po12 -0.00030 0.00075 0.00128
Po13 0.00027 0.00149 -0.00131
Po14 -0.00571 -0.00078 0.03097
Po15 0.00079 -0.00367 -0.00171
Po16 -0.00104 -0.00107 0.00070
Po17 0.00047 0.00188 -0.00162
Po18 -0.00049 -0.00051 -0.00013
Po19 0.00010 0.00072 -0.00180
Po20 0.00000 0.00086 -0.00051
Po21 0.00039 0.00136 0.00072
Po22 0.00039 -0.00153 0.00123
Po23 -0.00011 -0.00038 -0.00081
Po24 -0.00006 -0.00027 -0.00013

Po15 moved by 0.01500 0.00001 -0.00020; energy -503358.563524
P1 -0.00246 0.00053 0.00117
P2 0.00064 -0.00043 -0.00016
P3 -0.00063 0.00103 0.00022
P4 0.00005 -0.00196 0.00417
P5 0.00667 0.00203 -0.00210
P6 0.00036 -0.00072 -0.00024
P7 -0.00053 0.00021 -0.00065
P8 0.00171 -0.00004 -0.00347
Tl1 -0.00100 -0.00001 0.00028
Tl2 -0.00011 0.00012 0.00000
Tl3 -0.00074 0.00022 0.00028
Tl4 0.00108 -0.00231 -0.00162
Tl5 -0.00012 -0.00035 -0.00065
Tl6 0.00150 0.00338 -0.00006
Tl7 0.00008 -0.00027 -0.00014
Tl8 0.00170 0.00192 0.00026
Po1 0.00509 0.00049 -0.00221
Po2 0.00050 0.00088 -0.00010
Po3 0.05738 0.00074 -0.00045
Po4 -0.00020 -0.00032 -0.00031
Po5 -0.00039 -0.00062 0.00110
Po6 0.00013 -0.00011 0.00020
Po7 -0.00010 -0.00084 0.00032
Po8 0.00120 -0.00047 -0.00012
Po9 0.00079 0.00029 -0.00030
Po10 0.00021 0.00154 -0.00131
Po11 0.00022 -0.00042 0.00043
Po12 -0.00024 0.00023 0.00037
Po13 0.00028 -0.00059 0.00183
Po14 -0.00003 -0.00181 -0.00031
Po15 -0.07300 -0.00410 0.00204
Po16 -0.00048 -0.00025 0.00059
Po17 0.00012 0.00018 0.00038
Po18 -0.00093 0.00074 0.00063
Po19 0.00040 0.00158 -0.00093
Po20 -0.00024 0.00031 -0.00029
Po21 0.00059 -0.00007 0.00057
Po22 -0.00021 -0.00028 0.00045
Po23 -0.00028 -0.00022 0.00017
Po24 0.00093 -0.00021 -0.00005

Po15 moved by -0.01500 -0.00001 0.00020; energy -503358.563461
P1 0.00206 0.00068 -0.00313
P2 0.00101 -0.00030 -0.00040
P3 -0.00096 0.00112 0.00011
P4 -0.00093 0.00170 -0.00554
P5 -0.00630 0.00056 0.00158
P6 0.00007 0.00079 -0.00003
P7 -0.00012 0.00070 -0.00019
P8 -0.00069 0.00022 0.00220
Tl1 -0.00077 -0.00012 0.00048
Tl2 0.00006 0.00018 -0.00015
Tl3 -0.00030 0.00017 0.00048
Tl4 -0.00148 0.00231 0.00129
Tl5 -0.00017 -0.00030 -0.00059
Tl6 -0.00038 -0.00336 -0.00068
Tl7 0.00002 0.00021 0.00007
Tl8 -0.00194 -0.00248 -0.00037
Po1 -0.00590 0.00068 0.00088
Po2 0.00046 0.00180 -0.00054
Po3 -0.05723 -0.00195 0.00267
Po4 -0.00036 -0.00062 0.00018
Po5 -0.00026 0.00087 0.00002
Po6 -0.00055 -0.00081 0.00058
Po7 0.00029 -0.00135 0.00027
Po8 0.00037 0.00021 0.00038
Po9 0.00043 -0.00111 0.00003
Po10 -0.00086 -0.00119 0.00203
Po11 0.00030 -0.00028 -0.00001
Po12 -0.00044 0.00006 0.00059
Po13 0.00010 -0.00034 -0.00238
Po14 0.00086 -0.00024 0.00088
Po15 0.07370 0.00292 -0.00139
Po16 -0.00054 -0.00012 0.00071
Po17 -0.00045 -0.00028 0.00034
Po18 0.00020 -0.00174 -0.00004
Po19 -0.00004 0.00068 -0.00052
Po20 0.00056 0.00097 -0.00026
Po21 0.00042 -0.00015 0.00012
Po22 0.00045 0.00026 -0.00002
Po23 -0.00021 -0.00026 -0.00012
Po24 -0.00049 -0.00007 0.00042

Po15 moved by -0.00337 0.01462 0.00011; energy -503358.563781
P1 0.00067 0.00145 -0.00084
P2 0.00030 -0.00038 -0.00036
P3 -0.00064 0.00159 0.00035
P4 -0.00127 -0.00009 0.00101
P5 -0.00132 0.01082 -0.00506
P6 0.00035 0.00115 0.00074
P7 0.00001 0.00148 -0.00011
P8 0.00040 -0.00168 0.00391
Tl1 -0.00081 -0.00009 -0.00001
Tl2 -0.00007 -0.00002 -0.00086
Tl3 -0.00066 0.00033 0.00083
Tl4 -0.00319 0.00457 0.00198
Tl5 -0.00018 -0.00024 -0.00059
Tl6 0.00252 0.00415 -0.00020
Tl7 -0.00003 -0.00009 -0.00019
Tl8 0.00224 0.00352 0.00090
Po1 -0.00167 0.00608 -0.00197
Po2 0.00064 0.00096 -0.00012
Po3 -0.01211 -0.00073 0.00176
Po4 -0.00020 -0.00008 0.00010
Po5 -0.00082 0.00031 0.00173
Po6 0.00001 -0.00043 0.00023
Po7 0.00042 -0.00128 0.00024
Po8 0.00151 -0.00004 -0.00081
Po9 0.00084 0.00227 -0.00074
Po10 -0.00007 0.00103 -0.00106
Po11 0.00003 -0.00051 0.00010
Po12 -0.00039 -0.00013 0.00070
Po13 -0.00041 -0.00087 -0.00126
Po14 0.00018 0.00148 0.00366
Po15 0.01336 -0.03423 -0.00196
Po16 -0.00053 -0.00007 0.00059
Po17 0.00063 -0.00094 0.00224
Po18 -0.00056 -0.00302 -0.00117
Po19 -0.00013 0.00059 -0.00088
Po20 0.00027 0.00181 -0.00216
Po21 0.00098 0.00029 0.00050
Po22 -0.00064 0.00172 -0.00203
Po23 -0.00004 -0.00006 0.00012
Po24 0.00035 -0.00063 0.00066

Po15 moved by 0.00337 -0.01462 -0.00011; energy -503358.563770
P1 -0.00103 -0.00030 -0.00085
P2 0.00134 -0.00035 -0.00022
P3 -0.00094 0.00059 -0.00001
P4 0.00039 -0.00009 -0.00238
P5 0.00153 -0.00831 0.00467
P6 0.00006 -0.00110 -0.00100
P7 -0.00064 -0.00058 -0.00073
P8 0.00059 0.00189 -0.00512
Tl1 -0.00095 -0.00005 0.00080
Tl2 0.00002 0.00032 0.00072
Tl3 -0.00037 0.00005 -0.00004
Tl4 0.00295 -0.00469 -0.00242
Tl5 -0.00012 -0.00040 -0.00064
Tl6 -0.00126 -0.00403 -0.00057
Tl7 0.00014 0.00003 0.00012
Tl8 -0.00260 -0.00417 -0.00104
Po1 0.00103 -0.00487 0.00065
Po2 0.00034 0.00176 -0.00049
Po3 0.01223 -0.00066 0.00025
Po4 -0.00035 -0.00085 -0.00024
Po5 0.00018 -0.00003 -0.00054
Po6 -0.00044 -0.00053 0.00057
Po7 -0.00023 -0.00087 0.00036
Po8 0.00007 -0.00031 0.00105
Po9 0.00041 -0.00303 0.00044
Po10 -0.00057 -0.00069 0.00177
Po11 0.00048 -0.00021 0.00033
Po12 -0.00029 0.00041 0.00024
Po13 0.00068 -0.00004 0.00040
Po14 0.00064 -0.00341 -0.00309
Po15 -0.01274 0.03336 0.00269
Po16 -0.00050 -0.00030 0.00069
Po17 -0.00094 0.00085 -0.00154
Po18 -0.00016 0.00202 0.00172
Po19 0.00049 0.00165 -0.00053
Po20 0.00003 -0.00071 0.00167
Po21 0.00000 -0.00055 0.00015
Po22 0.00087 -0.00174 0.00247
Po23 -0.00045 -0.00042 -0.00004
Po24 0.00011 0.00037 -0.00030

Po15 moved by -0.00257 -0.00130 0.01472; energy -503358.563712
P1 0.00191 -0.00040 -0.00268
P2 0.00103 -0.00043 -0.00038
P3 -0.00129 0.00219 -0.00018
P4 0.00487 0.00638 -0.00007
P5 -0.00220 -0.00626 0.01743
P6 0.00045 0.00390 0.00046
P7 0.00035 0.00050 -0.00111
P8 -0.00398 0.00681 -0.00310
Tl1 -0.00111 -0.00019 0.00083
Tl2 0.00004 0.00023 -0.00024
Tl3 -0.00039 -0.00001 0.00119
Tl4 -0.00148 0.00230 0.00095
Tl5 -0.00006 0.00006 -0.00031
Tl6 0.00020 -0.00170 -0.00147
Tl7 -0.00003 0.00027 0.00022
Tl8 -0.00114 -0.00071 -0.00136
Po1 -0.00534 0.00040 0.02996
Po2 0.00042 0.00171 -0.00026
Po3 -0.01144 -0.00134 0.00273
Po4 -0.00019 -0.00084 0.00020
Po5 -0.00024 0.00062 -0.00150
Po6 -0.00066 -0.00098 0.00030
Po7 0.00058 -0.00036 0.00027
Po8 0.00054 0.00024 0.00065
Po9 0.00059 -0.00052 -0.00012
Po10 -0.00172 -0.00215 0.00325
Po11 -0.00015 -0.00037 -0.00017
Po12 -0.00062 0.00024 0.00184
Po13 0.00518 -0.00040 0.00098
Po14 0.00017 0.00430 0.00248
Po15 0.01427 0.00135 -0.05158
Po16 -0.00075 -0.00076 0.00085
Po17 -0.00094 0.00271 -0.00375
Po18 -0.00141 -0.00781 -0.00140
Po19 -0.00047 -0.00034 -0.00050
Po20 0.00034 -0.00355 -0.00002
Po21 0.00053 -0.00016 0.00057
Po22 0.00341 -0.00446 0.00453
Po23 0.00024 -0.00006 -0.00037
Po24 0.00043 -0.00042 0.00084

Po15 moved by 0.00257 0.00130 -0.01472; energy -503358.563586
P1 -0.00232 0.00157 0.00103
P2 0.00061 -0.00029 -0.00019
P3 -0.00031 -0.00002 0.00051
P4 -0.00589 -0.00661 -0.00147
P5 0.00260 0.00917 -0.01902
P6 -0.00002 -0.00385 -0.00074
P7 -0.00101 0.00042 0.00026
P8 0.00510 -0.00667 0.00175
Tl1 -0.00066 0.00006 -0.00005
Tl2 -0.00010 0.00007 0.00010
Tl3 -0.00066 0.00038 -0.00038
Tl4 0.00112 -0.00224 -0.00122
Tl5 -0.00024 -0.00071 -0.00093
Tl6 0.00094 0.00159 0.00070
Tl7 0.00013 -0.00033 -0.00029
Tl8 0.00090 0.00029 0.00120
Po1 0.00448 0.00064 -0.02893
Po2 0.00054 0.00108 -0.00034
Po3 0.01174 0.00004 -0.00071
Po4 -0.00036 -0.00007 -0.00033
Po5 -0.00042 -0.00033 0.00266
Po6 0.00023 0.00002 0.00049
Po7 -0.00039 -0.00181 0.00037
Po8 0.00105 -0.00069 -0.00044
Po9 0.00065 -0.00032 -0.00020
Po10 0.00108 0.00244 -0.00248
Po11 0.00067 -0.00035 0.00061
Po12 -0.00006 0.00006 -0.00091
Po13 -0.00492 -0.00047 -0.00180
Po14 0.00063 -0.00614 -0.00186
Po15 -0.01350 -0.00258 0.05096
Po16 -0.00028 0.00041 0.00046
Po17 0.00060 -0.00280 0.00460
Po18 0.00069 0.00679 0.00199
Po19 0.00084 0.00259 -0.00090
Po20 -0.00003 0.00460 -0.00045
Po21 0.00047 -0.00010 0.00009
Po22 -0.00319 0.00445 -0.00408
Po23 -0.00074 -0.00043 0.00041
Po24 0.00000 0.00013 -0.00049

Po16 moved by 0.01500 0.00001 -0.00020; energy -503358.563424
P1 -0.00042 0.00057 -0.00076
P2 -0.00134 -0.00031 0.00251
P3 -0.00020 -0.00103 0.00406
P4 -0.00044 -0.00023 -0.00071
P5 0.00019 0.00080 -0.00001
P6 0.00505 -0.00011 -0.00086
P7 0.00118 0.00061 -0.00276
P8 0.00053 -0.00023 -0.00067
Tl1 -0.00075 -0.00078 -0.00035
Tl2 0.00170 -0.00154 -0.00010
Tl3 -0.00027 0.00097 0.00032
Tl4 -0.00035 0.00022 -0.00014
Tl5 0.00075 0.00474 -0.00015
Tl6 0.00064 -0.00005 -0.00057
Tl7 -0.00032 0.00461 0.00084
Tl8 -0.00006 -0.00028 -0.00005
Po1 -0.00036 0.00048 -0.00070
Po2 0.00040 0.00148 -0.00017
Po3 0.00025 -0.00062 0.00104
Po4 0.06386 0.00033 -0.00239
Po5 -0.00038 0.00036 0.00029
Po6 0.00022 -0.00067 0.00017
Po7 -0.00032 -0.00160 0.00177
Po8 0.00083 -0.00018 0.00035
Po9 0.00093 0.00042 -0.00247
Po10 -0.00036 0.00166 0.00055
Po11 0.00347 -0.00107 0.00113
Po12 -0.00114 -0.00032 0.00057
Po13 0.00014 -0.00052 -0.00054
Po14 0.00042 -0.00096 0.00085
Po15 0.00039 -0.00055 0.00004
Po16 -0.07957 -0.00853 0.00280
Po17 -0.00015 0.00006 0.00036
Po18 -0.00075 0.00094 0.00051
Po19 0.00086 0.00137 -0.00094
Po20 0.00024 0.00055 -0.00015
Po21 0.00018 -0.00027 0.00015
Po22 0.00068 0.00003 0.00053
Po23 0.00304 -0.00079 -0.00363
Po24 0.00121 0.00046 -0.00072

Po16 moved by -0.01500 -0.00001 0.00020; energy -503358.563463
P1 0.00005 0.00059 -0.00091
P2 0.00297 -0.00058 -0.00277
P3 -0.00140 0.00329 -0.00384
P4 -0.00048 0.00006 -0.00075
P5 0.00004 0.00170 -0.00033
P6 -0.00477 0.00007 0.00079
P7 -0.00176 0.00040 0.00194
P8 0.00049 0.00043 -0.00060
Tl1 -0.00106 0.00050 0.00103
Tl2 -0.00177 0.00217 0.00017
Tl3 -0.00076 -0.00052 0.00044
Tl4 -0.00006 -0.00006 -0.00007
Tl5 -0.00106 -0.00573 -0.00114
Tl6 0.00049 -0.00010 -0.00018
Tl7 0.00044 -0.00444 -0.00092
Tl8 -0.00016 -0.00009 -0.00012
Po1 -0.00026 0.00072 -0.00072
Po2 0.00058 0.00126 -0.00042
Po3 -0.00003 -0.00069 0.00105
Po4 -0.06437 -0.00173 0.00239
Po5 -0.00028 -0.00002 0.00089
Po6 -0.00066 -0.00039 0.00055
Po7 0.00050 -0.00056 -0.00119
Po8 0.00075 -0.00018 -0.00011
Po9 0.00034 -0.00127 0.00224
Po10 -0.00026 -0.00133 0.00020
Po11 -0.00298 0.00054 -0.00121
Po12 0.00040 0.00069 0.00051
Po13 0.00017 -0.00038 -0.00039
Po14 0.00039 -0.00102 -0.00024
Po15 0.00034 -0.00054 0.00051
Po16 0.07856 0.00836 -0.00150
Po17 -0.00020 -0.00003 0.00047
Po18 0.00002 -0.00209 0.00004
Po19 -0.00050 0.00090 -0.00039
Po20 0.00007 0.00059 -0.00032
Po21 0.00080 0.00000 0.00052
Po22 -0.00041 -0.00008 -0.00011
Po23 -0.00339 0.00027 0.00337
Po24 -0.00078 -0.00071 0.00107

Po16 moved by -0.00337 0.01462 0.00011; energy -503358.563886
P1 -0.00034 0.00078 -0.00078
P2 0.00096 -0.00011 -0.00101
P3 -0.00264 0.00048 0.00103
P4 -0.00041 0.00063 -0.00032
P5 0.00037 0.00163 0.00056
P6 0.00030 0.00700 -0.00508
P7 0.00052 -0.00101 0.00437
P8 0.00059 0.00061 -0.00047
Tl1 -0.00076 0.00011 -0.00042
Tl2 -0.00182 0.00335 0.00187
Tl3 -0.00062 -0.00012 -0.00006
Tl4 -0.00007 -0.00005 -0.00041
Tl5 0.00383 0.00720 -0.00007
Tl6 0.00058 -0.00004 -0.00049
Tl7 0.00375 0.01149 0.00271
Tl8 -0.00004 -0.00021 -0.00025
Po1 -0.00024 0.00028 -0.00083
Po2 0.00042 0.00128 -0.00030
Po3 0.00007 -0.00050 0.00069
Po4 -0.01314 0.00142 0.00117
Po5 0.00047 -0.00010 0.00256
Po6 -0.00034 -0.00067 0.00052
Po7 -0.00080 -0.00113 0.00116
Po8 0.00045 -0.00051 0.00054
Po9 0.00087 0.00012 -0.00168
Po10 0.00095 0.00479 -0.00091
Po11 -0.00178 -0.00052 -0.00227
Po12 0.00110 0.00000 -0.00068
Po13 0.00020 -0.00017 -0.00054
Po14 0.00039 -0.00083 0.00108
Po15 0.00030 -0.00044 -0.00025
Po16 0.00924 -0.04133 0.00605
Po17 -0.00067 -0.00121 0.00044
Po18 0.00005 -0.00100 -0.00013
Po19 0.00129 0.00138 0.00147
Po20 0.00006 0.00052 -0.00043
Po21 -0.00098 0.00117 -0.00330
Po22 -0.00075 0.00097 0.00058
Po23 -0.00061 0.00429 -0.00587
Po24 -0.00078 0.00043 -0.00027

Po16 moved by 0.00337 -0.01462 -0.00011; energy -503358.563573
P1 -0.00004 0.00036 -0.00089
P2 0.00067 -0.00068 0.00048
P3 0.00100 0.00168 -0.00083
P4 -0.00051 -0.00083 -0.00110
P5 -0.00014 0.00087 -0.00094
P6 0.00017 -0.00705 0.00491
P7 -0.00114 0.00196 -0.00530
P8 0.00043 -0.00041 -0.00080
Tl1 -0.00099 -0.00032 0.00117
Tl2 0.00161 -0.00283 -0.00187
Tl3 -0.00042 0.00057 0.00083
Tl4 -0.00034 0.00023 0.00020
Tl5 -0.00434 -0.00847 -0.00122
Tl6 0.00054 -0.00012 -0.00027
Tl7 -0.00337 -0.01089 -0.00279
Tl8 -0.00018 -0.00015 0.00008
Po1 -0.00038 0.00093 -0.00060
Po2 0.00054 0.00147 -0.00030
Po3 0.00013 -0.00080 0.00138
Po4 0.01259 -0.00218 -0.00118
Po5 -0.00113 0.00034 -0.00135
Po6 -0.00010 -0.00033 0.00025
Po7 0.00100 -0.00104 -0.00055
Po8 0.00111 0.00014 -0.00028
Po9 0.00039 -0.00097 0.00143
Po10 -0.00162 -0.00451 0.00165
Po11 0.00226 -0.00018 0.00252
Po12 -0.00185 0.00036 0.00175
Po13 0.00010 -0.00072 -0.00038
Po14 0.00042 -0.00115 -0.00049
Po15 0.00045 -0.00065 0.00081
Po16 -0.01002 0.04078 -0.00489
Po17 0.00033 0.00121 0.00037
Po18 -0.00079 -0.00010 0.00074
Po19 -0.00098 0.00090 -0.00281
Po20 0.00024 0.00062 -0.00006
Po21 0.00198 -0.00143 0.00396
Po22 0.00098 -0.00104 -0.00016
Po23 0.00011 -0.00492 0.00591
Po24 0.00122 -0.00064 0.00059

Po16 moved by -0.00257 -0.00130 0.01472; energy -503358.563533
P1 -0.00005 0.00105 -0.00073
P2 0.00412 0.00027 -0.00111
P3 0.00561 0.00814 0.00187
P4 -0.00091 0.00052 -0.00105
P5 0.00031 0.00434 0.00037
P6 -0.00182 -0.00907 0.01426
P7 -0.00731 0.00627 -0.00092
P8 0.00117 0.00030 -0.00129
Tl1 -0.00227 0.00089 0.00083
Tl2 -0.00178 0.00279 0.00102
Tl3 -0.00058 -0.00237 -0.00051
Tl4 0.00004 0.00027 0.00013
Tl5 -0.00089 -0.00328 -0.00230
Tl6 0.00060 -0.00016 0.00041
Tl7 0.00059 -0.00146 -0.00280
Tl8 -0.00019 0.00006 0.00025
Po1 -0.00004 0.00077 -0.00141
Po2 0.00050 0.00081 -0.00073
Po3 0.00002 -0.00082 0.00153
Po4 -0.01396 -0.00387 0.00261
Po5 -0.00023 0.00088 0.00118
Po6 -0.00084 -0.00217 -0.00015
Po7 0.00124 -0.00019 -0.00107
Po8 0.00070 -0.00060 -0.00021
Po9 -0.00002 -0.00187 0.00316
Po10 -0.00067 0.00006 -0.00002
Po11 0.00518 0.00104 0.00167
Po12 -0.00066 0.00066 0.00173
Po13 0.00000 -0.00010 -0.00056
Po14 0.00044 -0.00113 0.00007
Po15 0.00032 -0.00062 0.00054
Po16 0.01518 0.01105 -0.04586
Po17 -0.00032 0.00006 0.00060
Po18 -0.00142 -0.00736 -0.00132
Po19 -0.00157 0.00204 -0.00298
Po20 0.00010 0.00055 -0.00045
Po21 0.00343 -0.00192 0.00475
Po22 0.00061 -0.00030 0.00001
Po23 -0.00497 -0.00524 0.02776
Po24 0.00031 -0.00026 0.00068

Po16 moved by 0.00257 0.00130 -0.01472; energy -503358.563815
P1 -0.00033 0.00007 -0.00095
P2 -0.00240 -0.00099 0.00052
P3 -0.00710 -0.00589 -0.00149
P4 -0.00003 -0.00071 -0.00039
P5 -0.00008 -0.00179 -0.00069
P6 0.00207 0.00870 -0.01338
P7 0.00657 -0.00531 0.00015
P8 -0.00013 -0.00008 0.00003
Tl1 0.00051 -0.00104 -0.00009
Tl2 0.00166 -0.00239 -0.00110
Tl3 -0.00045 0.00274 0.00127
Tl4 -0.00045 -0.00011 -0.00035
Tl5 0.00060 0.00259 0.00103
Tl6 0.00052 0.00001 -0.00116
Tl7 -0.00047 0.00141 0.00272
Tl8 -0.00003 -0.00043 -0.00043
Po1 -0.00058 0.00042 0.00001
Po2 0.00046 0.00194 0.00013
Po3 0.00019 -0.00047 0.00055
Po4 0.01331 0.00295 -0.00276
Po5 -0.00041 -0.00062 -0.00001
Po6 0.00039 0.00116 0.00093
Po7 -0.00103 -0.00197 0.00167
Po8 0.00086 0.00018 0.00048
Po9 0.00127 0.00102 -0.00343
Po10 0.00005 0.00021 0.00078
Po11 -0.00473 -0.00177 -0.00117
Po12 -0.00004 -0.00033 -0.00077
Po13 0.00030 -0.00078 -0.00037
Po14 0.00038 -0.00083 0.00051
Po15 0.00044 -0.00048 0.00000
Po16 -0.01636 -0.01190 0.04861
Po17 -0.00003 -0.00014 0.00019
Po18 0.00068 0.00618 0.00189
Po19 0.00192 0.00023 0.00145
Po20 0.00020 0.00059 -0.00005
Po21 -0.00241 0.00166 -0.00400
Po22 -0.00040 0.00028 0.00045
Po23 0.00488 0.00559 -0.03044
Po24 0.00015 0.00005 -0.00038

Po17 moved by 0.01500 0.00001 -0.00020; energy -503358.563687
P1 -0.00019 0.00102 -0.00118
P2 0.00075 -0.00047 -0.00012
P3 -0.00056 0.00104 0.00040
P4 -0.00106 -0.00058 -0.00032
P5 0.00037 0.00066 -0.00027
P6 -0.00013 0.00029 -0.00017
P7 0.00012 0.00038 -0.00019
P8 -0.00141 -0.00007 0.00028
Tl1 0.00170 0.00469 0.00072
Tl2 0.00002 0.00011 -0.00027
Tl3 -0.00025 -0.00010 0.00062
Tl4 -0.00027 0.00001 -0.00010
Tl5 0.00105 -0.00222 -0.00289
Tl6 0.00058 -0.00013 -0.00035
Tl7 -0.00003 -0.00022 -0.00036
Tl8 -0.00016 -0.00023 -0.00001
Po1 -0.00194 0.00026 -0.00093
Po2 0.00082 0.00094 -0.00085
Po3 0.00014 -0.00119 0.00142
Po4 -0.00010 -0.00081 0.00006
Po5 0.03962 0.00081 0.00071
Po6 -0.00057 -0.00050 0.00051
Po7 0.00013 -0.00111 0.00039
Po8 0.00067 -0.00003 -0.00009
Po9 0.00058 -0.00050 -0.00032
Po10 0.00019 0.00008 -0.00019
Po11 0.00002 0.00041 0.00056
Po12 -0.00007 -0.00049 0.00040
Po13 0.00136 -0.00025 0.00069
Po14 0.00037 -0.00074 -0.00040
Po15 0.00065 0.00027 -0.00032
Po16 -0.00048 -0.00072 0.00046
Po17 -0.04855 -0.00217 0.00108
Po18 -0.00064 0.00022 -0.00035
Po19 0.00010 0.00094 -0.00035
Po20 0.00010 0.00024 -0.00048
Po21 0.00040 -0.00030 0.00018
Po22 0.00662 0.00031 0.00181
Po23 -0.00022 0.00016 0.00014
Po24 0.00024 0.00000 0.00007

Po17 moved by -0.01500 -0.00001 0.00020; energy -503358.563668
P1 -0.00021 0.00019 -0.00053
P2 0.00089 -0.00025 -0.00044
P3 -0.00104 0.00113 -0.00007
P4 0.00013 0.00040 -0.00123
P5 -0.00015 0.00193 -0.00009
P6 0.00054 -0.00023 -0.00009
P7 -0.00076 0.00053 -0.00068
P8 0.00245 0.00028 -0.00165
Tl1 -0.00344 -0.00457 -0.00001
Tl2 -0.00007 0.00017 0.00014
Tl3 -0.00081 0.00034 0.00013
Tl4 -0.00015 0.00012 -0.00011
Tl5 -0.00137 0.00174 0.00182
Tl6 0.00054 -0.00001 -0.00040
Tl7 0.00014 0.00010 0.00031
Tl8 -0.00005 -0.00015 -0.00017
Po1 0.00135 0.00097 -0.00055
Po2 0.00015 0.00185 0.00026
Po3 0.00008 -0.00015 0.00065
Po4 -0.00046 -0.00010 -0.00019
Po5 -0.04028 -0.00062 -0.00005
Po6 0.00013 -0.00045 0.00027
Po7 0.00005 -0.00106 0.00022
Po8 0.00090 -0.00039 0.00035
Po9 0.00067 -0.00032 0.00000
Po10 -0.00085 0.00006 0.00178
Po11 0.00050 -0.00113 -0.00014
Po12 -0.00062 0.00074 0.00059
Po13 -0.00101 -0.00063 -0.00169
Po14 0.00044 -0.00121 0.00096
Po15 0.00009 -0.00142 0.00089
Po16 -0.00053 0.00030 0.00084
Po17 0.04811 0.00229 -0.00058
Po18 -0.00009 -0.00125 0.00093
Po19 0.00027 0.00132 -0.00107
Po20 0.00021 0.00087 -0.00001
Po21 0.00059 0.00007 0.00049
Po22 -0.00629 -0.00053 -0.00105
Po23 -0.00027 -0.00061 -0.00011
Po24 0.00020 -0.00029 0.00025

Po17 moved by -0.00337 0.01462 0.00011; energy -503358.563633
P1 0.00066 0.00203 -0.00225
P2 0.00079 0.00001 0.00016
P3 -0.00054 0.00116 0.00047
P4 0.00008 -0.00022 -0.00032
P5 -0.00138 0.00308 -0.00138
P6 -0.00007 0.00024 0.00007
P7 -0.00011 -0.00063 0.00025
P8 0.00045 0.00016 -0.00678
Tl1 0.00202 0.00502 0.00088
Tl2 -0.00022 0.00065 -0.00077
Tl3 -0.00104 -0.00020 0.00059
Tl4 -0.00021 -0.00080 0.00026
Tl5 -0.00257 0.00343 0.00161
Tl6 0.00049 -0.00010 0.00000
Tl7 0.00004 -0.00078 -0.00011
Tl8 -0.00007 -0.00025 -0.00037
Po1 -0.00052 0.00100 -0.00159
Po2 0.00133 0.00162 -0.00057
Po3 -0.00075 -0.00137 0.00254
Po4 -0.00086 -0.00016 -0.00155
Po5 -0.00914 0.00380 -0.00352
Po6 -0.00014 -0.00010 0.00062
Po7 -0.00001 -0.00136 0.00043
Po8 0.00084 -0.00021 0.00010
Po9 0.00065 -0.00021 -0.00018
Po10 -0.00125 0.00146 0.00383
Po11 -0.00014 -0.00081 0.00004
Po12 -0.00029 0.00171 0.00141
Po13 0.00100 -0.00023 -0.00151
Po14 0.00071 -0.00008 -0.00132
Po15 0.00057 -0.00160 0.00309
Po16 -0.00048 -0.00129 0.00070
Po17 0.00851 -0.01747 0.01180
Po18 0.00001 -0.00078 0.00098
Po19 0.00014 0.00086 -0.00068
Po20 -0.00009 0.00064 -0.00017
Po21 0.00044 0.00021 -0.00004
Po22 0.00120 0.00306 -0.00657
Po23 -0.00036 -0.00088 -0.00094
Po24 0.00027 -0.00057 0.00073

Po17 moved by 0.00337 -0.01462 -0.00011; energy -503358.564187
P1 -0.00106 -0.00091 0.00052
P2 0.00085 -0.00073 -0.00071
P3 -0.00107 0.00099 -0.00017
P4 -0.00102 0.00000 -0.00111
P5 0.00160 -0.00056 0.00105
P6 0.00051 -0.00018 -0.00032
P7 -0.00054 0.00156 -0.00115
P8 0.00058 0.00004 0.00553
Tl1 -0.00365 -0.00490 -0.00018
Tl2 0.00017 -0.00037 0.00065
Tl3 -0.00001 0.00055 0.00017
Tl4 -0.00021 0.00096 -0.00047
Tl5 0.00219 -0.00397 -0.00270
Tl6 0.00063 -0.00005 -0.00076
Tl7 0.00006 0.00069 0.00006
Tl8 -0.00015 -0.00011 0.00019
Po1 -0.00008 0.00020 0.00016
Po2 -0.00037 0.00115 0.00000
Po3 0.00094 0.00008 -0.00042
Po4 0.00030 -0.00079 0.00143
Po5 0.00867 -0.00348 0.00462
Po6 -0.00029 -0.00085 0.00017
Po7 0.00020 -0.00081 0.00016
Po8 0.00074 -0.00019 0.00015
Po9 0.00060 -0.00063 -0.00012
Po10 0.00061 -0.00115 -0.00301
Po11 0.00066 0.00011 0.00041
Po12 -0.00041 -0.00143 -0.00051
Po13 -0.00067 -0.00065 0.00058
Po14 0.00011 -0.00188 0.00189
Po15 0.00018 0.00048 -0.00256
Po16 -0.00055 0.00089 0.00062
Po17 -0.00917 0.01715 -0.01147
Po18 -0.00073 -0.00029 -0.00041
Po19 0.00022 0.00140 -0.00076
Po20 0.00042 0.00048 -0.00031
Po21 0.00055 -0.00044 0.00072
Po22 -0.00091 -0.00308 0.00746
Po23 -0.00013 0.00040 0.00096
Po24 0.00018 0.00032 -0.00038

Po17 moved by -0.00257 -0.00130 0.01472; energy -503358.563816
P1 -0.00268 -0.00288 0.00114
P2 0.00083 -0.00032 -0.00058
P3 -0.00114 0.00051 -0.00078
P4 -0.00072 0.00066 -0.00249
P5 0.00254 -0.00165 0.00253
P6 0.00072 0.00011 0.00020
P7 -0.00045 0.00118 -0.00028
P8 0.00210 -0.00361 0.01274
Tl1 -0.00028 -0.00034 0.00009
Tl2 -0.00004 0.00028 0.00107
Tl3 -0.00027 0.00049 -0.00004
Tl4 -0.00017 0.00201 -0.00127
Tl5 -0.00375 0.00323 0.00321
Tl6 0.00061 -0.00012 -0.00082
Tl7 -0.00020 0.00072 0.00031
Tl8 -0.00009 -0.00004 -0.00027
Po1 -0.00001 0.00053 0.00371
Po2 0.00034 0.00118 0.00023
Po3 0.00072 0.00080 -0.00169
Po4 -0.00083 -0.00004 0.00030
Po5 -0.00867 -0.00035 0.00503
Po6 -0.00006 -0.00096 0.00004
Po7 0.00003 -0.00102 0.00032
Po8 0.00077 -0.00001 0.00038
Po9 0.00086 -0.00050 0.00012
Po10 0.00054 -0.00197 -0.00200
Po11 0.00052 -0.00025 0.00001
Po12 -0.00011 -0.00012 -0.00001
Po13 0.00038 -0.00081 0.00285
Po14 0.00000 -0.00289 0.00231
Po15 0.00026 0.00127 -0.00381
Po16 -0.00059 0.00000 0.00088
Po17 0.00847 0.01449 -0.05119
Po18 0.00037 -0.00155 0.00097
Po19 0.00022 0.00169 -0.00072
Po20 0.00016 0.00119 0.00005
Po21 0.00058 -0.00070 0.00037
Po22 -0.00100 -0.01060 0.02673
Po23 -0.00012 -0.00035 0.00006
Po24 0.00011 0.00074 0.00028

Po17 moved by 0.00257 0.00130 -0.01472; energy -503358.563501
P1 0.00219 0.00396 -0.00286
P2 0.00081 -0.00042 0.00002
P3 -0.00046 0.00162 0.00113
P4 -0.00019 -0.00093 0.00109
P5 -0.00224 0.00411 -0.00303
P6 -0.00030 -0.00005 -0.00049
P7 -0.00019 -0.00028 -0.00055
P8 -0.00101 0.00384 -0.01369
Tl1 -0.00146 0.00025 0.00067
Tl2 -0.00001 0.00000 -0.00122
Tl3 -0.00078 -0.00014 0.00082
Tl4 -0.00025 -0.00186 0.00107
Tl5 0.00329 -0.00365 -0.00427
Tl6 0.00051 -0.00003 0.00007
Tl7 0.00030 -0.00083 -0.00037
Tl8 -0.00012 -0.00033 0.00009
Po1 -0.00059 0.00065 -0.00522
Po2 0.00061 0.00160 -0.00083
Po3 -0.00051 -0.00208 0.00380
Po4 0.00029 -0.00087 -0.00044
Po5 0.00792 0.00074 -0.00377
Po6 -0.00035 0.00007 0.00074
Po7 0.00015 -0.00116 0.00029
Po8 0.00081 -0.00039 -0.00014
Po9 0.00039 -0.00032 -0.00042
Po10 -0.00116 0.00226 0.00285
Po11 -0.00001 -0.00044 0.00043
Po12 -0.00056 0.00034 0.00098
Po13 -0.00006 -0.00008 -0.00380
Po14 0.00084 0.00101 -0.00182
Po15 0.00045 -0.00243 0.00446
Po16 -0.00047 -0.00043 0.00041
Po17 -0.00875 -0.01366 0.04953
Po18 -0.00109 0.00058 -0.00040
Po19 0.00016 0.00056 -0.00068
Po20 0.00014 -0.00007 -0.00055
Po21 0.00041 0.00045 0.00029
Po22 0.00130 0.00957 -0.02423
Po23 -0.00039 -0.00012 -0.00001
Po24 0.00032 -0.00102 0.00003

Po18 moved by 0.01500 0.00001 -0.00020; energy -503358.563604
P1 -0.00517 -0.00104 -0.00153
P2 -0.00352 -0.00069 -0.00102
P3 -0.00005 0.00467 -0.00110
P4 0.00074 0.00462 -0.00204
P5 0.00848 0.00155 0.00007
P6 0.00784 0.00091 -0.00100
P7 0.00058 -0.00477 0.00204
P8 0.00254 -0.00527 0.00087
Tl1 -0.00089 0.00009 0.00027
Tl2 0.00023 0.00114 -0.00017
Tl3 -0.00055 0.00013 0.00033
Tl4 -0.00023 0.00085 -0.00032
Tl5 -0.00006 -0.00084 0.00024
Tl6 0.00053 -0.00010 0.00095
Tl7 0.00003 0.00000 -0.00018
Tl8 -0.00015 -0.00013 -0.00020
Po1 -0.00047 0.00075 -0.00001
Po2 0.00061 0.00142 0.00032
Po3 0.00040 -0.00042 0.00104
Po4 -0.00015 -0.00052 -0.00033
Po5 -0.00029 0.00070 0.00059
Po6 0.04380 -0.00122 -0.00080
Po7 -0.00020 -0.00110 -0.00034
Po8 0.00082 -0.00024 0.00008
Po9 0.00068 -0.00071 0.00039
Po10 0.00015 0.00018 0.00128
Po11 0.00056 -0.00044 0.00002
Po12 -0.00017 0.00044 0.00022
Po13 0.00029 -0.00060 -0.00080
Po14 0.00044 -0.00099 0.00040
Po15 -0.00021 -0.00086 -0.00087
Po16 -0.00092 0.00018 -0.00045
Po17 -0.00043 0.00027 0.00112
Po18 -0.05716 0.00386 -0.00009
Po19 0.00059 0.00102 -0.00041
Po20 0.00017 0.00063 -0.00018
Po21 0.00021 -0.00006 -0.00029
Po22 0.00032 -0.00101 -0.00027
Po23 -0.00068 -0.00054 0.00097
Po24 0.00126 -0.00182 0.00116

Po18 moved by -0.01500 -0.00001 0.00020; energy -503358.563641
P1 0.00479 0.00192 -0.00005
P2 0.00516 0.00017 0.00038
P3 -0.00160 -0.00242 0.00141
P4 -0.00163 -0.00484 0.00060
P5 -0.00836 0.00080 -0.00039
P6 -0.00727 -0.00072 0.00063
P7 -0.00114 0.00563 -0.00286
P8 -0.00156 0.00550 -0.00219
Tl1 -0.00088 -0.00023 0.00050
Tl2 -0.00029 -0.00083 0.00001
Tl3 -0.00049 0.00025 0.00047
Tl4 -0.00020 -0.00069 0.00011
Tl5 -0.00024 0.00020 -0.00153
Tl6 0.00057 -0.00006 -0.00166
Tl7 0.00007 -0.00006 0.00012
Tl8 -0.00006 -0.00023 0.00002
Po1 -0.00016 0.00045 -0.00141
Po2 0.00035 0.00134 -0.00094
Po3 -0.00019 -0.00088 0.00104
Po4 -0.00040 -0.00040 0.00016
Po5 -0.00034 -0.00042 0.00063
Po6 -0.04425 0.00017 0.00171
Po7 0.00039 -0.00106 0.00093
Po8 0.00075 -0.00015 0.00017
Po9 0.00058 -0.00011 -0.00067
Po10 -0.00080 0.00012 -0.00059
Po11 -0.00004 -0.00029 0.00042
Po12 -0.00052 -0.00016 0.00073
Po13 0.00001 -0.00029 -0.00013
Po14 0.00037 -0.00098 0.00014
Po15 0.00097 -0.00024 0.00148
Po16 -0.00012 -0.00053 0.00173
Po17 0.00009 -0.00034 -0.00031
Po18 0.05647 -0.00478 0.00064
Po19 -0.00025 0.00124 -0.00098
Po20 0.00013 0.00049 -0.00032
Po21 0.00078 -0.00019 0.00099
Po22 -0.00011 0.00100 0.00069
Po23 0.00020 0.00006 -0.00092
Po24 -0.00081 0.00154 -0.00078

Po18 moved by -0.00337 0.01462 0.00011; energy -503358.563650
P1 -0.00133 0.00051 -0.00339
P2 -0.00067 -0.00054 -0.00158
P3 0.00534 -0.00207 0.00660
P4 0.00608 -0.00232 0.00695
P5 -0.00283 0.02069 -0.00652
P6 -0.00088 0.01821 -0.00726
P7 -0.00492 0.00456 0.00567
P8 -0.00300 0.00341 0.00254
Tl1 -0.00096 -0.00013 0.00028
Tl2 0.00042 0.00156 0.00086
Tl3 -0.00053 0.00040 0.00022
Tl4 -0.00020 0.00083 -0.00003
Tl5 -0.00003 -0.00005 -0.00102
Tl6 0.00041 -0.00074 -0.00095
Tl7 0.00017 0.00024 0.00013
Tl8 -0.00003 0.00026 -0.00028
Po1 -0.00074 0.00064 0.00418
Po2 0.00037 0.00107 -0.00116
Po3 -0.00002 -0.00080 0.00040
Po4 -0.00054 -0.00134 0.00050
Po5 -0.00076 -0.00033 0.00024
Po6 -0.01106 0.00456 -0.00009
Po7 -0.00103 -0.00089 -0.00015
Po8 0.00076 -0.00018 0.00033
Po9 0.00088 -0.00092 0.00043
Po10 -0.00029 0.00063 0.00061
Po11 0.00092 0.00044 -0.00004
Po12 -0.00065 -0.00008 -0.00121
Po13 -0.00014 -0.00025 -0.00006
Po14 0.00041 -0.00106 0.00024
Po15 0.00163 -0.00273 -0.00674
Po16 0.00097 -0.00032 -0.00561
Po17 0.00059 -0.00017 -0.00070
Po18 0.01664 -0.04974 0.00493
Po19 0.00181 0.00113 -0.00081
Po20 0.00007 0.00108 -0.00020
Po21 -0.00072 0.00077 -0.00073
Po22 -0.00057 0.00102 0.00244
Po23 -0.00172 -0.00134 0.00466
Po24 -0.00389 0.00398 -0.00370

Po18 moved by 0.00337 -0.01462 -0.00011; energy -503358.563664
P1 0.00096 0.00060 0.00172
P2 0.00228 -0.00014 0.00101
P3 -0.00684 0.00433 -0.00622
P4 -0.00708 0.00199 -0.00844
P5 0.00294 -0.01969 0.00668
P6 0.00144 -0.01684 0.00670
P7 0.00415 -0.00342 -0.00654
P8 0.00415 -0.00341 -0.00380
Tl1 -0.00082 -0.00001 0.00049
Tl2 -0.00047 -0.00125 -0.00098
Tl3 -0.00051 -0.00001 0.00056
Tl4 -0.00021 -0.00068 -0.00020
Tl5 -0.00028 -0.00061 -0.00027
Tl6 0.00072 0.00057 0.00021
Tl7 -0.00006 -0.00030 -0.00019
Tl8 -0.00019 -0.00062 0.00009
Po1 0.00011 0.00057 -0.00554
Po2 0.00059 0.00169 0.00053
Po3 0.00022 -0.00047 0.00166
Po4 -0.00001 0.00038 -0.00064
Po5 0.00012 0.00064 0.00094
Po6 0.01067 -0.00559 0.00086
Po7 0.00121 -0.00127 0.00076
Po8 0.00081 -0.00021 -0.00008
Po9 0.00037 0.00010 -0.00074
Po10 -0.00034 -0.00031 0.00016
Po11 -0.00041 -0.00115 0.00049
Po12 -0.00002 0.00038 0.00218
Po13 0.00044 -0.00065 -0.00086
Po14 0.00040 -0.00091 0.00034
Po15 -0.00087 0.00156 0.00725
Po16 -0.00199 0.00001 0.00689
Po17 -0.00093 0.00011 0.00150
Po18 -0.01745 0.04886 -0.00445
Po19 -0.00145 0.00113 -0.00061
Po20 0.00023 0.00006 -0.00030
Po21 0.00172 -0.00101 0.00145
Po22 0.00081 -0.00106 -0.00204
Po23 0.00123 0.00084 -0.00465
Po24 0.00433 -0.00418 0.00403

Po18 moved by -0.00257 -0.00130 0.01472; energy -503358.563745
P1 0.00148 0.00035 0.00226
P2 0.00200 -0.00004 0.00043
P3 -0.00221 0.00564 -0.00042
P4 -0.00203 0.00414 -0.00275
P5 -0.00109 -0.01068 0.01208
P6 -0.00081 -0.00967 0.00919
P7 -0.00048 0.00479 -0.00116
P8 -0.00004 0.00520 -0.00176
Tl1 -0.00092 -0.00010 0.00004
Tl2 -0.00051 -0.00099 -0.00018
Tl3 -0.00049 -0.00014 0.00031
Tl4 -0.00039 -0.00059 0.00025
Tl5 0.00141 -0.00286 0.00624
Tl6 0.00237 0.00034 0.00337
Tl7 0.00004 0.00010 -0.00013
Tl8 -0.00024 -0.00015 -0.00023
Po1 -0.00021 0.00093 -0.00043
Po2 0.00122 0.00185 0.00204
Po3 0.00022 -0.00115 0.00012
Po4 -0.00005 -0.00006 -0.00013
Po5 0.00073 0.00156 0.00199
Po6 -0.00996 -0.00165 -0.00185
Po7 0.00036 -0.00207 0.00009
Po8 0.00071 -0.00013 0.00028
Po9 -0.00010 -0.00030 -0.00095
Po10 -0.00053 0.00014 0.00089
Po11 -0.00015 -0.00002 0.00074
Po12 -0.00051 -0.00070 0.00026
Po13 0.00004 -0.00028 -0.00043
Po14 0.00009 -0.00081 0.00065
Po15 0.00067 -0.00171 -0.00063
Po16 -0.00036 -0.00059 -0.00023
Po17 -0.00081 0.00048 0.00100
Po18 0.00819 0.00786 -0.03413
Po19 -0.00011 0.00090 -0.00074
Po20 0.00017 0.00082 -0.00034
Po21 0.00053 0.00029 0.00097
Po22 -0.00053 0.00294 0.00113
Po23 0.00022 0.00010 0.00042
Po24 0.00203 -0.00371 0.00172

Po18 moved by 0.00257 0.00130 -0.01472; energy -503358.563796
P1 -0.00185 0.00077 -0.00390
P2 -0.00035 -0.00075 -0.00100
P3 0.00057 -0.00351 0.00071
P4 0.00114 -0.00429 0.00133
P5 0.00133 0.01299 -0.01238
P6 0.00124 0.00982 -0.00938
P7 -0.00009 -0.00391 0.00028
P8 0.00105 -0.00492 0.00054
Tl1 -0.00084 -0.00003 0.00073
Tl2 0.00045 0.00129 0.00002
Tl3 -0.00055 0.00054 0.00048
Tl4 -0.00003 0.00076 -0.00046
Tl5 -0.00182 0.00231 -0.00795
Tl6 -0.00115 -0.00052 -0.00386
Tl7 0.00007 -0.00016 0.00006
Tl8 0.00002 -0.00022 0.00005
Po1 -0.00043 0.00028 -0.00095
Po2 -0.00022 0.00092 -0.00260
Po3 0.00000 -0.00015 0.00193
Po4 -0.00050 -0.00085 0.00000
Po5 -0.00139 -0.00130 -0.00084
Po6 0.00943 0.00068 0.00187
Po7 -0.00018 -0.00012 0.00050
Po8 0.00086 -0.00025 -0.00002
Po9 0.00136 -0.00052 0.00068
Po10 -0.00011 0.00017 -0.00017
Po11 0.00068 -0.00069 -0.00031
Po12 -0.00018 0.00097 0.00070
Po13 0.00027 -0.00062 -0.00049
Po14 0.00070 -0.00117 -0.00010
Po15 0.00006 0.00054 0.00119
Po16 -0.00066 0.00027 0.00144
Po17 0.00048 -0.00053 -0.00017
Po18 -0.00890 -0.00880 0.03548
Po19 0.00046 0.00135 -0.00066
Po20 0.00013 0.00032 -0.00016
Po21 0.00046 -0.00054 -0.00028
Po22 0.00078 -0.00298 -0.00070
Po23 -0.00071 -0.00059 -0.00033
Po24 -0.00160 0.00346 -0.00135

Po19 moved by 0.01500 0.00001 -0.00020; energy -503358.563554
P1 -0.00026 0.00041 -0.00105
P2 0.00052 0.00003 -0.00008
P3 -0.00096 -0.00011 0.00117
P4 -0.00039 -0.00053 -0.00046
P5 -0.00023 0.00076 -0.00008
P6 0.00063 -0.00127 -0.00021
P7 -0.00133 0.00027 0.00270
P8 0.00079 0.00029 -0.00059
Tl1 -0.00128 0.00007 0.00014
Tl2 0.00005 0.00023 0.00027
Tl3 -0.00078 -0.00019 0.00043
Tl4 -0.00021 -0.00012 -0.00004
Tl5 -0.00015 -0.00030 -0.00050
Tl6 0.00052 -0.00014 -0.00078
Tl7 -0.00013 -0.00020 -0.00019
Tl8 0.00013 -0.00020 -0.00013
Po1 -0.00021 0.00066 -0.00061
Po2 -0.00005 0.00106 -0.00057
Po3 -0.00007 -0.00028 0.00123
Po4 -0.00072 -0.00146 0.00082
Po5 -0.00026 0.00001 0.00058
Po6 -0.00029 -0.00066 0.00036
Po7 0.05862 -0.00278 0.00107
Po8 0.00436 -0.00172 0.00001
Po9 0.00174 0.00000 -0.00391
Po10 -0.00035 0.00037 0.00032
Po11 0.00219 0.00017 0.00051
Po12 -0.00042 0.00046 0.00022
Po13 0.00002 0.00126 -0.00012
Po14 0.00319 -0.00206 0.00077
Po15 0.00059 -0.00081 -0.00041
Po16 0.00015 0.00114 -0.00086
Po17 -0.00027 -0.00009 0.00041
Po18 0.00005 0.00123 0.00023
Po19 -0.06827 0.00376 -0.00132
Po20 -0.00007 0.00151 -0.00030
Po21 0.00535 0.00028 0.00063
Po22 0.00014 -0.00008 0.00027
Po23 -0.00251 -0.00134 -0.00007
Po24 0.00011 0.00039 0.00011

Po19 moved by -0.01500 -0.00001 0.00020; energy -503358.563503
P1 -0.00013 0.00072 -0.00064
P2 0.00110 -0.00085 -0.00049
P3 -0.00062 0.00226 -0.00072
P4 -0.00053 0.00031 -0.00099
P5 0.00045 0.00176 -0.00026
P6 -0.00019 0.00127 0.00001
P7 0.00073 0.00068 -0.00336
P8 0.00024 -0.00008 -0.00066
Tl1 -0.00049 -0.00022 0.00065
Tl2 -0.00010 0.00010 -0.00041
Tl3 -0.00026 0.00059 0.00036
Tl4 -0.00021 0.00026 -0.00018
Tl5 -0.00015 -0.00036 -0.00075
Tl6 0.00059 0.00000 -0.00003
Tl7 0.00024 0.00014 0.00014
Tl8 -0.00036 -0.00020 -0.00007
Po1 -0.00041 0.00069 -0.00077
Po2 0.00106 0.00138 0.00006
Po3 0.00029 -0.00099 0.00079
Po4 0.00014 0.00055 -0.00091
Po5 -0.00039 0.00027 0.00060
Po6 -0.00014 -0.00029 0.00041
Po7 -0.05846 0.00060 -0.00023
Po8 -0.00263 0.00151 0.00024
Po9 -0.00049 -0.00074 0.00308
Po10 -0.00028 -0.00007 0.00045
Po11 -0.00171 -0.00089 -0.00011
Po12 -0.00027 -0.00013 0.00074
Po13 0.00028 -0.00230 -0.00079
Po14 -0.00248 -0.00007 -0.00022
Po15 0.00016 -0.00029 0.00090
Po16 -0.00117 -0.00147 0.00217
Po17 -0.00008 0.00003 0.00039
Po18 -0.00078 -0.00231 0.00035
Po19 0.06873 -0.00138 -0.00009
Po20 0.00031 -0.00022 -0.00015
Po21 -0.00444 -0.00047 -0.00010
Po22 0.00008 0.00002 0.00018
Po23 0.00201 0.00083 0.00011
Po24 0.00032 -0.00062 0.00025

Po19 moved by -0.00337 0.01462 0.00011; energy -503358.563887
P1 -0.00026 0.00032 -0.00116
P2 0.00105 -0.00019 -0.00150
P3 -0.00062 0.00156 -0.00063
P4 -0.00070 0.00003 -0.00093
P5 0.00001 0.00143 0.00046
P6 0.00025 0.00012 -0.00011
P7 -0.00077 -0.00120 -0.00223
P8 0.00082 0.00033 -0.00045
Tl1 -0.00143 -0.00005 -0.00173
Tl2 -0.00013 0.00018 -0.00010
Tl3 -0.00193 0.00073 0.00186
Tl4 -0.00019 0.00010 -0.00019
Tl5 -0.00018 -0.00025 -0.00053
Tl6 -0.00030 -0.00014 0.00080
Tl7 0.00008 -0.00018 0.00013
Tl8 0.00114 0.00038 -0.00124
Po1 -0.00152 0.00288 -0.00033
Po2 0.00132 0.01197 -0.00266
Po3 -0.00029 -0.00072 0.00227
Po4 -0.00079 -0.00057 0.00069
Po5 -0.00024 0.00033 0.00076
Po6 0.00006 -0.00024 -0.00002
Po7 -0.01543 -0.00891 0.00119
Po8 -0.00019 0.01066 0.00004
Po9 0.00002 -0.00111 0.00045
Po10 -0.00028 -0.00006 -0.00002
Po11 0.00019 -0.00042 0.00000
Po12 -0.00015 0.00004 -0.00014
Po13 0.00094 0.00420 0.00030
Po14 0.00085 0.00184 0.00103
Po15 0.00074 -0.00091 -0.00098
Po16 -0.00042 -0.00016 0.00194
Po17 -0.00033 -0.00033 0.00089
Po18 -0.00057 -0.00095 0.00007
Po19 0.01799 -0.03818 0.00247
Po20 0.00108 0.01349 0.00093
Po21 -0.00003 0.00470 -0.00144
Po22 -0.00007 0.00016 -0.00009
Po23 -0.00003 -0.00070 -0.00008
Po24 0.00029 -0.00015 0.00026

Po19 moved by 0.00337 -0.01462 -0.00011; energy -503358.563569
P1 -0.00012 0.00080 -0.00052
P2 0.00056 -0.00059 0.00095
P3 -0.00098 0.00061 0.00092
P4 -0.00022 -0.00020 -0.00049
P5 0.00021 0.00107 -0.00081
P6 0.00021 -0.00011 -0.00015
P7 0.00017 0.00216 0.00149
P8 0.00021 -0.00014 -0.00080
Tl1 -0.00032 -0.00010 0.00255
Tl2 0.00008 0.00014 -0.00005
Tl3 0.00088 -0.00034 -0.00103
Tl4 -0.00023 0.00009 -0.00004
Tl5 -0.00012 -0.00040 -0.00072
Tl6 0.00144 -0.00006 -0.00157
Tl7 0.00002 0.00011 -0.00020
Tl8 -0.00137 -0.00071 0.00104
Po1 0.00083 -0.00208 -0.00103
Po2 -0.00034 -0.00985 0.00211
Po3 0.00051 -0.00059 -0.00021
Po4 0.00025 -0.00034 -0.00084
Po5 -0.00041 -0.00005 0.00042
Po6 -0.00050 -0.00074 0.00080
Po7 0.01582 0.00717 -0.00051
Po8 0.00201 -0.00934 0.00021
Po9 0.00125 0.00027 -0.00081
Po10 -0.00035 0.00037 0.00076
Po11 0.00032 -0.00030 0.00046
Po12 -0.00053 0.00025 0.00111
Po13 -0.00055 -0.00454 -0.00117
Po14 -0.00010 -0.00423 -0.00051
Po15 0.00001 -0.00018 0.00156
Po16 -0.00061 -0.00017 -0.00066
Po17 -0.00002 0.00027 -0.00011
Po18 -0.00016 -0.00011 0.00053
Po19 -0.01789 0.03936 -0.00392
Po20 -0.00096 -0.01245 -0.00150
Po21 0.00096 -0.00498 0.00196
Po22 0.00030 -0.00019 0.00055
Po23 -0.00046 0.00019 0.00013
Po24 0.00015 -0.00010 0.00010

Po19 moved by -0.00257 -0.00130 0.01472; energy -503358.563577
P1 -0.00043 0.00055 -0.00040
P2 -0.00286 -0.00565 0.00184
P3 -0.00191 0.00054 -0.00261
P4 -0.00054 -0.00105 -0.00147
P5 0.00079 0.00082 -0.00001
P6 0.00316 -0.00253 0.00219
P7 0.00437 0.00189 0.01555
P8 0.00002 0.00120 -0.00037
Tl1 -0.00052 -0.00113 0.00003
Tl2 0.00002 0.00217 -0.00126
Tl3 -0.00013 0.00094 -0.00052
Tl4 -0.00005 -0.00005 0.00042
Tl5 0.00002 -0.00036 -0.00065
Tl6 -0.00009 0.00069 0.00004
Tl7 -0.00002 0.00026 -0.00009
Tl8 -0.00072 -0.00073 0.00026
Po1 -0.00027 -0.00088 -0.00078
Po2 0.00080 0.00111 -0.00050
Po3 0.00035 -0.00067 0.00079
Po4 0.00045 0.00211 -0.00190
Po5 -0.00048 0.00003 0.00062
Po6 -0.00058 -0.00030 0.00014
Po7 -0.01067 -0.00073 -0.00015
Po8 0.00029 -0.00125 0.00117
Po9 0.00075 -0.00154 0.00448
Po10 -0.00050 0.00005 0.00075
Po11 0.00047 -0.00104 0.00282
Po12 -0.00001 -0.00062 0.00123
Po13 0.00019 0.00027 -0.00108
Po14 -0.00042 0.00001 0.00126
Po15 0.00010 -0.00069 0.00064
Po16 -0.00095 0.00168 -0.00125
Po17 0.00021 0.00013 0.00041
Po18 -0.00015 -0.00094 0.00033
Po19 0.01052 0.00728 -0.05031
Po20 -0.00014 -0.00084 -0.00041
Po21 -0.00058 -0.00068 0.02388
Po22 0.00010 0.00019 -0.00024
Po23 -0.00086 -0.00111 0.00485
Po24 0.00025 0.00085 0.00033

Po19 moved by 0.00257 0.00130 -0.01472; energy -503358.563723
P1 0.00003 0.00060 -0.00125
P2 0.00457 0.00492 -0.00239
P3 0.00030 0.00168 0.00289
P4 -0.00039 0.00083 -0.00002
P5 -0.00054 0.00172 -0.00029
P6 -0.00277 0.00262 -0.00225
P7 -0.00505 -0.00088 -0.01671
P8 0.00101 -0.00099 -0.00086
Tl1 -0.00123 0.00093 0.00080
Tl2 -0.00007 -0.00186 0.00109
Tl3 -0.00091 -0.00050 0.00134
Tl4 -0.00037 0.00025 -0.00067
Tl5 -0.00032 -0.00029 -0.00061
Tl6 0.00122 -0.00090 -0.00082
Tl7 0.00012 -0.00032 0.00004
Tl8 0.00051 0.00042 -0.00046
Po1 -0.00036 0.00216 -0.00060
Po2 0.00018 0.00158 -0.00007
Po3 -0.00013 -0.00065 0.00125
Po4 -0.00100 -0.00300 0.00174
Po5 -0.00017 0.00027 0.00055
Po6 0.00013 -0.00077 0.00063
Po7 0.01084 -0.00141 0.00067
Po8 0.00132 0.00092 -0.00100
Po9 0.00054 0.00069 -0.00496
Po10 -0.00014 0.00024 0.00003
Po11 0.00004 0.00029 -0.00237
Po12 -0.00066 0.00092 -0.00021
Po13 0.00013 -0.00124 0.00019
Po14 0.00122 -0.00203 -0.00076
Po15 0.00064 -0.00040 -0.00012
Po16 -0.00009 -0.00202 0.00255
Po17 -0.00056 -0.00019 0.00040
Po18 -0.00059 -0.00026 0.00026
Po19 -0.00996 -0.00523 0.05156
Po20 0.00043 0.00198 -0.00008
Po21 0.00145 0.00061 -0.02551
Po22 0.00014 -0.00023 0.00068
Po23 0.00029 0.00061 -0.00473
Po24 0.00019 -0.00103 0.00005

Po20 moved by 0.01500 0.00001 -0.00020; energy -503358.563708
P1 -0.00012 0.00050 -0.00100
P2 0.00092 -0.00029 -0.00035
P3 -0.00090 0.00100 0.00026
P4 -0.00047 0.00001 -0.00067
P5 0.00008 0.00134 -0.00010
P6 0.00010 0.00011 -0.00004
P7 -0.00031 0.00047 -0.00054
P8 0.00060 -0.00004 -0.00063
Tl1 -0.00085 -0.00017 0.00031
Tl2 0.00012 0.00022 -0.00045
Tl3 0.00157 0.00071 0.00597
Tl4 -0.00055 0.00009 -0.00018
Tl5 -0.00018 -0.00026 -0.00058
Tl6 0.00047 -0.00017 -0.00057
Tl7 0.00018 0.00024 -0.00082
Tl8 0.00103 -0.00024 0.00389
Po1 0.00370 -0.00019 -0.00077
Po2 0.00064 0.00296 -0.00037
Po3 0.00026 -0.00083 0.00123
Po4 -0.00020 -0.00069 0.00000
Po5 -0.00048 0.00050 0.00032
Po6 -0.00024 -0.00050 0.00042
Po7 0.00208 -0.00278 0.00026
Po8 0.03750 -0.00302 -0.00168
Po9 0.00014 -0.00013 0.00010
Po10 -0.00023 0.00046 0.00014
Po11 0.00031 0.00007 0.00038
Po12 0.00042 -0.00031 0.00145
Po13 -0.00032 -0.00039 -0.00060
Po14 0.00004 -0.00074 0.00040
Po15 -0.00003 -0.00052 0.00040
Po16 -0.00043 -0.00025 0.00062
Po17 -0.00022 -0.00030 0.00037
Po18 -0.00034 -0.00061 0.00032
Po19 0.00000 0.00193 -0.00099
Po20 -0.04575 0.00295 -0.00881
Po21 0.00088 -0.00018 0.00027
Po22 0.00038 -0.00018 0.00030
Po23 0.00001 -0.00040 -0.00006
Po24 0.00012 -0.00034 0.00178

Po20 moved by -0.01500 -0.00001 0.00020; energy -503358.563696
P1 -0.00026 0.00063 -0.00067
P2 0.00072 -0.00042 -0.00022
P3 -0.00070 0.00116 0.00008
P4 -0.00045 -0.00020 -0.00075
P5 0.00013 0.00117 -0.00024
P6 0.00033 -0.00005 -0.00023
P7 -0.00034 0.00045 -0.00030
P8 0.00042 0.00024 -0.00062
Tl1 -0.00092 0.00002 0.00047
Tl2 -0.00017 0.00007 0.00032
Tl3 -0.00255 -0.00028 -0.00492
Tl4 0.00013 0.00007 -0.00005
Tl5 -0.00012 -0.00039 -0.00066
Tl6 0.00066 0.00003 -0.00021
Tl7 -0.00008 -0.00032 0.00077
Tl8 -0.00125 -0.00012 -0.00427
Po1 -0.00424 0.00164 -0.00065
Po2 0.00035 -0.00008 -0.00023
Po3 -0.00003 -0.00047 0.00085
Po4 -0.00037 -0.00024 -0.00011
Po5 -0.00016 -0.00025 0.00085
Po6 -0.00020 -0.00046 0.00036
Po7 -0.00203 0.00040 0.00036
Po8 -0.03599 0.00266 0.00170
Po9 0.00110 -0.00065 -0.00038
Po10 -0.00040 -0.00013 0.00061
Po11 0.00021 -0.00080 0.00004
Po12 -0.00109 0.00063 -0.00055
Po13 0.00057 -0.00022 -0.00040
Po14 0.00074 -0.00131 0.00015
Po15 0.00077 -0.00064 0.00016
Po16 -0.00060 -0.00011 0.00070
Po17 -0.00013 0.00025 0.00042
Po18 -0.00038 -0.00045 0.00028
Po19 0.00039 -0.00006 -0.00053
Po20 0.04609 -0.00183 0.00851
Po21 0.00013 -0.00008 0.00044
Po22 -0.00015 0.00015 0.00017
Po23 -0.00048 -0.00009 0.00010
Po24 0.00030 0.00007 -0.00141

Po20 moved by -0.00337 0.01462 0.00011; energy -503358.563780
P1 -0.00020 0.00080 -0.00142
P2 0.00082 -0.00019 -0.00047
P3 -0.00078 0.00127 -0.00009
P4 -0.00058 -0.00044 -0.00059
P5 -0.00013 0.00149 0.00009
P6 0.00023 -0.00004 -0.00027
P7 -0.00037 0.00036 -0.00046
P8 0.00076 -0.00023 -0.00015
Tl1 -0.00148 -0.00029 -0.00036
Tl2 0.00005 0.00006 -0.00006
Tl3 -0.00032 0.00041 0.00054
Tl4 -0.00008 -0.00052 -0.00057
Tl5 -0.00022 -0.00034 -0.00057
Tl6 -0.00013 0.00039 -0.00046
Tl7 0.00000 0.00009 0.00004
Tl8 -0.00082 -0.00134 -0.00279
Po1 -0.00133 0.00962 0.00068
Po2 0.00160 0.00654 -0.00346
Po3 0.00060 -0.00063 0.00128
Po4 -0.00033 -0.00055 0.00062
Po5 -0.00018 -0.00074 0.00075
Po6 -0.00021 -0.00034 0.00024
Po7 -0.00202 0.00060 0.00166
Po8 -0.01034 -0.01082 -0.00001
Po9 0.00094 0.00035 0.00315
Po10 -0.00006 0.00009 0.00010
Po11 0.00042 -0.00007 -0.00111
Po12 -0.00050 0.00041 0.00024
Po13 0.00094 0.01168 0.00163
Po14 0.00094 0.00556 0.00070
Po15 0.00009 0.00064 -0.00380
Po16 -0.00056 -0.00022 0.00063
Po17 -0.00046 0.00004 0.00098
Po18 -0.00030 0.00002 0.00060
Po19 0.00107 0.01381 -0.00073
Po20 0.01275 -0.03685 0.00305
Po21 0.00070 -0.00068 0.00067
Po22 -0.00009 0.00024 -0.00015
Po23 -0.00058 0.00002 -0.00045
Po24 0.00010 -0.00019 0.00028

Po20 moved by 0.00337 -0.01462 -0.00011; energy -503358.563732
P1 -0.00018 0.00034 -0.00026
P2 0.00082 -0.00054 -0.00010
P3 -0.00082 0.00088 0.00041
P4 -0.00034 0.00026 -0.00082
P5 0.00035 0.00101 -0.00046
P6 0.00021 0.00010 0.00000
P7 -0.00028 0.00057 -0.00039
P8 0.00026 0.00042 -0.00110
Tl1 -0.00029 0.00015 0.00112
Tl2 -0.00010 0.00024 -0.00007
Tl3 -0.00068 -0.00003 0.00026
Tl4 -0.00035 0.00068 0.00033
Tl5 -0.00008 -0.00031 -0.00068
Tl6 0.00125 -0.00054 -0.00028
Tl7 0.00010 -0.00016 -0.00010
Tl8 0.00057 0.00096 0.00258
Po1 0.00075 -0.00720 -0.00213
Po2 -0.00076 -0.00434 0.00292
Po3 -0.00038 -0.00068 0.00074
Po4 -0.00022 -0.00037 -0.00074
Po5 -0.00046 0.00101 0.00045
Po6 -0.00022 -0.00062 0.00053
Po7 0.00222 -0.00335 -0.00117
Po8 0.01199 0.01058 0.00030
Po9 0.00031 -0.00119 -0.00354
Po10 -0.00058 0.00021 0.00063
Po11 0.00010 -0.00066 0.00157
Po12 -0.00019 -0.00010 0.00069
Po13 -0.00071 -0.01234 -0.00252
Po14 -0.00003 -0.00685 -0.00017
Po15 0.00066 -0.00172 0.00427
Po16 -0.00047 -0.00014 0.00068
Po17 0.00012 -0.00009 -0.00018
Po18 -0.00043 -0.00106 -0.00001
Po19 -0.00069 -0.01208 -0.00066
Po20 -0.01252 0.03736 -0.00331
Po21 0.00029 0.00042 -0.00002
Po22 0.00032 -0.00026 0.00060
Po23 0.00009 -0.00051 0.00052
Po24 0.00034 -0.00006 0.00008

Po20 moved by -0.00257 -0.00130 0.01472; energy -503358.563779
P1 -0.00025 0.00052 -0.00092
P2 0.00044 -0.00016 0.00003
P3 -0.00052 -0.00011 -0.00017
P4 -0.00052 -0.00003 -0.00024
P5 0.00026 0.00173 -0.00031
P6 0.00010 0.00011 0.00021
P7 -0.00006 0.00059 -0.00068
P8 0.00046 -0.00006 0.00011
Tl1 -0.00088 -0.00024 0.00043
Tl2 0.00014 0.00031 -0.00037
Tl3 0.00245 0.00082 0.00676
Tl4 -0.00089 0.00043 -0.00095
Tl5 -0.00017 -0.00031 -0.00062
Tl6 0.00058 0.00011 -0.00016
Tl7 -0.00025 0.00053 -0.00159
Tl8 0.00418 0.00005 0.00823
Po1 -0.00096 -0.00187 0.00143
Po2 0.00017 0.00246 -0.00051
Po3 0.00051 -0.00202 0.00135
Po4 -0.00019 -0.00035 -0.00046
Po5 -0.00049 -0.00022 0.00025
Po6 -0.00032 -0.00038 0.00045
Po7 -0.00002 -0.00095 0.00109
Po8 -0.00540 0.00043 0.00344
Po9 0.00133 0.00068 0.00142
Po10 -0.00019 0.00032 0.00036
Po11 -0.00028 -0.00015 0.00117
Po12 -0.00017 0.00018 0.00270
Po13 0.00021 -0.00135 -0.00095
Po14 0.00066 -0.00279 0.00043
Po15 0.00046 -0.00259 0.00062
Po16 -0.00045 -0.00033 0.00046
Po17 -0.00036 0.00003 0.00061
Po18 -0.00030 -0.00049 0.00020
Po19 0.00007 0.00101 -0.00074
Po20 -0.00103 0.00475 -0.02633
Po21 0.00094 0.00043 0.00047
Po22 0.00032 -0.00038 -0.00053
Po23 0.00047 -0.00025 0.00034
Po24 -0.00008 -0.00042 0.00293

Po20 moved by 0.00257 0.00130 -0.01472; energy -503358.563925
P1 -0.00012 0.00059 -0.00076
P2 0.00121 -0.00055 -0.00059
P3 -0.00108 0.00228 0.00048
P4 -0.00041 -0.00016 -0.00120
P5 -0.00005 0.00077 -0.00002
P6 0.00034 -0.00006 -0.00046
P7 -0.00058 0.00032 -0.00019
P8 0.00057 0.00027 -0.00136
Tl1 -0.00089 0.00010 0.00033
Tl2 -0.00020 0.00000 0.00024
Tl3 -0.00328 -0.00038 -0.00571
Tl4 0.00049 -0.00027 0.00074
Tl5 -0.00013 -0.00033 -0.00063
Tl6 0.00055 -0.00027 -0.00060
Tl7 0.00035 -0.00059 0.00154
Tl8 -0.00468 -0.00037 -0.00899
Po1 0.00032 0.00314 -0.00276
Po2 0.00079 0.00045 -0.00011
Po3 -0.00031 0.00074 0.00071
Po4 -0.00037 -0.00058 0.00033
Po5 -0.00015 0.00048 0.00092
Po6 -0.00012 -0.00059 0.00034
Po7 0.00019 -0.00134 -0.00041
Po8 0.00706 -0.00084 -0.00295
Po9 -0.00009 -0.00149 -0.00175
Po10 -0.00045 0.00000 0.00041
Po11 0.00076 -0.00058 -0.00072
Po12 -0.00054 0.00014 -0.00172
Po13 0.00010 0.00041 0.00003
Po14 0.00015 0.00067 0.00014
Po15 0.00030 0.00150 -0.00014
Po16 -0.00058 -0.00004 0.00085
Po17 0.00002 -0.00009 0.00018
Po18 -0.00042 -0.00056 0.00040
Po19 0.00030 0.00129 -0.00069
Po20 0.00134 -0.00366 0.02576
Po21 0.00007 -0.00068 0.00022
Po22 -0.00009 0.00034 0.00099
Po23 -0.00093 -0.00022 -0.00030
Po24 0.00052 0.00016 -0.00259

Po21 moved by 0.01500 0.00001 -0.00020; energy -503358.563606
P1 -0.00009 0.00079 -0.00064
P2 0.00278 -0.00011 0.00302
P3 -0.00139 0.00179 -0.00065
P4 -0.00066 0.00020 -0.00072
P5 -0.00007 0.00182 -0.00006
P6 -0.00043 0.00251 -0.00461
P7 0.00447 -0.00006 -0.00140
P8 0.00064 -0.00038 -0.00055
Tl1 -0.00079 -0.00016 0.00045
Tl2 -0.00018 -0.00056 0.00003
Tl3 -0.00054 0.00009 0.00025
Tl4 -0.00043 -0.00033 -0.00008
Tl5 -0.00008 -0.00033 -0.00060
Tl6 0.00099 -0.00108 -0.00030
Tl7 0.00007 0.00000 0.00002
Tl8 0.00057 0.00040 -0.00081
Po1 -0.00037 0.00080 -0.00075
Po2 0.00078 0.00171 -0.00019
Po3 0.00027 -0.00119 0.00081
Po4 0.00024 0.00015 -0.00126
Po5 -0.00029 0.00020 0.00066
Po6 0.00019 -0.00080 0.00013
Po7 -0.00048 -0.00105 -0.00073
Po8 0.00007 0.00098 0.00127
Po9 0.05320 -0.00098 -0.00137
Po10 -0.00037 0.00019 0.00037
Po11 0.00032 -0.00084 0.00100
Po12 -0.00024 0.00011 0.00060
Po13 0.00012 -0.00103 -0.00049
Po14 -0.00014 -0.00186 0.00022
Po15 0.00046 -0.00003 0.00036
Po16 -0.00077 -0.00171 0.00336
Po17 -0.00026 -0.00012 0.00047
Po18 -0.00065 -0.00185 0.00016
Po19 0.00507 0.00178 -0.00112
Po20 0.00053 0.00081 0.00026
Po21 -0.06280 -0.00002 0.00448
Po22 0.00006 -0.00007 0.00015
Po23 -0.00002 0.00080 -0.00190
Po24 0.00021 -0.00055 0.00011

Po21 moved by -0.01500 -0.00001 0.00020; energy -503358.563526
P1 -0.00029 0.00034 -0.00102
P2 -0.00112 -0.00058 -0.00361
P3 -0.00022 0.00046 0.00073
P4 -0.00026 -0.00039 -0.00073
P5 0.00029 0.00069 -0.00027
P6 0.00081 -0.00252 0.00445
P7 -0.00530 0.00107 0.00045
P8 0.00039 0.00059 -0.00070
Tl1 -0.00098 0.00002 0.00029
Tl2 0.00012 0.00086 -0.00018
Tl3 -0.00050 0.00030 0.00053
Tl4 0.00000 0.00053 -0.00015
Tl5 -0.00022 -0.00033 -0.00065
Tl6 0.00015 0.00078 -0.00039
Tl7 0.00003 -0.00006 -0.00009
Tl8 -0.00077 -0.00063 0.00067
Po1 -0.00025 0.00040 -0.00068
Po2 0.00018 0.00117 -0.00046
Po3 -0.00006 -0.00010 0.00127
Po4 -0.00081 -0.00106 0.00109
Po5 -0.00035 0.00008 0.00052
Po6 -0.00063 -0.00022 0.00063
Po7 0.00064 -0.00119 0.00173
Po8 0.00149 -0.00146 -0.00102
Po9 -0.05216 -0.00005 0.00114
Po10 -0.00027 0.00012 0.00038
Po11 0.00020 0.00011 -0.00060
Po12 -0.00043 0.00018 0.00037
Po13 0.00019 0.00014 -0.00044
Po14 0.00095 0.00000 0.00035
Po15 0.00030 -0.00108 0.00019
Po16 -0.00023 0.00138 -0.00209
Po17 -0.00008 0.00005 0.00033
Po18 -0.00008 0.00074 0.00043
Po19 -0.00469 0.00050 -0.00021
Po20 -0.00024 0.00023 -0.00080
Po21 0.06423 -0.00015 -0.00386
Po22 0.00016 0.00003 0.00030
Po23 -0.00047 -0.00129 0.00186
Po24 0.00025 0.00034 0.00026

Po21 moved by -0.00337 0.01462 0.00011; energy -503358.563931
P1 -0.00043 -0.00036 -0.00171
P2 -0.00005 -0.00206 0.00222
P3 -0.00139 0.00160 0.00046
P4 -0.00043 0.00000 -0.00059
P5 0.00061 0.00050 -0.00028
P6 0.00169 -0.00189 0.00368
P7 -0.00158 0.00806 -0.00856
P8 0.00042 0.00175 -0.00214
Tl1 -0.00099 0.00005 0.00067
Tl2 0.00018 0.00014 0.00065
Tl3 -0.00024 0.00043 0.00019
Tl4 -0.00061 0.00227 -0.00037
Tl5 -0.00017 -0.00055 -0.00097
Tl6 0.00081 -0.00018 0.00030
Tl7 0.00012 0.00005 -0.00010
Tl8 0.00056 0.00084 -0.00004
Po1 -0.00027 0.00077 -0.00067
Po2 0.00023 0.00112 -0.00071
Po3 -0.00057 0.00064 0.00171
Po4 0.00057 0.00061 -0.00069
Po5 -0.00039 -0.00041 0.00058
Po6 -0.00072 -0.00032 0.00074
Po7 0.00016 -0.00066 0.00043
Po8 0.00092 0.00145 0.00252
Po9 -0.01200 -0.00145 -0.00080
Po10 -0.00056 0.00034 0.00048
Po11 -0.00018 -0.00096 0.00080
Po12 -0.00005 0.00093 0.00041
Po13 0.00025 -0.00088 -0.00051
Po14 0.00073 -0.00076 -0.00112
Po15 0.00040 -0.00022 0.00026
Po16 -0.00062 0.00143 -0.00165
Po17 -0.00033 0.00027 -0.00019
Po18 -0.00024 0.00061 0.00084
Po19 -0.00059 0.00588 -0.00065
Po20 0.00001 -0.00008 0.00011
Po21 0.01481 -0.01743 0.00141
Po22 0.00027 -0.00007 0.00118
Po23 0.00004 -0.00109 0.00192
Po24 -0.00042 -0.00041 0.00018

Po21 moved by 0.00337 -0.01462 -0.00011; energy -503358.563861
P1 0.00004 0.00151 0.00002
P2 0.00177 0.00138 -0.00271
P3 -0.00023 0.00064 -0.00012
P4 -0.00049 -0.00019 -0.00086
P5 -0.00037 0.00201 -0.00008
P6 -0.00131 0.00197 -0.00389
P7 0.00094 -0.00715 0.00756
P8 0.00061 -0.00153 0.00087
Tl1 -0.00078 -0.00021 0.00012
Tl2 -0.00024 0.00015 -0.00082
Tl3 -0.00081 -0.00003 0.00062
Tl4 0.00015 -0.00191 0.00008
Tl5 -0.00013 -0.00010 -0.00029
Tl6 0.00040 -0.00018 -0.00104
Tl7 -0.00001 -0.00011 0.00004
Tl8 -0.00071 -0.00106 -0.00012
Po1 -0.00035 0.00048 -0.00073
Po2 0.00073 0.00167 0.00010
Po3 0.00079 -0.00198 0.00037
Po4 -0.00109 -0.00149 0.00048
Po5 -0.00026 0.00070 0.00060
Po6 0.00027 -0.00072 0.00006
Po7 0.00003 -0.00154 0.00024
Po8 0.00066 -0.00177 -0.00231
Po9 0.01328 0.00072 0.00041
Po10 -0.00008 -0.00003 0.00028
Po11 0.00066 0.00022 -0.00035
Po12 -0.00062 -0.00063 0.00061
Po13 0.00005 -0.00004 -0.00041
Po14 0.00007 -0.00127 0.00169
Po15 0.00035 -0.00086 0.00029
Po16 -0.00043 -0.00180 0.00295
Po17 -0.00001 -0.00033 0.00097
Po18 -0.00049 -0.00176 -0.00024
Po19 0.00088 -0.00365 -0.00080
Po20 0.00027 0.00119 -0.00063
Po21 -0.01391 0.01690 -0.00048
Po22 -0.00004 0.00004 -0.00071
Po23 -0.00048 0.00062 -0.00197
Po24 0.00087 0.00015 0.00019

Po21 moved by -0.00257 -0.00130 0.01472; energy -503358.563755
P1 0.00005 0.00112 -0.00082
P2 0.00892 0.01039 0.00019
P3 -0.00133 0.00139 0.00112
P4 -0.00047 0.00122 -0.00056
P5 -0.00008 0.00258 -0.00023
P6 -0.00788 0.00689 0.00339
P7 -0.00158 -0.01102 0.00663
P8 0.00079 -0.00107 -0.00067
Tl1 -0.00071 -0.00043 0.00157
Tl2 -0.00015 -0.00355 0.00142
Tl3 -0.00026 0.00040 0.00090
Tl4 -0.00024 -0.00081 -0.00044
Tl5 -0.00030 -0.00026 -0.00059
Tl6 0.00065 0.00006 -0.00090
Tl7 0.00007 0.00004 0.00023
Tl8 -0.00016 -0.00002 -0.00036
Po1 0.00002 0.00110 -0.00094
Po2 0.00025 0.00119 0.00015
Po3 0.00016 -0.00132 0.00096
Po4 -0.00184 -0.00285 0.00094
Po5 -0.00036 0.00007 0.00064
Po6 -0.00038 -0.00183 0.00069
Po7 -0.00117 -0.00140 0.00353
Po8 0.00132 0.00607 0.00317
Po9 -0.00991 -0.00032 0.00111
Po10 -0.00007 0.00009 0.00031
Po11 0.00056 0.00011 -0.00009
Po12 -0.00059 0.00098 0.00082
Po13 0.00000 -0.00155 -0.00045
Po14 0.00049 -0.00422 -0.00027
Po15 0.00058 -0.00046 0.00054
Po16 -0.00058 -0.00372 0.00437
Po17 -0.00030 -0.00046 0.00042
Po18 -0.00094 -0.00164 0.00068
Po19 0.00013 -0.00124 0.02515
Po20 0.00001 0.00092 -0.00024
Po21 0.01478 0.00340 -0.05115
Po22 0.00009 -0.00032 0.00028
Po23 -0.00041 0.00195 -0.00178
Po24 0.00086 -0.00146 0.00023

Po21 moved by 0.00257 0.00130 -0.01472; energy -503358.563541
P1 -0.00045 0.00001 -0.00087
P2 -0.00736 -0.01119 -0.00084
P3 -0.00024 0.00081 -0.00083
P4 -0.00045 -0.00143 -0.00088
P5 0.00029 -0.00006 -0.00010
P6 0.00843 -0.00688 -0.00387
P7 0.00074 0.01238 -0.00873
P8 0.00025 0.00125 -0.00055
Tl1 -0.00107 0.00029 -0.00078
Tl2 0.00010 0.00386 -0.00157
Tl3 -0.00077 -0.00002 -0.00010
Tl4 -0.00019 0.00102 0.00019
Tl5 0.00000 -0.00039 -0.00065
Tl6 0.00049 -0.00025 0.00014
Tl7 0.00003 -0.00011 -0.00030
Tl8 -0.00004 -0.00031 0.00017
Po1 -0.00064 0.00006 -0.00044
Po2 0.00071 0.00145 -0.00075
Po3 0.00005 0.00003 0.00109
Po4 0.00132 0.00192 -0.00105
Po5 -0.00028 0.00020 0.00053
Po6 -0.00006 0.00084 0.00010
Po7 0.00131 -0.00074 -0.00284
Po8 0.00027 -0.00637 -0.00287
Po9 0.01108 -0.00050 -0.00145
Po10 -0.00057 0.00023 0.00046
Po11 -0.00005 -0.00083 0.00049
Po12 -0.00007 -0.00068 0.00012
Po13 0.00031 0.00071 -0.00045
Po14 0.00033 0.00221 0.00087
Po15 0.00018 -0.00065 -0.00004
Po16 -0.00045 0.00339 -0.00304
Po17 -0.00006 0.00040 0.00039
Po18 0.00022 0.00056 -0.00009
Po19 0.00049 0.00332 -0.02424
Po20 0.00029 0.00027 -0.00026
Po21 -0.01381 -0.00388 0.05085
Po22 0.00014 0.00030 0.00018
Po23 -0.00008 -0.00247 0.00186
Po24 -0.00043 0.00124 0.00013

Po22 moved by 0.01500 0.00001 -0.00020; energy -503358.563366
P1 0.00134 -0.00002 0.00385
P2 0.00075 -0.00026 -0.00006
P3 -0.00100 0.00120 0.00022
P4 -0.00209 -0.00042 -0.00025
P5 0.00028 0.00339 -0.00548
P6 0.00004 0.00016 -0.00006
P7 -0.00021 0.00041 -0.00051
P8 0.00671 -0.00045 -0.00150
Tl1 -0.00133 -0.00127 0.00019
Tl2 0.00006 0.00004 -0.00019
Tl3 -0.00085 -0.00007 -0.00001
Tl4 -0.00024 -0.00027 -0.00012
Tl5 0.00130 -0.00333 -0.00062
Tl6 0.00053 -0.00005 -0.00028
Tl7 0.00024 -0.00059 0.00019
Tl8 -0.00023 -0.00022 -0.00013
Po1 -0.00040 0.00116 -0.00292
Po2 0.00068 0.00153 -0.00034
Po3 0.00056 0.00002 -0.00058
Po4 -0.00054 -0.00087 0.00004
Po5 -0.00085 0.00055 -0.00152
Po6 -0.00035 -0.00049 0.00027
Po7 0.00014 -0.00109 -0.00011
Po8 0.00090 -0.00007 0.00036
Po9 0.00057 -0.00030 -0.00014
Po10 0.06275 -0.00026 -0.00010
Po11 -0.00196 0.00125 0.00063
Po12 0.00226 0.00026 0.00214
Po13 0.00037 -0.00098 0.00040
Po14 0.00042 -0.00074 0.00004
Po15 0.00007 -0.00140 0.00349
Po16 0.00006 -0.00101 0.00118
Po17 0.00625 0.00280 0.00008
Po18 -0.00016 -0.00118 -0.00040
Po19 0.00022 0.00094 -0.00074
Po20 0.00043 0.00040 0.00001
Po21 0.00045 0.00003 0.00030
Po22 -0.07772 0.00129 0.00276
Po23 0.00014 0.00038 -0.00037
Po24 0.00041 -0.00043 0.00024

Po22 moved by -0.01500 -0.00001 0.00020; energy -503358.563541
P1 -0.00176 0.00120 -0.00558
P2 0.00089 -0.00045 -0.00051
P3 -0.00060 0.00097 0.00013
P4 0.00119 0.00007 -0.00086
P5 -0.00002 -0.00081 0.00507
P6 0.00037 -0.00009 -0.00020
P7 -0.00042 0.00049 -0.00033
P8 -0.00557 0.00052 0.00036
Tl1 -0.00047 0.00113 0.00058
Tl2 -0.00010 0.00025 0.00006
Tl3 -0.00021 0.00037 0.00070
Tl4 -0.00018 0.00041 -0.00009
Tl5 -0.00159 0.00306 -0.00067
Tl6 0.00059 -0.00009 -0.00046
Tl7 -0.00018 0.00025 -0.00026
Tl8 0.00002 -0.00016 -0.00004
Po1 -0.00021 0.00009 0.00149
Po2 0.00028 0.00127 -0.00025
Po3 -0.00034 -0.00136 0.00272
Po4 -0.00003 -0.00008 -0.00015
Po5 0.00025 -0.00018 0.00200
Po6 -0.00008 -0.00043 0.00048
Po7 0.00004 -0.00109 0.00072
Po8 0.00066 -0.00036 -0.00007
Po9 0.00068 -0.00050 -0.00018
Po10 -0.06353 0.00072 0.00115
Po11 0.00248 -0.00182 -0.00015
Po12 -0.00296 -0.00023 -0.00121
Po13 -0.00003 0.00012 -0.00134
Po14 0.00040 -0.00119 0.00053
Po15 0.00064 0.00025 -0.00287
Po16 -0.00104 0.00053 0.00009
Po17 -0.00661 -0.00253 0.00040
Po18 -0.00058 0.00019 0.00101
Po19 0.00016 0.00131 -0.00069
Po20 -0.00011 0.00070 -0.00049
Po21 0.00055 -0.00025 0.00035
Po22 0.07801 -0.00153 -0.00195
Po23 -0.00066 -0.00080 0.00042
Po24 0.00003 0.00010 0.00006

Po22 moved by -0.00337 0.01462 0.00011; energy -503358.563772
P1 -0.00261 -0.00282 0.00098
P2 0.00070 -0.00053 -0.00125
P3 -0.00080 0.00092 -0.00038
P4 0.00006 0.00079 -0.00049
P5 0.00177 -0.00198 0.00436
P6 0.00030 0.00003 0.00013
P7 -0.00017 0.00051 -0.00018
P8 -0.00085 0.01043 -0.00587
Tl1 -0.00020 -0.00112 -0.00010
Tl2 0.00019 0.00274 -0.00048
Tl3 -0.00049 0.00094 0.00142
Tl4 -0.00011 0.00124 -0.00070
Tl5 -0.00307 0.00235 0.00025
Tl6 0.00064 -0.00024 -0.00119
Tl7 0.00001 0.00188 0.00040
Tl8 -0.00010 0.00002 -0.00019
Po1 0.00054 -0.00033 0.00199
Po2 0.00014 0.00101 -0.00025
Po3 0.00137 0.00087 -0.00205
Po4 -0.00065 -0.00159 0.00204
Po5 0.00026 -0.00008 0.00254
Po6 -0.00005 -0.00032 0.00161
Po7 0.00033 -0.00099 -0.00017
Po8 0.00088 0.00000 0.00006
Po9 0.00061 -0.00059 -0.00014
Po10 -0.01480 0.00024 -0.00369
Po11 0.00272 0.01246 0.00648
Po12 -0.00222 0.01112 0.00359
Po13 -0.00093 -0.00082 0.00190
Po14 0.00012 -0.00150 0.00175
Po15 0.00013 0.00130 -0.00474
Po16 -0.00057 0.00098 0.00033
Po17 -0.00132 0.00255 -0.00926
Po18 -0.00137 0.00046 0.00333
Po19 0.00013 0.00133 -0.00049
Po20 -0.00006 0.00081 -0.00067
Po21 0.00045 -0.00022 0.00001
Po22 0.01913 -0.04174 -0.00180
Po23 -0.00020 -0.00047 0.00054
Po24 0.00007 0.00038 0.00035

Po22 moved by 0.00337 -0.01462 -0.00011; energy -503358.563640
P1 0.00217 0.00392 -0.00275
P2 0.00094 -0.00021 0.00069
P3 -0.00079 0.00124 0.00069
P4 -0.00099 -0.00100 -0.00092
P5 -0.00147 0.00447 -0.00481
P6 0.00012 0.00003 -0.00037
P7 -0.00046 0.00041 -0.00068
P8 0.00191 -0.01036 0.00500
Tl1 -0.00158 0.00098 0.00085
Tl2 -0.00024 -0.00252 0.00039
Tl3 -0.00055 -0.00058 -0.00068
Tl4 -0.00031 -0.00106 0.00048
Tl5 0.00263 -0.00276 -0.00154
Tl6 0.00048 0.00009 0.00043
Tl7 0.00011 -0.00200 -0.00045
Tl8 -0.00012 -0.00038 0.00001
Po1 -0.00118 0.00155 -0.00337
Po2 0.00082 0.00176 -0.00034
Po3 -0.00117 -0.00217 0.00416
Po4 0.00007 0.00074 -0.00218
Po5 -0.00087 0.00041 -0.00148
Po6 -0.00036 -0.00060 -0.00081
Po7 -0.00015 -0.00119 0.00078
Po8 0.00068 -0.00040 0.00021
Po9 0.00065 -0.00023 -0.00016
Po10 0.01405 0.00006 0.00455
Po11 -0.00225 -0.01332 -0.00614
Po12 0.00146 -0.01172 -0.00320
Po13 0.00126 -0.00006 -0.00283
Po14 0.00070 -0.00044 -0.00118
Po15 0.00063 -0.00242 0.00532
Po16 -0.00043 -0.00140 0.00095
Po17 0.00099 -0.00260 0.00979
Po18 0.00061 -0.00147 -0.00268
Po19 0.00024 0.00092 -0.00093
Po20 0.00039 0.00032 0.00019
Po21 0.00055 -0.00002 0.00065
Po22 -0.01860 0.04271 0.00283
Po23 -0.00033 0.00000 -0.00049
Po24 0.00038 -0.00064 -0.00001

Po22 moved by -0.00257 -0.00130 0.01472; energy -503358.563712
P1 0.00660 0.00735 0.00059
P2 0.00087 -0.00109 -0.00069
P3 -0.00084 0.00206 0.00094
P4 -0.00142 -0.00061 -0.00129
P5 -0.00705 0.00727 0.00464
P6 0.00027 -0.00038 -0.00017
P7 -0.00046 0.00075 -0.00129
P8 0.00033 -0.00725 0.00133
Tl1 -0.00306 -0.00298 -0.00045
Tl2 -0.00003 -0.00167 -0.00138
Tl3 -0.00068 -0.00004 0.00075
Tl4 -0.00017 -0.00322 0.00210
Tl5 0.00210 -0.00191 -0.00203
Tl6 0.00045 0.00014 0.00021
Tl7 0.00023 -0.00028 -0.00048
Tl8 -0.00003 -0.00044 0.00055
Po1 -0.00100 0.00223 -0.00260
Po2 0.00042 0.00168 -0.00026
Po3 -0.00179 -0.00308 0.00433
Po4 -0.00033 0.00018 0.00171
Po5 -0.00073 0.00032 -0.00020
Po6 -0.00017 0.00000 -0.00008
Po7 0.00041 -0.00132 0.00035
Po8 0.00042 -0.00058 -0.00037
Po9 0.00034 -0.00028 -0.00074
Po10 -0.01252 -0.00056 0.00640
Po11 0.00200 0.00774 0.00252
Po12 -0.00116 0.00194 0.00405
Po13 0.00085 0.00058 -0.00240
Po14 0.00055 -0.00052 -0.00073
Po15 0.00073 -0.00279 0.00427
Po16 -0.00032 0.00031 0.00044
Po17 0.00032 -0.00716 0.02537
Po18 -0.00078 0.00171 0.00119
Po19 0.00022 0.00083 -0.00120
Po20 0.00018 0.00021 -0.00104
Po21 0.00044 0.00080 0.00048
Po22 0.01505 0.00172 -0.04544
Po23 -0.00073 0.00004 0.00043
Po24 0.00046 -0.00167 0.00018

Po22 moved by 0.00257 0.00130 -0.01472; energy -503358.563665
P1 -0.00694 -0.00621 -0.00217
P2 0.00077 0.00037 0.00014
P3 -0.00075 0.00008 -0.00062
P4 0.00047 0.00036 -0.00016
P5 0.00722 -0.00479 -0.00476
P6 0.00016 0.00041 -0.00009
P7 -0.00019 0.00016 0.00044
P8 0.00076 0.00720 -0.00182
Tl1 0.00131 0.00286 0.00120
Tl2 -0.00002 0.00196 0.00124
Tl3 -0.00036 0.00041 0.00004
Tl4 -0.00025 0.00335 -0.00228
Tl5 -0.00241 0.00127 0.00078
Tl6 0.00067 -0.00030 -0.00096
Tl7 -0.00014 0.00022 0.00042
Tl8 -0.00019 0.00007 -0.00072
Po1 0.00037 -0.00102 0.00116
Po2 0.00054 0.00108 -0.00034
Po3 0.00198 0.00179 -0.00223
Po4 -0.00021 -0.00111 -0.00186
Po5 0.00015 -0.00002 0.00137
Po6 -0.00024 -0.00090 0.00087
Po7 -0.00023 -0.00086 0.00026
Po8 0.00115 0.00021 0.00063
Po9 0.00092 -0.00054 0.00044
Po10 0.01205 0.00077 -0.00571
Po11 -0.00148 -0.00848 -0.00206
Po12 0.00046 -0.00185 -0.00327
Po13 -0.00053 -0.00147 0.00149
Po14 0.00026 -0.00146 0.00130
Po15 0.00002 0.00167 -0.00370
Po16 -0.00074 -0.00068 0.00085
Po17 -0.00090 0.00802 -0.02665
Po18 0.00004 -0.00268 -0.00059
Po19 0.00015 0.00142 -0.00022
Po20 0.00013 0.00093 0.00054
Po21 0.00055 -0.00105 0.00019
Po22 -0.01481 -0.00211 0.04706
Po23 0.00022 -0.00052 -0.00038
Po24 -0.00001 0.00142 0.00017

Po23 moved by 0.01500 0.00001 -0.00020; energy -503358.563711
P1 0.00012 0.00110 -0.00054
P2 0.00090 -0.00010 -0.00320
P3 -0.00088 0.00275 0.00094
P4 -0.00051 0.00068 -0.00042
P5 0.00025 0.00178 -0.00044
P6 -0.00153 0.00088 -0.00156
P7 0.00029 0.00079 -0.00133
P8 0.00028 -0.00034 -0.00074
Tl1 0.00167 -0.00343 0.00076
Tl2 -0.00043 0.00011 0.00010
Tl3 -0.00059 0.00137 -0.00004
Tl4 -0.00016 0.00033 -0.00005
Tl5 -0.00026 -0.00056 -0.00090
Tl6 0.00065 -0.00022 -0.00018
Tl7 -0.00002 0.00030 0.00061
Tl8 -0.00028 -0.00005 -0.00026
Po1 -0.00045 0.00104 -0.00101
Po2 0.00095 0.00160 -0.00066
Po3 0.00009 -0.00096 0.00081
Po4 0.00018 -0.00255 0.00543
Po5 -0.00003 -0.00197 0.00113
Po6 0.00008 -0.00117 0.00023
Po7 0.00177 -0.00095 0.00063
Po8 0.00116 0.00087 0.00021
Po9 0.00105 -0.00100 0.00079
Po10 -0.00088 0.00002 -0.00051
Po11 0.03199 0.00061 0.00133
Po12 0.00262 -0.00079 -0.00076
Po13 0.00031 -0.00071 -0.00041
Po14 0.00049 -0.00148 0.00011
Po15 0.00035 -0.00035 0.00078
Po16 0.00266 0.00027 -0.00402
Po17 -0.00014 -0.00007 0.00053
Po18 -0.00082 -0.00224 0.00053
Po19 -0.00209 0.00084 -0.00182
Po20 0.00041 0.00029 0.00050
Po21 0.00073 0.00014 0.00024
Po22 0.00053 0.00008 -0.00023
Po23 -0.04067 0.00427 0.00382
Po24 0.00019 -0.00117 -0.00038

Po23 moved by -0.01500 -0.00001 0.00020; energy -503358.563755
P1 -0.00050 0.00006 -0.00113
P2 0.00074 -0.00064 0.00255
P3 -0.00070 -0.00056 -0.00066
P4 -0.00041 -0.00088 -0.00101
P5 -0.00002 0.00074 0.00011
P6 0.00197 -0.00084 0.00122
P7 -0.00089 0.00022 0.00049
P8 0.00074 0.00054 -0.00049
Tl1 -0.00339 0.00297 -0.00002
Tl2 0.00039 0.00024 -0.00017
Tl3 -0.00045 -0.00087 0.00082
Tl4 -0.00025 -0.00016 -0.00018
Tl5 -0.00006 -0.00014 -0.00037
Tl6 0.00048 0.00005 -0.00059
Tl7 0.00011 -0.00031 -0.00062
Tl8 0.00005 -0.00031 0.00006
Po1 -0.00017 0.00020 -0.00038
Po2 0.00001 0.00114 0.00008
Po3 0.00012 -0.00034 0.00128
Po4 -0.00073 0.00135 -0.00498
Po5 -0.00062 0.00227 0.00005
Po6 -0.00053 0.00014 0.00050
Po7 -0.00153 -0.00121 -0.00003
Po8 0.00044 -0.00125 0.00005
Po9 0.00022 0.00015 -0.00114
Po10 0.00025 0.00028 0.00126
Po11 -0.03179 -0.00070 -0.00085
Po12 -0.00332 0.00129 0.00187
Po13 -0.00001 -0.00017 -0.00052
Po14 0.00030 -0.00051 0.00047
Po15 0.00040 -0.00075 -0.00026
Po16 -0.00375 -0.00071 0.00561
Po17 -0.00020 0.00012 0.00026
Po18 0.00009 0.00113 0.00004
Po19 0.00245 0.00142 0.00033
Po20 -0.00010 0.00085 -0.00095
Po21 0.00025 -0.00044 0.00039
Po22 -0.00026 -0.00022 0.00059
Po23 0.04042 -0.00510 -0.00437
Po24 0.00022 0.00097 0.00066

Po23 moved by -0.00337 0.01462 0.00011; energy -503358.563867
P1 -0.00020 0.00062 -0.00078
P2 0.00121 0.00007 0.00040
P3 0.00032 0.00205 -0.00016
P4 -0.00045 -0.00061 -0.00109
P5 0.00010 0.00172 -0.00013
P6 0.00098 -0.00084 -0.00503
P7 -0.00132 0.00114 -0.00270
P8 0.00059 0.00006 -0.00079
Tl1 -0.00354 0.00387 0.00075
Tl2 0.00016 -0.00021 -0.00072
Tl3 -0.00086 0.00760 -0.00075
Tl4 -0.00027 -0.00003 -0.00013
Tl5 -0.00009 -0.00125 -0.00078
Tl6 0.00044 -0.00003 -0.00065
Tl7 0.00022 0.00072 -0.00024
Tl8 -0.00019 -0.00020 0.00004
Po1 -0.00042 0.00006 -0.00086
Po2 -0.00035 0.00121 0.00038
Po3 0.00017 -0.00057 0.00102
Po4 -0.00065 -0.00007 -0.00192
Po5 -0.00061 0.00609 0.00145
Po6 -0.00036 -0.00057 0.00067
Po7 0.00031 -0.00072 -0.00016
Po8 0.00092 0.00012 -0.00038
Po9 0.00027 -0.00063 0.00022
Po10 -0.00085 0.00220 0.00067
Po11 -0.00866 0.00463 0.00160
Po12 -0.00142 0.00146 0.00163
Po13 0.00009 -0.00044 -0.00008
Po14 0.00072 -0.00026 0.00058
Po15 0.00040 -0.00041 0.00035
Po16 -0.00185 0.00422 -0.00317
Po17 0.00019 -0.00056 0.00026
Po18 -0.00055 -0.00130 0.00042
Po19 -0.00039 0.00051 -0.00155
Po20 -0.00006 0.00086 -0.00043
Po21 0.00150 -0.00081 0.00268
Po22 0.00060 -0.00017 0.00068
Po23 0.01356 -0.02942 0.00686
Po24 0.00031 -0.00008 0.00182

Po23 moved by 0.00337 -0.01462 -0.00011; energy -503358.563755
P1 -0.00017 0.00051 -0.00091
P2 0.00044 -0.00079 -0.00098
P3 -0.00191 0.00015 0.00044
P4 -0.00047 0.00042 -0.00035
P5 0.00012 0.00080 -0.00021
P6 -0.00051 0.00087 0.00469
P7 0.00065 -0.00019 0.00181
P8 0.00044 0.00014 -0.00047
Tl1 0.00198 -0.00433 0.00001
Tl2 -0.00022 0.00054 0.00061
Tl3 -0.00013 -0.00662 0.00149
Tl4 -0.00015 0.00019 -0.00008
Tl5 -0.00022 0.00058 -0.00047
Tl6 0.00068 -0.00012 -0.00012
Tl7 -0.00010 -0.00073 0.00024
Tl8 -0.00004 -0.00017 -0.00022
Po1 -0.00019 0.00116 -0.00053
Po2 0.00134 0.00156 -0.00096
Po3 0.00005 -0.00072 0.00106
Po4 0.00008 -0.00089 0.00186
Po5 -0.00003 -0.00582 -0.00026
Po6 -0.00007 -0.00042 0.00011
Po7 -0.00012 -0.00144 0.00074
Po8 0.00066 -0.00050 0.00064
Po9 0.00098 -0.00020 -0.00050
Po10 0.00022 -0.00186 0.00008
Po11 0.00896 -0.00541 -0.00123
Po12 0.00071 -0.00106 -0.00063
Po13 0.00021 -0.00045 -0.00085
Po14 0.00008 -0.00174 0.00000
Po15 0.00034 -0.00070 0.00018
Po16 0.00079 -0.00452 0.00458
Po17 -0.00055 0.00051 0.00052
Po18 -0.00018 0.00021 0.00015
Po19 0.00074 0.00176 0.00012
Po20 0.00036 0.00028 -0.00006
Po21 -0.00047 0.00057 -0.00198
Po22 -0.00037 0.00010 -0.00024
Po23 -0.01406 0.02853 -0.00682
Po24 0.00013 -0.00018 -0.00147

Po23 moved by -0.00257 -0.00130 0.01472; energy -503358.563810
P1 -0.00022 -0.00029 -0.00123
P2 -0.00021 -0.00143 -0.00172
P3 -0.00365 -0.00240 0.00138
P4 -0.00027 -0.00072 -0.00022
P5 -0.00039 -0.00080 -0.00071
P6 -0.00065 -0.00219 0.01037
P7 0.00129 -0.00216 0.00413
P8 0.00044 0.00010 -0.00022
Tl1 -0.00027 0.00056 -0.00020
Tl2 0.00027 -0.00042 -0.00042
Tl3 -0.00048 0.00101 0.00117
Tl4 -0.00039 -0.00034 -0.00034
Tl5 0.00015 0.00068 0.00018
Tl6 0.00056 0.00008 -0.00063
Tl7 -0.00024 0.00057 0.00096
Tl8 0.00001 -0.00042 -0.00042
Po1 -0.00054 0.00014 0.00005
Po2 0.00049 0.00211 -0.00030
Po3 0.00008 -0.00006 0.00057
Po4 0.00336 0.00107 0.00102
Po5 -0.00049 -0.00115 0.00008
Po6 0.00010 0.00125 0.00090
Po7 0.00010 -0.00122 0.00373
Po8 0.00063 -0.00238 0.00067
Po9 0.00092 0.00068 -0.00233
Po10 0.00000 0.00047 0.00044
Po11 -0.00658 -0.00140 0.00025
Po12 -0.00055 0.00037 -0.00059
Po13 0.00013 -0.00036 -0.00012
Po14 0.00039 0.00026 0.00123
Po15 0.00051 -0.00048 -0.00019
Po16 -0.00423 -0.00785 0.03115
Po17 -0.00008 -0.00088 0.00036
Po18 0.00067 0.00469 0.00119
Po19 0.00064 0.00109 0.00429
Po20 0.00005 0.00010 -0.00011
Po21 -0.00149 0.00142 -0.00188
Po22 -0.00038 0.00039 0.00063
Po23 0.00985 0.00987 -0.05495
Po24 0.00044 0.00006 0.00175

Po23 moved by 0.00257 0.00130 -0.01472; energy -503358.563463
P1 -0.00017 0.00144 -0.00043
P2 0.00186 0.00067 0.00122
P3 0.00203 0.00457 -0.00121
P4 -0.00065 0.00049 -0.00128
P5 0.00064 0.00331 0.00039
P6 0.00101 0.00215 -0.01022
P7 -0.00181 0.00312 -0.00507
P8 0.00057 0.00014 -0.00103
Tl1 -0.00148 -0.00074 0.00096
Tl2 -0.00031 0.00076 0.00027
Tl3 -0.00055 -0.00057 -0.00037
Tl4 -0.00003 0.00050 0.00012
Tl5 -0.00046 -0.00138 -0.00144
Tl6 0.00056 -0.00024 -0.00013
Tl7 0.00036 -0.00055 -0.00099
Tl8 -0.00024 0.00006 0.00022
Po1 -0.00009 0.00108 -0.00145
Po2 0.00047 0.00063 -0.00030
Po3 0.00014 -0.00125 0.00153
Po4 -0.00392 -0.00196 -0.00120
Po5 -0.00018 0.00143 0.00106
Po6 -0.00055 -0.00230 -0.00014
Po7 0.00008 -0.00095 -0.00314
Po8 0.00097 0.00209 -0.00046
Po9 0.00034 -0.00154 0.00206
Po10 -0.00063 -0.00017 0.00034
Po11 0.00683 0.00063 0.00026
Po12 -0.00014 -0.00006 0.00161
Po13 0.00019 -0.00054 -0.00081
Po14 0.00043 -0.00227 -0.00068
Po15 0.00023 -0.00061 0.00074
Po16 0.00288 0.00680 -0.02719
Po17 -0.00025 0.00084 0.00043
Po18 -0.00141 -0.00587 -0.00062
Po19 -0.00028 0.00115 -0.00580
Po20 0.00026 0.00105 -0.00038
Po21 0.00251 -0.00167 0.00253
Po22 0.00062 -0.00044 -0.00019
Po23 -0.00986 -0.00956 0.05210
Po24 0.00000 -0.00023 -0.00135

Po24 moved by 0.01500 0.00001 -0.00020; energy -503358.563733
P1 0.00002 -0.00388 0.00013
P2 0.00174 -0.00430 0.00110
P3 0.01018 0.00132 0.00004
P4 0.00984 0.00149 -0.00119
P5 -0.00001 0.00635 -0.00180
P6 0.00065 0.00500 -0.00209
P7 -0.00007 0.00063 -0.00080
P8 0.00141 0.00004 -0.00017
Tl1 -0.00092 -0.00012 0.00022
Tl2 0.00674 0.00036 -0.00219
Tl3 -0.00061 0.00028 0.00045
Tl4 0.00526 0.00013 0.00278
Tl5 0.00006 -0.00031 -0.00061
Tl6 0.00073 -0.00021 -0.00045
Tl7 -0.00032 -0.00041 0.00165
Tl8 -0.00103 -0.00001 -0.00013
Po1 -0.00019 0.00041 -0.00115
Po2 0.00049 0.00142 -0.00010
Po3 0.00072 0.00138 0.00187
Po4 0.00019 0.00132 0.00023
Po5 -0.00015 0.00008 0.00032
Po6 0.00122 0.00188 -0.00024
Po7 0.00026 -0.00109 -0.00043
Po8 0.00113 -0.00011 -0.00034
Po9 0.00006 -0.00086 0.00075
Po10 -0.00088 0.00003 0.00066
Po11 0.00043 -0.00060 0.00046
Po12 -0.00143 -0.00027 0.00107
Po13 0.00012 -0.00015 -0.00041
Po14 0.00041 -0.00101 0.00057
Po15 0.00110 -0.00026 0.00064
Po16 0.00051 -0.00098 0.00081
Po17 -0.00016 0.00002 0.00031
Po18 0.00068 -0.00445 0.00195
Po19 0.00008 0.00117 -0.00070
Po20 0.00003 0.00042 -0.00062
Po21 0.00048 -0.00080 0.00092
Po22 0.00030 -0.00014 0.00048
Po23 -0.00026 -0.00018 0.00024
Po24 -0.03887 -0.00359 -0.00423

Po24 moved by -0.01500 -0.00001 0.00020; energy -503358.563776
P1 -0.00036 0.00502 -0.00182
P2 -0.00014 0.00358 -0.00167
P3 -0.01180 0.00083 0.00028
P4 -0.01081 -0.00168 -0.00024
P5 0.00018 -0.00389 0.00146
P6 -0.00016 -0.00496 0.00183
P7 -0.00058 0.00028 -0.00005
P8 -0.00037 0.00018 -0.00109
Tl1 -0.00085 -0.00001 0.00055
Tl2 -0.00669 -0.00006 0.00190
Tl3 -0.00043 0.00010 0.00033
Tl4 -0.00537 0.00002 -0.00279
Tl5 -0.00036 -0.00032 -0.00063
Tl6 0.00040 0.00004 -0.00030
Tl7 0.00042 0.00034 -0.00168
Tl8 0.00080 -0.00036 -0.00006
Po1 -0.00043 0.00078 -0.00026
Po2 0.00048 0.00134 -0.00049
Po3 -0.00052 -0.00265 0.00022
Po4 -0.00074 -0.00229 -0.00039
Po5 -0.00049 0.00018 0.00088
Po6 -0.00164 -0.00282 0.00104
Po7 -0.00008 -0.00109 0.00101
Po8 0.00044 -0.00029 0.00058
Po9 0.00120 0.00005 -0.00100
Po10 0.00024 0.00029 0.00003
Po11 0.00010 -0.00011 -0.00001
Po12 0.00077 0.00057 -0.00012
Po13 0.00018 -0.00073 -0.00052
Po14 0.00040 -0.00096 0.00001
Po15 -0.00035 -0.00081 -0.00008
Po16 -0.00151 0.00060 0.00046
Po17 -0.00019 -0.00008 0.00051
Po18 -0.00141 0.00343 -0.00137
Po19 0.00029 0.00108 -0.00072
Po20 0.00027 0.00071 0.00013
Po21 0.00051 0.00056 -0.00026
Po22 -0.00008 0.00011 -0.00004
Po23 -0.00024 -0.00030 -0.00017
Po24 0.03892 0.00334 0.00453

Po24 moved by -0.00337 0.01462 0.00011; energy -503358.563710
P1 -0.00800 0.00210 0.00620
P2 -0.00587 0.00018 0.00642
P3 -0.00341 0.01649 -0.00897
P4 -0.00215 0.01639 -0.00801
P5 0.00744 0.00128 0.00758
P6 0.00714 -0.00158 0.00783
P7 -0.00009 0.00120 -0.00012
P8 0.00080 0.00103 -0.00159
Tl1 -0.00104 0.00012 0.00033
Tl2 -0.00141 0.00082 0.00050
Tl3 -0.00063 0.00004 0.00058
Tl4 -0.00060 0.00057 0.00001
Tl5 0.00008 -0.00026 -0.00032
Tl6 0.00048 0.00031 -0.00036
Tl7 -0.00007 0.00006 -0.00230
Tl8 0.00034 -0.00045 -0.00011
Po1 -0.00092 0.00063 0.00007
Po2 0.00055 0.00156 -0.00038
Po3 0.00024 -0.00191 0.00116
Po4 -0.00068 -0.00093 -0.00038
Po5 -0.00043 -0.00079 0.00405
Po6 0.00287 0.00153 -0.00232
Po7 -0.00023 -0.00102 0.00374
Po8 0.00101 -0.00025 -0.00053
Po9 0.00015 -0.00182 -0.00553
Po10 -0.00052 0.00009 -0.00639
Po11 0.00095 -0.00011 -0.00042
Po12 0.00016 0.00013 0.00098
Po13 0.00089 -0.00041 -0.00143
Po14 0.00044 -0.00058 0.00041
Po15 0.00013 -0.00115 -0.00013
Po16 -0.00018 0.00066 0.00062
Po17 -0.00003 -0.00045 0.00128
Po18 -0.00228 0.00404 -0.00360
Po19 0.00071 0.00121 0.00031
Po20 -0.00002 0.00050 -0.00050
Po21 0.00006 -0.00033 -0.00124
Po22 -0.00021 0.00047 -0.00138
Po23 -0.00130 -0.00043 -0.00007
Po24 0.00558 -0.03892 0.00398

Po24 moved by 0.00337 -0.01462 -0.00011; energy -503358.563795
P1 0.00752 -0.00080 -0.00790
P2 0.00765 -0.00106 -0.00697
P3 0.00193 -0.01617 0.00959
P4 0.00111 -0.01480 0.00625
P5 -0.00712 0.00139 -0.00789
P6 -0.00680 0.00150 -0.00811
P7 -0.00055 -0.00034 -0.00078
P8 0.00021 -0.00081 0.00034
Tl1 -0.00073 -0.00027 0.00044
Tl2 0.00140 -0.00057 -0.00074
Tl3 -0.00041 0.00036 0.00020
Tl4 0.00019 -0.00036 -0.00017
Tl5 -0.00038 -0.00040 -0.00092
Tl6 0.00064 -0.00046 -0.00040
Tl7 0.00017 -0.00011 0.00219
Tl8 -0.00055 0.00006 -0.00001
Po1 0.00030 0.00059 -0.00146
Po2 0.00041 0.00120 -0.00021
Po3 -0.00004 0.00058 0.00093
Po4 0.00013 0.00004 0.00025
Po5 -0.00022 0.00107 -0.00291
Po6 -0.00330 -0.00250 0.00312
Po7 0.00040 -0.00116 -0.00311
Po8 0.00057 -0.00014 0.00076
Po9 0.00110 0.00093 0.00525
Po10 -0.00012 0.00026 0.00715
Po11 -0.00042 -0.00062 0.00085
Po12 -0.00083 0.00015 0.00002
Po13 -0.00060 -0.00048 0.00051
Po14 0.00038 -0.00140 0.00016
Po15 0.00062 0.00001 0.00068
Po16 -0.00086 -0.00102 0.00068
Po17 -0.00031 0.00039 -0.00048
Po18 0.00154 -0.00512 0.00418
Po19 -0.00034 0.00105 -0.00173
Po20 0.00031 0.00064 -0.00004
Po21 0.00094 0.00010 0.00193
Po22 0.00044 -0.00049 0.00181
Po23 0.00079 -0.00004 0.00012
Po24 -0.00520 0.03874 -0.00360

Po24 moved by -0.00257 -0.00130 0.01472; energy -503358.563709
P1 0.00090 0.00511 -0.00182
P2 0.00112 0.00422 -0.00187
P3 -0.00290 -0.00652 0.01115
P4 -0.00217 -0.00937 0.00992
P5 -0.00062 0.00431 -0.00075
P6 -0.00015 0.00359 -0.00021
P7 -0.00014 0.00032 0.00001
P8 -0.00007 0.00101 -0.00056
Tl1 -0.00072 -0.00052 0.00029
Tl2 -0.00037 -0.00019 0.00134
Tl3 -0.00047 0.00038 -0.00171
Tl4 0.00289 -0.00108 0.00158
Tl5 -0.00005 -0.00046 -0.00064
Tl6 0.00063 -0.00021 -0.00051
Tl7 0.00147 -0.00080 0.01117
Tl8 -0.00087 0.00031 0.00374
Po1 -0.00016 -0.00024 -0.00092
Po2 0.00046 0.00126 -0.00030
Po3 0.00114 0.00034 0.00093
Po4 0.00011 0.00050 -0.00044
Po5 -0.00041 0.00048 0.00173
Po6 -0.00286 -0.00349 0.00240
Po7 -0.00001 -0.00005 0.00075
Po8 -0.00056 0.00002 0.00296
Po9 0.00048 -0.00236 -0.00065
Po10 -0.00027 -0.00050 -0.00222
Po11 0.00029 -0.00117 -0.00021
Po12 -0.00016 0.00005 0.00100
Po13 0.00011 -0.00063 -0.00084
Po14 0.00041 -0.00081 0.00055
Po15 0.00003 -0.00013 0.00092
Po16 -0.00160 -0.00072 0.00092
Po17 -0.00028 0.00053 0.00051
Po18 0.00058 -0.00383 0.00170
Po19 0.00009 0.00118 -0.00066
Po20 0.00181 0.00104 0.00292
Po21 0.00047 0.00003 0.00039
Po22 0.00020 0.00017 0.00035
Po23 -0.00064 0.00129 0.00159
Po24 0.00229 0.00698 -0.04453

Po24 moved by 0.00257 0.00130 -0.01472; energy -503358.563708
P1 -0.00123 -0.00408 0.00013
P2 0.00046 -0.00489 0.00134
P3 0.00126 0.00860 -0.01089
P4 0.00129 0.00925 -0.01135
P5 0.00078 -0.00188 0.00038
P6 0.00064 -0.00351 -0.00002
P7 -0.00049 0.00058 -0.00084
P8 0.00108 -0.00082 -0.00070
Tl1 -0.00105 0.00039 0.00048
Tl2 0.00042 0.00048 -0.00158
Tl3 -0.00057 -0.00001 0.00255
Tl4 -0.00327 0.00126 -0.00173
Tl5 -0.00025 -0.00019 -0.00060
Tl6 0.00049 0.00006 -0.00025
Tl7 -0.00145 0.00087 -0.01196
Tl8 0.00062 -0.00071 -0.00356
Po1 -0.00046 0.00144 -0.00048
Po2 0.00051 0.00150 -0.00031
Po3 -0.00094 -0.00164 0.00115
Po4 -0.00064 -0.00141 0.00027
Po5 -0.00023 -0.00024 -0.00051
Po6 0.00243 0.00256 -0.00162
Po7 0.00019 -0.00210 -0.00016
Po8 0.00210 -0.00042 -0.00270
Po9 0.00079 0.00149 0.00043
Po10 -0.00038 0.00085 0.00290
Po11 0.00022 0.00045 0.00065
Po12 -0.00053 0.00023 -0.00004
Po13 0.00019 -0.00027 -0.00007
Po14 0.00040 -0.00116 0.00003
Po15 0.00072 -0.00098 -0.00035
Po16 0.00059 0.00039 0.00035
Po17 -0.00007 -0.00059 0.00030
Po18 -0.00130 0.00281 -0.00111
Po19 0.00028 0.00108 -0.00075
Po20 -0.00148 0.00008 -0.00342
Po21 0.00052 -0.00025 0.00027
Po22 0.00003 -0.00020 0.00008
Po23 0.00015 -0.00179 -0.00154
Po24 -0.00186 -0.00726 0.04521
```

The force constants are Φ(iα, jβ) = −ΔF(jβ)/Δu(iα), with the forces at rest taken off. In the first cell the force on P1 changes by -0.20395 eV/Å along its shift, so its spring that way is 0.20395/0.015 = 13.596 eV/Å² from this one sense. The two senses are averaged, and symmetry supplies the other atoms.

An exact Φ is symmetric, and each row sums to zero over the atoms, since moving the whole crystal costs nothing. The raw one is asymmetric by 0.0002 eV/Å² in root mean square and 0.0023 at most, and its sums miss zero by up to 0.0013. Both faults were taken out. That repair, weighted by the masses and applied to a mode's eigenvector, measures the mode's noise, which is taken as no less than the root-mean-square asymmetry divided by the mode's mean mass, weighted by the squared displacements. For the lowest mode its size is 5.19e-06 eV/Å²/amu, which is worth 521.47 × √5.19e-06 = 1.2 cm⁻¹. A mode whose frequency is under its own noise can't be told from zero.

Each site's own block of Φ gives the springs that hold it when all other atoms stand still, and the frequencies at which it would rattle alone:

| Site | Atoms | Principal springs (eV/Å²) | Lone frequencies (cm⁻¹) |
| --- | --- | --- | --- |
| P1 | 1 | 6.57 12.43 13.68 | 240 330 346 |
| P2 | 1 | 6.08 12.15 13.30 | 231 327 342 |
| P3 | 1 | 5.81 12.16 13.66 | 226 327 346 |
| P4 | 1 | 5.80 12.45 13.94 | 226 331 350 |
| P5 | 1 | 5.99 12.63 13.79 | 229 333 348 |
| P6 | 1 | 5.57 12.23 13.51 | 221 328 344 |
| P7 | 1 | 4.06 12.08 13.30 | 189 326 342 |
| P8 | 1 | 3.49 12.19 13.00 | 175 327 338 |
| Tl1 | 1 | 0.38 1.48 2.11 | 23 44 53 |
| Tl2 | 1 | 1.06 1.80 2.02 | 38 49 52 |
| Tl3 | 1 | 0.49 1.53 2.73 | 26 45 60 |
| Tl4 | 1 | 0.61 1.12 1.34 | 28 39 42 |
| Tl5 | 1 | 0.56 0.78 2.15 | 27 32 53 |
| Tl6 | 1 | 0.37 1.11 1.62 | 22 38 46 |
| Tl7 | 1 | 1.18 1.63 2.24 | 40 47 55 |
| Tl8 | 1 | 0.87 1.54 1.74 | 34 45 48 |
| Po1 | 1 | 2.73 3.76 4.62 | 60 70 78 |
| Po2 | 1 | 1.14 2.69 2.84 | 38 59 61 |
| Po3 | 1 | 2.32 4.02 4.77 | 55 72 79 |
| Po4 | 1 | 2.58 3.20 5.29 | 58 65 83 |
| Po5 | 1 | 1.94 2.95 4.15 | 50 62 74 |
| Po6 | 1 | 1.28 3.40 4.03 | 41 67 72 |
| Po7 | 1 | 2.96 3.65 4.62 | 62 69 78 |
| Po8 | 1 | 1.74 2.55 3.66 | 48 58 69 |
| Po9 | 1 | 2.80 3.38 4.45 | 60 66 76 |
| Po10 | 1 | 2.37 3.58 5.37 | 56 68 84 |
| Po11 | 1 | 2.56 3.21 4.48 | 58 65 76 |
| Po12 | 1 | 1.58 2.35 3.92 | 45 55 71 |
| Po13 | 1 | 2.36 4.04 4.69 | 55 72 78 |
| Po14 | 1 | 2.02 2.77 2.81 | 51 60 61 |
| Po15 | 1 | 2.33 3.49 4.91 | 55 67 80 |
| Po16 | 1 | 2.56 3.40 5.41 | 58 66 84 |
| Po17 | 1 | 0.93 3.22 3.64 | 35 65 69 |
| Po18 | 1 | 2.25 3.25 3.95 | 54 65 72 |
| Po19 | 1 | 2.55 3.50 4.59 | 58 67 77 |
| Po20 | 1 | 1.62 2.46 3.36 | 46 57 66 |
| Po21 | 1 | 1.16 3.36 4.29 | 39 66 75 |
| Po22 | 1 | 2.83 3.16 5.20 | 61 64 82 |
| Po23 | 1 | 1.62 2.81 3.73 | 46 61 70 |
| Po24 | 1 | 2.24 2.88 3.27 | 54 61 65 |

### The modes

Where an element has no stable isotope, one isotope's mass is used: Po-209. Dividing Φ by the square roots of the two masses gives the dynamical matrix, whose eigenvalues are the squared frequencies. Three are the crystal's rigid translations, which leaves 117 optical modes. The matrix was first split by the point group's representations, so that each mode has a label however close two frequencies lie. By symmetry the optical modes are 117A, allowed in both Raman and infrared spectra.

For the highest mode the eigenvalue is 0.8572 eV/Å²/amu, and 521.47 × √0.8572 = 482.8 cm⁻¹. The number of atoms that take part is the inverse of the sum of the squares of their shares of the kinetic energy.

| Mode | cm⁻¹ | THz | Symmetry | Allowed in | Atoms taking part | Kinetic energy and motion |
| --- | --- | --- | --- | --- | --- | --- |
| 1 | 7.6 | 0.23 | A | Raman and infrared | 20.6 | Po 73%, Tl 26% |
| 2 | 10.6 | 0.32 | A | Raman and infrared | 23.6 | Po 70%, Tl 28% |
| 3 | 11.3 | 0.34 | A | Raman and infrared | 9.8 | Po 56%, Tl 43% |
| 4 | 11.9 | 0.36 | A | Raman and infrared | 8.3 | Tl 53%, Po 44% |
| 5 | 12.9 | 0.39 | A | Raman and infrared | 18.2 | Po 73%, Tl 24% |
| 6 | 15.2 | 0.46 | A | Raman and infrared | 12.8 | Po 52%, Tl 46% |
| 7 | 15.9 | 0.48 | A | Raman and infrared | 11.4 | Po 59%, Tl 37% |
| 8 | 16.9 | 0.51 | A | Raman and infrared | 18.1 | Po 60%, Tl 37% |
| 9 | 17.8 | 0.53 | A | Raman and infrared | 6.8 | Po 54%, Tl 44% |
| 10 | 18.3 | 0.55 | A | Raman and infrared | 16.6 | Po 57%, Tl 42% |
| 11 | 19.9 | 0.60 | A | Raman and infrared | 24.4 | Po 61%, Tl 38% |
| 12 | 20.7 | 0.62 | A | Raman and infrared | 12.9 | Tl 55%, Po 45% |
| 13 | 22.3 | 0.67 | A | Raman and infrared | 18.3 | Tl 49%, Po 49% |
| 14 | 22.6 | 0.68 | A | Raman and infrared | 16.6 | Po 66%, Tl 34% |
| 15 | 23.4 | 0.70 | A | Raman and infrared | 17.5 | Po 63%, Tl 36% |
| 16 | 24.8 | 0.74 | A | Raman and infrared | 15.3 | Tl 56%, Po 43% |
| 17 | 24.8 | 0.74 | A | Raman and infrared | 8.7 | Tl 57%, Po 42% |
| 18 | 25.4 | 0.76 | A | Raman and infrared | 13.0 | Tl 52%, Po 46% |
| 19 | 27.3 | 0.82 | A | Raman and infrared | 15.5 | Po 74%, Tl 25% |
| 20 | 27.8 | 0.83 | A | Raman and infrared | 12.2 | Tl 54%, Po 45% |
| 21 | 28.9 | 0.87 | A | Raman and infrared | 23.2 | Po 79% |
| 22 | 29.7 | 0.89 | A | Raman and infrared | 17.3 | Po 64%, Tl 34% |
| 23 | 30.9 | 0.93 | A | Raman and infrared | 20.0 | Po 65%, Tl 33% |
| 24 | 31.3 | 0.94 | A | Raman and infrared | 13.1 | Po 79%, Tl 19% |
| 25 | 33.0 | 0.99 | A | Raman and infrared | 15.3 | Po 67%, Tl 32% |
| 26 | 33.9 | 1.02 | A | Raman and infrared | 15.8 | Po 68%, Tl 31% |
| 27 | 34.5 | 1.03 | A | Raman and infrared | 14.2 | Po 54%, Tl 45% |
| 28 | 34.8 | 1.04 | A | Raman and infrared | 14.8 | Po 82%, Tl 17% |
| 29 | 35.3 | 1.06 | A | Raman and infrared | 15.2 | Po 75%, Tl 22% |
| 30 | 36.1 | 1.08 | A | Raman and infrared | 20.2 | Po 77%, Tl 22% |
| 31 | 36.5 | 1.09 | A | Raman and infrared | 18.1 | Po 76%, Tl 23% |
| 32 | 37.2 | 1.11 | A | Raman and infrared | 21.5 | Po 80%, Tl 19% |
| 33 | 38.3 | 1.15 | A | Raman and infrared | 18.9 | Po 62%, Tl 37% |
| 34 | 39.0 | 1.17 | A | Raman and infrared | 18.0 | Po 77%, Tl 22% |
| 35 | 39.4 | 1.18 | A | Raman and infrared | 18.7 | Po 64%, Tl 36% |
| 36 | 40.0 | 1.20 | A | Raman and infrared | 18.8 | Po 75%, Tl 25% |
| 37 | 40.7 | 1.22 | A | Raman and infrared | 13.9 | Po 57%, Tl 42% |
| 38 | 42.1 | 1.26 | A | Raman and infrared | 17.5 | Po 73%, Tl 26% |
| 39 | 42.5 | 1.27 | A | Raman and infrared | 20.5 | Po 66%, Tl 33% |
| 40 | 42.9 | 1.28 | A | Raman and infrared | 15.8 | Po 69%, Tl 30% |
| 41 | 43.4 | 1.30 | A | Raman and infrared | 17.0 | Po 70%, Tl 29% |
| 42 | 43.6 | 1.31 | A | Raman and infrared | 16.5 | Po 58%, Tl 42% |
| 43 | 44.8 | 1.34 | A | Raman and infrared | 18.1 | Po 64%, Tl 35% |
| 44 | 45.8 | 1.37 | A | Raman and infrared | 21.7 | Po 74%, Tl 25% |
| 45 | 47.9 | 1.44 | A | Raman and infrared | 10.6 | Po 63%, Tl 36% |
| 46 | 48.8 | 1.46 | A | Raman and infrared | 11.5 | Po 64%, Tl 35% |
| 47 | 49.1 | 1.47 | A | Raman and infrared | 9.2 | Tl 66%, Po 33% |
| 48 | 50.2 | 1.51 | A | Raman and infrared | 14.2 | Po 76%, Tl 21% |
| 49 | 51.3 | 1.54 | A | Raman and infrared | 7.9 | Po 71%, Tl 27% |
| 50 | 51.6 | 1.55 | A | Raman and infrared | 12.5 | Po 56%, Tl 43% |
| 51 | 52.9 | 1.59 | A | Raman and infrared | 13.4 | Po 75%, Tl 24% |
| 52 | 53.8 | 1.61 | A | Raman and infrared | 8.3 | Po 72%, Tl 27% |
| 53 | 54.4 | 1.63 | A | Raman and infrared | 13.3 | Po 83%, Tl 15% |
| 54 | 55.4 | 1.66 | A | Raman and infrared | 8.0 | Tl 62%, Po 38% |
| 55 | 56.0 | 1.68 | A | Raman and infrared | 12.8 | Po 79%, Tl 19% |
| 56 | 57.0 | 1.71 | A | Raman and infrared | 11.2 | Po 84%, Tl 15% |
| 57 | 57.8 | 1.73 | A | Raman and infrared | 10.7 | Po 73%, Tl 25% |
| 58 | 58.8 | 1.76 | A | Raman and infrared | 8.5 | Po 76%, Tl 24% |
| 59 | 59.0 | 1.77 | A | Raman and infrared | 17.5 | Po 72%, Tl 26% |
| 60 | 60.2 | 1.81 | A | Raman and infrared | 7.5 | Po 87% |
| 61 | 60.8 | 1.82 | A | Raman and infrared | 16.6 | Po 72%, Tl 27% |
| 62 | 61.3 | 1.84 | A | Raman and infrared | 12.4 | Po 66%, Tl 33% |
| 63 | 62.1 | 1.86 | A | Raman and infrared | 15.0 | Po 76%, Tl 21% |
| 64 | 63.7 | 1.91 | A | Raman and infrared | 10.4 | Po 75%, Tl 22% |
| 65 | 66.0 | 1.98 | A | Raman and infrared | 15.3 | Po 72%, Tl 22% |
| 66 | 66.2 | 1.98 | A | Raman and infrared | 23.2 | Po 48%, P 37% |
| 67 | 67.2 | 2.01 | A | Raman and infrared | 5.7 | Po 65%, Tl 26% |
| 68 | 67.3 | 2.02 | A | Raman and infrared | 8.0 | Po 80%, Tl 19% |
| 69 | 68.1 | 2.04 | A | Raman and infrared | 16.3 | Po 63%, Tl 19%, P 17% |
| 70 | 69.9 | 2.10 | A | Raman and infrared | 9.4 | Po 94% |
| 71 | 71.1 | 2.13 | A | Raman and infrared | 10.0 | Po 82%, Tl 15% |
| 72 | 72.0 | 2.16 | A | Raman and infrared | 10.3 | Po 63%, Tl 36% |
| 73 | 72.6 | 2.18 | A | Raman and infrared | 11.7 | Po 87% |
| 74 | 75.1 | 2.25 | A | Raman and infrared | 12.4 | Po 94% |
| 75 | 76.8 | 2.30 | A | Raman and infrared | 11.6 | Po 89% |
| 76 | 80.4 | 2.41 | A | Raman and infrared | 9.0 | Po 98% |
| 77 | 80.6 | 2.42 | A | Raman and infrared | 18.3 | Po 91% |
| 78 | 81.5 | 2.44 | A | Raman and infrared | 7.7 | Po 83%, P 16% |
| 79 | 82.0 | 2.46 | A | Raman and infrared | 8.9 | Po 71%, P 27% |
| 80 | 83.5 | 2.50 | A | Raman and infrared | 10.5 | Po 90% |
| 81 | 84.9 | 2.55 | A | Raman and infrared | 8.5 | Po 96% |
| 82 | 85.2 | 2.55 | A | Raman and infrared | 8.4 | Po 97% |
| 83 | 87.6 | 2.63 | A | Raman and infrared | 5.7 | Po 98% |
| 84 | 88.6 | 2.66 | A | Raman and infrared | 11.4 | Po 95% |
| 85 | 89.1 | 2.67 | A | Raman and infrared | 6.3 | Po 91% |
| 86 | 89.9 | 2.70 | A | Raman and infrared | 16.6 | Po 92% |
| 87 | 91.1 | 2.73 | A | Raman and infrared | 8.8 | Po 97% |
| 88 | 94.3 | 2.83 | A | Raman and infrared | 8.9 | Po 96% |
| 89 | 95.6 | 2.87 | A | Raman and infrared | 7.6 | Po 97% |
| 90 | 100.0 | 3.00 | A | Raman and infrared | 2.5 | Po 99% |
| 91 | 103.5 | 3.10 | A | Raman and infrared | 4.1 | Po 99% |
| 92 | 106.3 | 3.19 | A | Raman and infrared | 2.6 | Po 100% |
| 93 | 107.8 | 3.23 | A | Raman and infrared | 4.2 | Po 99% |
| 94 | 110.5 | 3.31 | A | Raman and infrared | 2.4 | Po 99% |
| 95 | 111.5 | 3.34 | A | Raman and infrared | 2.3 | Po 98% |
| 96 | 128.1 | 3.84 | A | Raman and infrared | 7.5 | P 84%, Po 15% |
| 97 | 137.8 | 4.13 | A | Raman and infrared | 6.6 | P 89% |
| 98 | 150.8 | 4.52 | A | Raman and infrared | 5.6 | P 93% |
| 99 | 168.8 | 5.06 | A | Raman and infrared | 4.5 | P 97% |
| 100 | 188.5 | 5.65 | A | Raman and infrared | 5.9 | P 97% |
| 101 | 191.3 | 5.74 | A | Raman and infrared | 5.3 | P 98% |
| 102 | 194.2 | 5.82 | A | Raman and infrared | 4.1 | P 97% |
| 103 | 196.9 | 5.90 | A | Raman and infrared | 5.6 | P 96% |
| 104 | 205.0 | 6.14 | A | Raman and infrared | 4.5 | P 97% |
| 105 | 223.7 | 6.71 | A | Raman and infrared | 5.4 | P 99% |
| 106 | 226.3 | 6.79 | A | Raman and infrared | 4.1 | P 97% |
| 107 | 243.5 | 7.30 | A | Raman and infrared | 3.8 | P 99% |
| 108 | 265.3 | 7.95 | A | Raman and infrared | 4.5 | P 97% |
| 109 | 272.2 | 8.16 | A | Raman and infrared | 4.3 | P 98% |
| 110 | 426.0 | 12.77 | A | Raman and infrared | 6.0 | P 100%; stretches P–P |
| 111 | 430.6 | 12.91 | A | Raman and infrared | 4.7 | P 100%; stretches P–P |
| 112 | 433.0 | 12.98 | A | Raman and infrared | 4.3 | P 100%; stretches P–P |
| 113 | 437.8 | 13.13 | A | Raman and infrared | 5.0 | P 100%; stretches P–P |
| 114 | 452.3 | 13.56 | A | Raman and infrared | 4.2 | P 100%; stretches P–P |
| 115 | 457.7 | 13.72 | A | Raman and infrared | 3.8 | P 100%; stretches P–P |
| 116 | 476.4 | 14.28 | A | Raman and infrared | 7.7 | P 100%; stretches P–P |
| 117 | 482.8 | 14.47 | A | Raman and infrared | 7.8 | P 100%; stretches P–P |

The eigenvectors of the lowest and highest modes follow, weighted by mass and of unit length, with one partner of any degenerate set:

| Atom | 8 cm⁻¹ (A) | 11 cm⁻¹ (A) | 11 cm⁻¹ (A) | 476 cm⁻¹ (A) | 483 cm⁻¹ (A) |
| --- | --- | --- | --- | --- | --- |
| P1 | 0.010 0.022 0.014 | 0.040 -0.028 0.003 | 0.020 -0.022 0.008 | 0.008 0.204 0.239 | -0.002 -0.250 -0.269 |
| P2 | 0.002 0.013 -0.006 | 0.049 -0.029 -0.017 | -0.007 -0.016 -0.039 | 0.005 0.264 0.244 | 0.009 0.250 0.212 |
| P3 | 0.003 0.014 -0.004 | 0.048 -0.029 -0.021 | -0.007 -0.030 -0.024 | 0.019 -0.243 -0.239 | 0.003 -0.239 -0.219 |
| P4 | 0.011 0.018 0.018 | 0.040 -0.031 0.005 | 0.019 -0.025 0.006 | 0.004 -0.191 -0.231 | 0.024 0.256 0.279 |
| P5 | 0.010 0.017 0.020 | 0.039 -0.029 0.004 | 0.017 -0.030 0.015 | -0.051 0.234 0.249 | -0.018 -0.277 -0.277 |
| P6 | 0.003 0.016 -0.005 | 0.047 -0.035 -0.012 | -0.007 -0.028 -0.027 | -0.070 0.273 0.269 | -0.014 0.241 0.230 |
| P7 | 0.002 0.013 -0.001 | 0.047 -0.015 -0.031 | -0.007 -0.023 -0.032 | 0.043 -0.301 -0.272 | 0.010 -0.240 -0.228 |
| P8 | 0.009 0.016 0.019 | 0.040 -0.031 0.006 | 0.020 -0.009 -0.004 | 0.034 -0.254 -0.249 | -0.007 0.258 0.260 |
| Tl1 | 0.258 0.030 -0.051 | -0.250 -0.062 0.068 | 0.045 0.219 -0.105 | 0.000 0.001 0.000 | 0.000 0.000 0.000 |
| Tl2 | 0.085 0.057 -0.005 | 0.153 -0.055 -0.040 | 0.086 0.011 -0.029 | 0.000 0.001 0.002 | 0.000 -0.004 0.001 |
| Tl3 | 0.157 0.014 -0.036 | 0.256 -0.038 0.008 | 0.145 0.142 0.048 | 0.000 -0.001 0.000 | 0.000 0.000 0.000 |
| Tl4 | 0.014 0.033 0.006 | 0.103 -0.021 0.044 | 0.119 -0.080 -0.039 | 0.000 0.000 0.002 | 0.000 0.004 -0.001 |
| Tl5 | 0.218 0.043 -0.005 | -0.104 -0.108 0.037 | -0.445 0.078 0.168 | 0.000 -0.001 0.000 | 0.000 -0.001 -0.002 |
| Tl6 | -0.283 0.008 0.026 | -0.089 0.050 0.032 | 0.060 -0.129 -0.013 | 0.000 -0.001 0.000 | 0.000 0.000 0.002 |
| Tl7 | 0.134 0.073 0.000 | 0.162 -0.142 -0.017 | 0.105 -0.098 -0.002 | 0.000 0.001 0.000 | 0.000 -0.001 -0.002 |
| Tl8 | -0.016 -0.007 0.011 | 0.107 0.059 -0.001 | 0.094 -0.088 0.041 | 0.000 0.001 0.000 | 0.000 0.000 0.001 |
| Po1 | -0.180 -0.114 0.042 | -0.122 0.140 0.025 | 0.031 -0.088 0.049 | 0.001 0.000 -0.001 | -0.001 -0.001 0.003 |
| Po2 | -0.196 -0.105 -0.024 | -0.131 0.160 0.053 | 0.023 -0.068 -0.034 | 0.000 0.001 0.000 | 0.000 0.000 -0.001 |
| Po3 | -0.053 0.030 -0.006 | -0.011 0.051 0.034 | 0.046 -0.095 0.048 | 0.000 0.001 -0.001 | 0.000 -0.001 -0.001 |
| Po4 | 0.084 0.056 -0.013 | 0.098 -0.050 -0.033 | -0.064 0.145 -0.101 | 0.000 0.000 0.003 | -0.001 -0.001 0.004 |
| Po5 | 0.237 0.027 0.033 | -0.179 -0.074 0.050 | -0.126 0.153 0.076 | 0.000 -0.001 0.001 | 0.000 0.002 -0.003 |
| Po6 | 0.041 0.061 0.025 | 0.119 -0.084 -0.022 | 0.025 -0.061 -0.041 | 0.001 0.003 0.002 | 0.000 0.000 -0.001 |
| Po7 | -0.214 -0.086 -0.012 | -0.102 0.164 -0.004 | -0.037 -0.083 -0.057 | 0.000 -0.001 0.001 | 0.000 -0.001 0.003 |
| Po8 | -0.212 -0.107 -0.115 | -0.167 0.155 -0.120 | -0.031 -0.092 -0.007 | 0.000 -0.001 0.000 | 0.000 0.000 0.000 |
| Po9 | -0.138 -0.030 -0.032 | 0.038 0.021 -0.026 | -0.041 -0.100 -0.066 | 0.000 0.001 -0.001 | -0.001 0.001 -0.004 |
| Po10 | 0.123 0.060 0.030 | -0.023 -0.143 0.026 | -0.015 -0.084 0.027 | 0.000 0.000 -0.001 | 0.000 -0.001 0.004 |
| Po11 | 0.134 0.050 -0.002 | 0.121 -0.087 -0.057 | 0.012 0.202 -0.034 | 0.001 0.002 -0.003 | 0.001 0.003 -0.002 |
| Po12 | 0.138 0.056 -0.036 | 0.118 -0.071 -0.075 | 0.087 0.206 0.031 | 0.000 -0.001 -0.001 | 0.000 0.000 -0.002 |
| Po13 | -0.180 -0.088 -0.006 | -0.125 0.206 0.024 | 0.031 -0.069 0.044 | 0.001 0.001 -0.002 | -0.001 -0.001 0.004 |
| Po14 | -0.203 -0.090 0.072 | -0.126 0.176 -0.005 | 0.019 -0.072 -0.062 | 0.000 0.001 0.000 | 0.000 0.000 0.000 |
| Po15 | -0.053 -0.024 0.032 | -0.005 0.016 0.025 | 0.048 -0.116 0.043 | 0.000 0.000 -0.001 | 0.000 0.000 -0.002 |
| Po16 | 0.081 0.089 -0.015 | 0.095 -0.127 -0.027 | -0.054 -0.057 -0.097 | 0.000 0.000 0.001 | 0.000 0.000 0.004 |
| Po17 | 0.241 -0.021 0.009 | -0.176 -0.128 0.030 | -0.120 0.366 0.164 | 0.000 -0.002 0.002 | 0.000 0.001 -0.003 |
| Po18 | 0.040 0.061 0.007 | 0.117 -0.093 -0.009 | 0.026 -0.075 0.046 | 0.001 0.002 0.003 | 0.000 0.000 0.001 |
| Po19 | -0.216 -0.117 -0.011 | -0.099 0.170 -0.027 | -0.040 -0.064 -0.076 | 0.001 -0.001 0.005 | 0.001 -0.001 0.005 |
| Po20 | -0.191 -0.102 0.051 | -0.146 0.185 0.086 | -0.016 -0.062 0.076 | 0.000 0.000 0.000 | 0.000 0.000 -0.001 |
| Po21 | -0.138 -0.046 -0.042 | 0.040 0.053 -0.043 | -0.040 -0.044 -0.076 | -0.001 0.000 -0.009 | 0.000 -0.001 -0.006 |
| Po22 | 0.118 0.042 0.034 | -0.029 -0.122 0.025 | -0.011 0.123 0.044 | -0.001 0.002 -0.006 | 0.001 -0.001 0.007 |
| Po23 | 0.135 0.044 0.006 | 0.098 -0.038 -0.024 | -0.006 0.127 -0.048 | 0.001 0.001 -0.001 | 0.001 0.002 -0.002 |
| Po24 | 0.022 0.055 0.006 | 0.128 -0.082 -0.011 | 0.030 -0.077 0.020 | 0.000 -0.003 -0.002 | -0.001 0.002 0.000 |

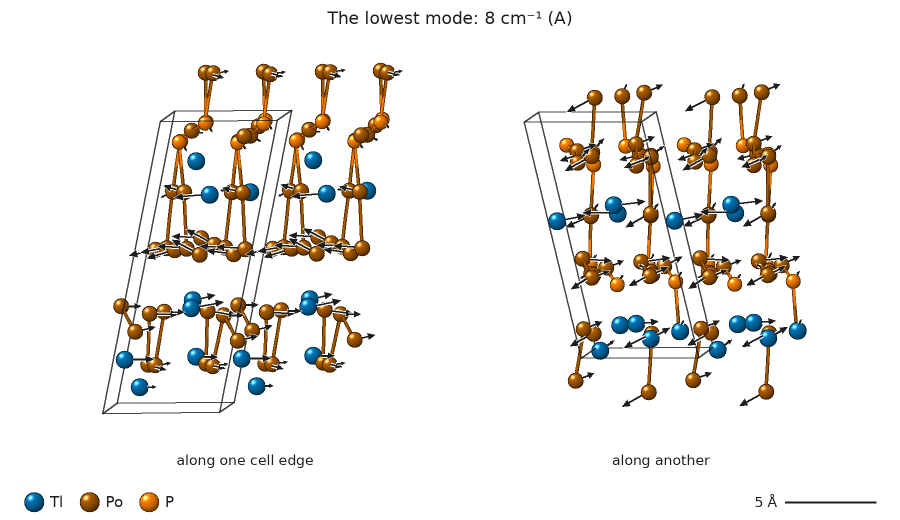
The lowest mode of polymorph S3 of TlPPo3, at 8 cm⁻¹ (A). Its kinetic energy and motion: Po 73%, Tl 26%. The arrows give the atoms' displacements, much enlarged and seen along two edges of the cell. Those under 15% of the largest are left out.

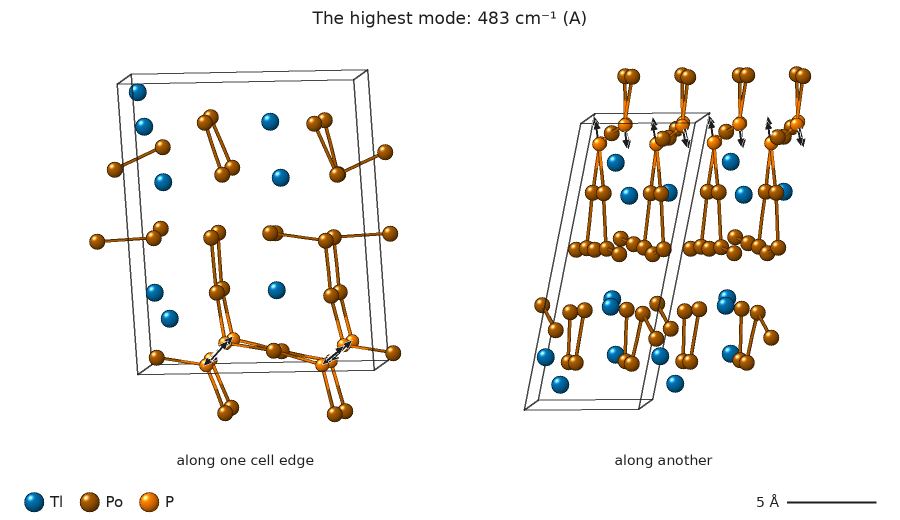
The highest mode of polymorph S3 of TlPPo3, at 483 cm⁻¹ (A). Its kinetic energy and motion: P 100%; stretches P–P. The arrows give the atoms' displacements, much enlarged and seen along two edges of the cell. Those under 15% of the largest are left out.

### Convergence and error bars

To test the settings, a mode was frozen in, by 0.03 Å for the atom that moves most, in both senses. The table has its normal coordinate Q in Å √amu, and the returned forces projected on it, in eV/(Å √amu). The frequency is 521.47 times the root of (F₋ − F₊)/2Q.

| Mode | k-mesh | Cutoff (eV) | Q | F₊ | F₋ | cm⁻¹ |
| --- | --- | --- | --- | --- | --- | --- |
| 8 cm⁻¹ (A) | 6×3×2 | 500 | 1.50646 | -0.000448 | 0.000200 | 7.65 |
| 8 cm⁻¹ (A) | 9×4×4 | 500 | 1.50646 | -0.001290 | -0.000666 | 7.51 |
| 8 cm⁻¹ (A) | 6×3×2 | 650 | 1.50646 | -0.000448 | 0.000199 | 7.65 |
| 483 cm⁻¹ (A) | 6×3×2 | 500 | 0.42639 | -0.345266 | 0.385066 | 482.58 |
| 483 cm⁻¹ (A) | 9×4×4 | 500 | 0.42639 | -0.338995 | 0.392326 | 482.91 |
| 483 cm⁻¹ (A) | 6×3×2 | 650 | 0.42639 | -0.345318 | 0.385067 | 482.60 |

So the mode at 8 cm⁻¹ (A) moves by 0.14 for the finer mesh, 0.00 for the higher cutoff, 0.01 for freezing the mode in place of single atoms and 0.09 for the noise in the force constants, which add in quadrature to ±0.2 cm⁻¹.

So the mode at 483 cm⁻¹ (A) moves by 0.33 for the finer mesh, 0.02 for the higher cutoff, 0.22 for freezing the mode in place of single atoms and 0.01 for the noise in the force constants, which add in quadrature to ±0.4 cm⁻¹.

The error bars are numerical, and rounded up. They leave out the functional's own error, which is usually the larger, and all effects of temperature.

### Against the learned potential

The search kept no frequencies for this cell, so they can't be compared.


```
Our DFT code, r²SCAN+rVV10, a relaxation of the cell and the atoms: 40 atoms (P1 at rest), 6×3×2 k-points, 500 eV, 6.3 min on one NVIDIA GB200 GPU
Our DFT code, r²SCAN+rVV10, the forces and stress at rest: 40 atoms (P1 at rest), 6×3×2 k-points, 500 eV, 13 s on one NVIDIA GB200 GPU
Our DFT code, r²SCAN+rVV10, the forces of a displaced cell: 40 atoms (P1 at rest), 6×3×2 k-points, 500 eV, 12 s (median of 240 runs) on one NVIDIA GB200 GPU
Our DFT code, r²SCAN+rVV10, the forces of a frozen mode: 40 atoms (P1 at rest), 6×3×2 k-points, 500 eV, 12 s (median of 4 runs) on one NVIDIA GB200 GPU
Our DFT code, r²SCAN+rVV10, the forces of a frozen mode: 40 atoms (P1 at rest), 9×4×4 k-points, 500 eV, 34 s (median of 4 runs) on one NVIDIA GB200 GPU
Our DFT code, r²SCAN+rVV10, the forces of a frozen mode: 40 atoms (P1 at rest), 6×3×2 k-points, 650 eV, 16 s (median of 4 runs) on one NVIDIA GB200 GPU
```

### Limits

Only Γ was calculated, so these modes say nothing of distortions that enlarge the cell. They are harmonic, at 0 K.

## Powder patterns and thermal motion of polymorph S3

DFT here is VASP in r²SCAN+rVV10.

The potential here is PET-MAD (pet-mad-s v1.6.0), an open one that learned r²SCAN and covers these elements. It has no spin–orbit coupling, and no bar covers that. Po is given a mass of 208.98, and the heat and damage of radioactive decay are left out.

A powder pattern is how a laboratory would recognise the phase. The lines' places follow from the cell by Bragg's law, λ = 2d sin θ, and their strengths from the structure factor F = Σ f·exp(−2π² g·U·g)·exp(2πi g·r), summed over the atoms. Here g is the reciprocal vector of length 1/d, r an atom's place, U its tensor of mean square displacements, and f its scattering strength. For X-rays f starts at the atomic number and falls with sin θ/λ, and for neutrons it's a fixed length, which doesn't grow with the atomic number. Both come from standard tables for neutral, natural atoms. The wavelength is set to λ = 1.5406 Å (copper Kα₁) throughout.

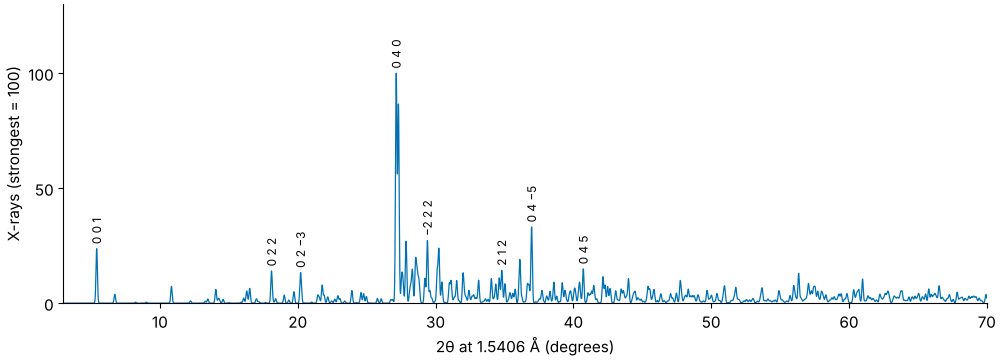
The calculated powder pattern of S3, for X-rays. Lines are given a full width of 0.12°, and some strong peaks are labelled, in the conventional cell of S3, by the reflection that adds the most at their top.

### Polymorph S3

DFT's static cell, in P1, has a = 6.478, b = 13.520 and c = 16.587 Å, with α = 93.1°, β = 99.0° and γ = 102.7°. No thermal expansion could be calculated for it, so that cell is used, and a warm sample's lines would shift.

Its harmonic phonons in PET-MAD aren't all real as interpolated, so no thermal factors are applied, and the lines at high angles are too strong.

#### The strongest X-ray line, worked through

For 0 4 0, d = 3.2827 Å, so 2θ = 27.14° and sin θ/λ = 0.1523 per Å. Each element's sum is over its atoms in the calculated cell of 40, and holds their phases.

| Element | f (electrons) | Sum, real part | Imaginary part |
| --- | --- | --- | --- |
| P | 11.56 | −0.215 | 3.619 |
| Tl | 72.71 | −3.565 | 4.302 |
| Po | 74.91 | −11.056 | 15.990 |

Adding f times each sum gives |F| = 1896.8 electrons. The line's strength is |F|² times the number of equivalent reflections, 2, times the Lorentz and polarisation factor (1 + cos²2θ)/(sin²θ·cos θ) = 33.5.

#### Lines

From 2θ = 3.1° to 70°, 332 distinct reflections reach 1% of the strongest for X-rays. These are the 150 strongest. Reflections that overlap are listed apart.

| h k l | d (Å) | 2θ (°) | Equivalents | X-ray F (electrons) | X-ray strength (strongest = 100) |
| --- | --- | --- | --- | --- | --- |
| 0 0 1 | 16.3147 | 5.41 | 2 | 191.0 | 27.1 |
| 0 1 0 | 13.1308 | 6.73 | 2 | 95.5 | 4.4 |
| 0 0 2 | 8.1573 | 10.84 | 2 | 212.5 | 8.3 |
| 0 2 −1 | 6.2960 | 14.06 | 2 | 251.3 | 6.9 |
| 1 0 1 | 5.5079 | 16.08 | 2 | 173.9 | 2.5 |
| 0 0 3 | 5.4382 | 16.29 | 2 | 247.6 | 4.9 |
| 0 2 −2 | 5.3629 | 16.52 | 2 | 306.4 | 7.3 |
| 0 2 2 | 4.8979 | 18.10 | 2 | 496.5 | 15.9 |
| 1 −1 2 | 4.6618 | 19.02 | 2 | 261.8 | 4.0 |
| 1 0 −3 | 4.4970 | 19.73 | 2 | 301.0 | 4.9 |
| 0 2 −3 | 4.3927 | 20.20 | 2 | 514.4 | 13.6 |
| 0 3 0 | 4.3769 | 20.27 | 2 | 242.3 | 3.0 |
| 1 1 −3 | 4.1402 | 21.44 | 2 | 237.4 | 2.6 |
| 1 2 −1 | 4.1165 | 21.57 | 2 | 229.9 | 2.4 |
| 0 0 4 | 4.0787 | 21.77 | 2 | 443.0 | 8.7 |
| 1 −3 0 | 4.0501 | 21.93 | 2 | 235.2 | 2.4 |
| −1 2 3 | 3.8787 | 22.91 | 2 | 303.9 | 3.7 |
| 0 3 2 | 3.7161 | 23.93 | 2 | 403.8 | 5.9 |
| 0 2 −4 | 3.6180 | 24.59 | 2 | 342.6 | 4.0 |
| 1 −3 2 | 3.5901 | 24.78 | 2 | 373.6 | 4.7 |
| 1 2 −3 | 3.5618 | 24.98 | 2 | 315.0 | 3.3 |
| 0 4 0 | 3.2827 | 27.14 | 2 | 1896.8 | 100.0 |
| 0 4 −1 | 3.2774 | 27.19 | 2 | 801.6 | 17.8 |
| 0 0 5 | 3.2629 | 27.31 | 2 | 1871.3 | 96.1 |
| −2 1 1 | 3.2355 | 27.55 | 2 | 662.2 | 11.8 |
| 1 −1 4 | 3.2249 | 27.64 | 2 | 591.2 | 9.3 |
| 2 −1 0 | 3.1995 | 27.86 | 2 | 1073.2 | 30.3 |
| 1 0 4 | 3.1703 | 28.12 | 2 | 438.8 | 5.0 |
| 2 0 −1 | 3.1587 | 28.23 | 2 | 496.7 | 6.3 |
| −2 1 2 | 3.1486 | 28.32 | 2 | 570.6 | 8.3 |
| 0 4 −2 | 3.1480 | 28.33 | 2 | 535.2 | 7.3 |
| −2 2 1 | 3.1247 | 28.54 | 2 | 818.5 | 16.7 |
| 1 0 −5 | 3.1193 | 28.59 | 2 | 502.8 | 6.3 |
| 2 0 0 | 3.1121 | 28.66 | 2 | 706.1 | 12.3 |
| 2 −2 0 | 3.1051 | 28.73 | 2 | 330.1 | 2.7 |
| 0 1 5 | 3.1002 | 28.77 | 2 | 561.9 | 7.8 |
| 1 −2 4 | 3.0947 | 28.83 | 2 | 400.3 | 3.9 |
| −1 1 5 | 3.0540 | 29.22 | 2 | 520.7 | 6.4 |
| 2 −1 1 | 3.0519 | 29.24 | 2 | 505.4 | 6.1 |
| 0 2 −5 | 3.0362 | 29.39 | 2 | 597.2 | 8.4 |
| −2 2 2 | 3.0340 | 29.42 | 2 | 995.9 | 23.2 |
| 1 1 −5 | 3.0160 | 29.60 | 2 | 478.1 | 5.3 |
| −2 1 3 | 2.9652 | 30.11 | 2 | 737.4 | 12.1 |
| 2 0 1 | 2.9644 | 30.12 | 2 | 341.1 | 2.6 |
| 1 1 4 | 2.9561 | 30.21 | 2 | 568.5 | 7.1 |
| 0 4 2 | 2.9521 | 30.25 | 2 | 976.9 | 21.1 |
| 0 4 −3 | 2.9331 | 30.45 | 2 | 633.6 | 8.7 |
| 2 1 0 | 2.8817 | 31.01 | 2 | 610.0 | 7.8 |
| 2 −3 0 | 2.8706 | 31.13 | 2 | 711.7 | 10.5 |
| −1 2 5 | 2.8484 | 31.38 | 2 | 359.7 | 2.6 |
| 1 −3 4 | 2.8367 | 31.51 | 2 | 513.9 | 5.3 |
| 2 −1 2 | 2.8335 | 31.55 | 2 | 573.3 | 6.6 |
| −2 3 2 | 2.7951 | 31.99 | 2 | 850.4 | 14.1 |
| 1 2 −5 | 2.7875 | 32.08 | 2 | 447.7 | 3.9 |
| 2 1 −3 | 2.7599 | 32.41 | 2 | 546.7 | 5.7 |
| 0 3 −5 | 2.7404 | 32.65 | 2 | 406.1 | 3.1 |
| −2 1 4 | 2.7306 | 32.77 | 2 | 463.2 | 4.0 |
| 0 0 6 | 2.7191 | 32.91 | 2 | 358.8 | 2.4 |
| 0 4 3 | 2.7019 | 33.13 | 2 | 752.6 | 10.3 |
| 2 2 −1 | 2.6313 | 34.04 | 2 | 817.1 | 11.4 |
| 2 2 −2 | 2.6066 | 34.38 | 2 | 611.7 | 6.3 |
| 2 2 0 | 2.5890 | 34.62 | 2 | 762.2 | 9.6 |
| 2 −1 3 | 2.5884 | 34.63 | 2 | 402.9 | 2.7 |
| 2 −4 0 | 2.5770 | 34.79 | 2 | 533.1 | 4.6 |
| 2 1 2 | 2.5756 | 34.80 | 2 | 615.6 | 6.2 |
| −1 3 5 | 2.5743 | 34.82 | 2 | 484.3 | 3.8 |
| 2 −2 3 | 2.5591 | 35.04 | 2 | 744.2 | 8.9 |
| 2 −4 1 | 2.5184 | 35.62 | 2 | 399.9 | 2.5 |
| 1 3 −5 | 2.5074 | 35.78 | 2 | 527.2 | 4.3 |
| 2 2 1 | 2.4887 | 36.06 | 2 | 613.1 | 5.7 |
| −2 1 5 | 2.4845 | 36.12 | 2 | 1119.8 | 18.8 |
| 2 0 −5 | 2.4750 | 36.27 | 2 | 422.0 | 2.6 |
| 0 4 4 | 2.4489 | 36.67 | 2 | 780.9 | 8.9 |
| 2 −3 3 | 2.4416 | 36.78 | 2 | 757.9 | 8.3 |
| 0 4 −5 | 2.4294 | 36.97 | 2 | 1616.2 | 37.3 |
| 2 1 −5 | 2.3830 | 37.72 | 2 | 660.7 | 6.0 |
| 1 3 4 | 2.3628 | 38.05 | 2 | 473.2 | 3.0 |
| 2 −1 4 | 2.3474 | 38.31 | 2 | 507.5 | 3.4 |
| 2 3 −1 | 2.3317 | 38.58 | 2 | 727.7 | 6.9 |
| 2 3 −2 | 2.3198 | 38.79 | 2 | 508.3 | 3.3 |
| 2 3 0 | 2.2969 | 39.19 | 2 | 880.8 | 9.7 |
| 2 −5 0 | 2.2856 | 39.39 | 2 | 637.6 | 5.0 |
| 0 2 −7 | 2.2635 | 39.79 | 2 | 485.3 | 2.9 |
| 2 −5 1 | 2.2494 | 40.05 | 2 | 472.1 | 2.7 |
| 2 −3 4 | 2.2460 | 40.11 | 2 | 586.7 | 4.1 |
| −2 5 2 | 2.2276 | 40.46 | 2 | 847.1 | 8.4 |
| 0 4 5 | 2.2140 | 40.72 | 2 | 1214.9 | 17.0 |
| 0 4 −6 | 2.1963 | 41.06 | 2 | 660.6 | 4.9 |
| 2 1 −6 | 2.1834 | 41.32 | 2 | 550.9 | 3.4 |
| 2 −5 2 | 2.1751 | 41.48 | 2 | 733.8 | 5.9 |
| −2 5 3 | 2.1425 | 42.14 | 2 | 1046.7 | 11.7 |
| 0 2 7 | 2.1349 | 42.30 | 2 | 846.3 | 7.6 |
| 2 −1 5 | 2.1262 | 42.48 | 2 | 849.0 | 7.6 |
| 2 −2 5 | 2.1180 | 42.65 | 2 | 675.9 | 4.7 |
| 2 3 2 | 2.1160 | 42.70 | 2 | 524.7 | 2.9 |
| 0 6 −3 | 2.0987 | 43.07 | 2 | 709.9 | 5.1 |
| 2 0 5 | 2.0802 | 43.47 | 2 | 722.0 | 5.2 |
| 2 −5 3 | 2.0734 | 43.62 | 2 | 681.2 | 4.6 |
| 2 4 −1 | 2.0627 | 43.86 | 2 | 510.6 | 2.5 |
| 2 −3 5 | 2.0574 | 43.97 | 2 | 562.2 | 3.1 |
| 2 3 −5 | 2.0559 | 44.01 | 2 | 978.6 | 9.3 |
| −2 1 7 | 2.0398 | 44.37 | 2 | 512.3 | 2.5 |
| 2 4 0 | 2.0348 | 44.49 | 2 | 595.0 | 3.3 |
| 2 1 −7 | 1.9962 | 45.40 | 2 | 789.6 | 5.6 |
| 2 3 3 | 1.9940 | 45.45 | 2 | 522.6 | 2.5 |
| −2 2 7 | 1.9904 | 45.54 | 2 | 545.0 | 2.7 |
| −2 6 2 | 1.9776 | 45.85 | 2 | 736.0 | 4.8 |
| 2 −4 5 | 1.9569 | 46.36 | 2 | 551.5 | 2.6 |
| 2 3 −6 | 1.9298 | 47.05 | 2 | 653.5 | 3.6 |
| −2 5 5 | 1.9138 | 47.47 | 2 | 632.1 | 3.3 |
| −2 3 7 | 1.9031 | 47.75 | 2 | 1099.4 | 9.7 |
| 2 −6 3 | 1.8816 | 48.33 | 2 | 848.2 | 5.6 |
| 2 4 −5 | 1.8757 | 48.49 | 2 | 643.8 | 3.2 |
| 2 2 5 | 1.8709 | 48.63 | 2 | 621.1 | 3.0 |
| 2 3 4 | 1.8661 | 48.76 | 2 | 614.1 | 2.9 |
| 2 −5 5 | 1.8329 | 49.70 | 2 | 790.7 | 4.6 |
| 0 4 7 | 1.8224 | 50.01 | 2 | 603.6 | 2.6 |
| 0 2 −9 | 1.7904 | 50.96 | 2 | 741.5 | 3.8 |
| 2 −7 1 | 1.7892 | 51.00 | 2 | 627.4 | 2.7 |
| −2 7 2 | 1.7638 | 51.79 | 2 | 910.2 | 5.5 |
| 2 −7 3 | 1.7052 | 53.71 | 2 | 839.5 | 4.3 |
| −2 5 7 | 1.6707 | 54.91 | 2 | 777.2 | 3.5 |
| 0 8 −1 | 1.6484 | 55.72 | 2 | 786.0 | 3.5 |
| 0 8 0 | 1.6414 | 55.98 | 2 | 931.2 | 4.9 |
| 2 6 −2 | 1.6411 | 55.99 | 2 | 716.2 | 2.9 |
| 0 0 10 | 1.6315 | 56.35 | 2 | 1519.0 | 12.7 |
| 0 8 −3 | 1.6132 | 57.04 | 2 | 859.6 | 4.0 |
| 2 −2 8 | 1.6125 | 57.07 | 2 | 903.3 | 4.4 |
| −4 1 1 | 1.6072 | 57.28 | 2 | 790.3 | 3.3 |
| −4 2 3 | 1.6033 | 57.43 | 2 | 1058.2 | 5.9 |
| −4 3 2 | 1.6011 | 57.52 | 2 | 784.4 | 3.2 |
| 4 −2 0 | 1.5998 | 57.57 | 2 | 864.1 | 3.9 |
| 2 −5 7 | 1.5957 | 57.73 | 2 | 690.2 | 2.5 |
| 0 8 2 | 1.5810 | 58.32 | 2 | 837.2 | 3.6 |
| −2 5 8 | 1.5576 | 59.28 | 2 | 699.7 | 2.4 |
| −2 1 10 | 1.5538 | 59.44 | 2 | 827.9 | 3.4 |
| 0 8 3 | 1.5326 | 60.35 | 2 | 768.0 | 2.8 |
| 0 8 −5 | 1.5240 | 60.72 | 2 | 968.8 | 4.4 |
| 0 4 −10 | 1.5181 | 60.98 | 2 | 1578.4 | 11.5 |
| 2 6 3 | 1.4908 | 62.22 | 2 | 870.0 | 3.3 |
| 2 3 −10 | 1.4564 | 63.86 | 2 | 994.6 | 4.1 |
| −2 7 7 | 1.4332 | 65.02 | 2 | 769.1 | 2.4 |
| −4 6 3 | 1.4227 | 65.56 | 2 | 1004.1 | 4.0 |
| 2 −6 8 | 1.4184 | 65.79 | 2 | 981.3 | 3.8 |
| 0 8 5 | 1.4146 | 65.98 | 2 | 830.6 | 2.7 |
| 0 4 10 | 1.4099 | 66.24 | 2 | 910.7 | 3.2 |
| 0 8 −7 | 1.4046 | 66.52 | 2 | 785.0 | 2.4 |
| 4 −1 4 | 1.4044 | 66.53 | 2 | 851.9 | 2.8 |
| 4 −6 2 | 1.3905 | 67.28 | 2 | 899.5 | 3.0 |
| −4 2 8 | 1.3653 | 68.69 | 2 | 897.6 | 2.9 |

### Limits

Texture, absorption, anomalous scattering and diffuse scattering are left out. The peaks' angles have no error bar, since PET-MAD's relaxed structure is too far from DFT's for their lines to be compared. No thermal factors or expansion could be calculated for S3, since too many of its interpolated phonons in PET-MAD are imaginary. No neutron scattering length is tabulated for Po in pymatgen, so there is no neutron pattern.

## Optical properties of TlPPo3 in polymorph S3

It is one ordered structure, in space group P1.

#### Set-up

The cell has 40 atoms, and these vectors in Å, which fix the axes x, y and z and all fractional coordinates: a₁ = (6.4780, -0.0238, -0.0205); a₂ = (-2.9328, 13.1983, 0.0328); a₃ = (-2.5357, -1.5370, 16.3201). The ground state is that of r²SCAN+rVV10 in VASP, at 600 eV on a 6×3×2 mesh, with 592 valence electrons.

```
       N       E                     dE             d eps       ncg     rms          rms(c)
DAV:   1    -0.190408863449E+04   -0.19041E+04   -0.93501E+00 17224   0.183E+01    0.252E+00
DAV:   2    -0.190394479101E+04    0.14384E+00   -0.25767E+00 20392   0.132E+01    0.205E+00
DAV:   3    -0.190391700822E+04    0.27783E-01   -0.56646E-01 20368   0.446E+00    0.196E+00
DAV:   4    -0.190393077467E+04   -0.13766E-01   -0.13735E-01 20672   0.168E+00    0.164E+00
DAV:   5    -0.190393762210E+04   -0.68474E-02   -0.46718E-02 20688   0.172E+00    0.286E-01
DAV:   6    -0.190393545583E+04    0.21663E-02   -0.17898E-02 21072   0.925E-01    0.113E-01
DAV:   7    -0.190393539975E+04    0.56074E-04   -0.38982E-03 20040   0.446E-01    0.657E-02
DAV:   8    -0.190393544208E+04   -0.42330E-04   -0.12237E-03 19592   0.214E-01    0.467E-02
DAV:   9    -0.190393545591E+04   -0.13825E-04   -0.25255E-04 18192   0.104E-01    0.232E-02
DAV:  10    -0.190393545596E+04   -0.45256E-07   -0.38571E-05 11024   0.482E-02
   1 F= -.19039355E+04 E0= -.19038965E+04  d E =-.779897E-01
```

Its density was then held while many empty bands were found on other meshes. ε₂ is the sum of the squared dipoles of all the vertical transitions at each energy, broadened by Gaussians of 0.2 eV, and ε₁ follows from it by the Kramers–Kronig relation. This treats electrons and holes as independent, so it has no excitons, no local fields and no transitions that need a phonon. These are the optical run's main settings.

```
ENCUT = 600
NBANDS = 678
ISMEAR = 0
SIGMA = 0.2
METAGGA = R2SCAN
LUSE_VDW = True
BPARAM = 11.95
CPARAM = 0.0093
ICHARG = 11
LOPTICS = True
OMEGAMAX = 120
NEDOS = 12001
CSHIFT = 0.01
```

#### Convergence

Bands cross the Fermi level, so there is no gap, and the free electrons screen light with a plasma energy ωp, which their velocities at the Fermi level set. The run has no spin. Magnetic order or a larger cell, which it doesn't allow, could open a gap. A run is complete up to its top band's lowest level, measured from the Fermi level, and VASP rounds the number of bands up to suit its processors.

On the 2×2×2 mesh VASP gives this tensor of ωp², in eV²:

```
 plasma frequency squared (from intraband transitions)
       0.000      -0.000       0.000
      -0.000       0.000      -0.000
       0.000      -0.000       0.000
```

On the 3×2×2 mesh VASP gives this tensor of ωp², in eV²:

```
 plasma frequency squared (from intraband transitions)
     119.082       1.890       0.973
       1.890       0.389      -0.099
       0.973      -0.099       1.081
```

On the 4×2×2 mesh VASP gives this tensor of ωp², in eV²:

```
 plasma frequency squared (from intraband transitions)
       0.207      -0.016       0.023
      -0.016       0.203      -0.323
       0.023      -0.323       2.308
```

| Mesh | Distinct points | Bands | Complete to (eV) | ωp² along x (eV²) | Along y | Along z |
| --- | --- | --- | --- | --- | --- | --- |
| 2×2×2 | 8 | 688 | 21.6 | 0.00 | 0.00 | 0.00 |
| 3×2×2 | 8 | 688 | 21.37 | 119.08 | 0.39 | 1.08 |
| 4×2×2 | 12 | 688 | 21.35 | 0.21 | 0.20 | 2.31 |

A metal's sums are rough, so the meshes are averaged. Symmetry cancels the velocity at every point of the 2×2×2 mesh, so its ωp² is left out of the mean, and it takes the others'. The free electrons add −ωp² / (ω (ω + iγ)) to the tensor, with an assumed damping γ of 0.1 eV. VASP's mean ωp² is 20.545 eV², whose root is 4.53 eV. That is rough, and its filling is smeared by 0.2 eV. The calculation of the carriers, which interpolates the bands to a far denser mesh, gave principal plasma energies of 0.698, 1.094 and 6.385 eV. Those are used from here on, along their own axes: 0.698 eV along (0.00, 0.99, 0.16), 1.094 eV along (0.00, -0.16, 0.99) and 6.385 eV along (1.00, 0.00, 0.00).

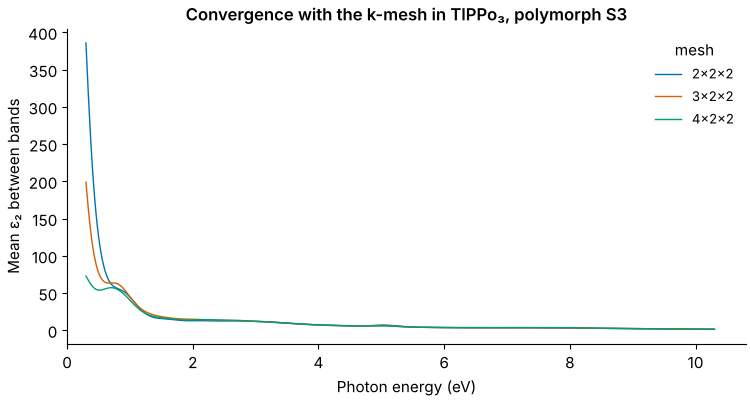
The mean ε₂ of transitions between bands on each k-mesh, as calculated, with no shift and no further smoothing.

#### The spectrum

 These are rows of VASP's imaginary part, every 0.1 eV and then every 0.5, on the 4×2×2 mesh, which has only the transitions between bands.

```
  frequency dependent IMAGINARY DIELECTRIC FUNCTION (independent particle, no local field effects) density-density
     E(ev)      X         Y         Z
    0.100000   28.701422   44.936974   98.418623
    0.200000   42.190500   64.829684  133.253750
    0.300000   42.142489   65.018964  110.734997
    0.400000   36.455985   66.990608   74.576855
    0.500000   28.679298   83.291085   49.719863
    0.600000   21.284273  108.096325   36.900765
    0.700000   16.541467  123.200131   31.905062
    0.800000   13.890058  117.894254   33.081764
    0.900000   11.489197   97.021974   37.908343
    1.000000    9.058770   70.959903   41.191646
    1.100000    7.404619   48.315722   39.616825
    1.200000    6.689926   33.093221   34.922163
    1.300000    6.472695   24.886149   30.104917
    1.400000    6.348317   21.263899   26.537829
    1.500000    6.150043   19.535291   24.546778
    1.600000    5.976285   17.900606   23.603760
    1.700000    5.935219   16.131970   22.668855
    1.800000    5.988566   14.831812   21.526537
    1.900000    6.189326   14.198102   20.888519
    2.000000    6.709979   13.998308   21.020087
    2.100000    7.467355   14.073169   21.152232
    2.200000    8.033489   14.396741   20.512075
    2.300000    8.087859   14.854263   19.387513
    2.400000    7.736451   15.218380   18.534039
    2.500000    7.284969   15.412554   18.126250
    2.600000    6.935885   15.594483   17.849717
    2.700000    6.721249   15.815650   17.386547
    2.800000    6.575048   15.857399   16.573143
    2.900000    6.475243   15.631207   15.502810
    3.000000    6.452612   15.316972   14.436108
    3.100000    6.490329   14.955830   13.521814
    3.200000    6.537812   14.406224   12.735923
    3.300000    6.547401   13.668605   12.013613
    3.400000    6.436397   12.873411   11.295316
    3.500000    6.184135   12.066844   10.592842
    3.600000    5.920258   11.204487    9.968995
    3.700000    5.741485   10.288245    9.400373
    3.800000    5.600028    9.467466    8.810376
    3.900000    5.436194    8.905106    8.209183
    4.000000    5.267841    8.551140    7.684859
    4.100000    5.137974    8.238327    7.267293
    4.200000    5.065892    7.915599    6.933731
    4.300000    5.051347    7.584433    6.674442
    4.400000    5.073796    7.216744    6.445428
    4.500000    5.136081    6.832895    6.189703
    4.600000    5.289701    6.451631    5.899997
    4.700000    5.631643    6.053528    5.595056
    4.800000    6.341600    5.666893    5.293497
    4.900000    7.389417    5.349373    4.982227
    5.000000    8.159287    5.107161    4.648735
    5.100000    7.989373    4.908649    4.355588
    5.200000    7.005616    4.731665    4.149080
    5.300000    5.901935    4.550152    3.975368
    5.400000    5.140767    4.341111    3.785924
    5.500000    4.701745    4.144740    3.615442
    5.600000    4.397132    4.015115    3.513004
    5.700000    4.146622    3.933326    3.469205
    5.800000    3.965543    3.850969    3.441525
    5.900000    3.849282    3.754770    3.412548
    6.000000    3.772395    3.676192    3.380787
    6.100000    3.728042    3.649857    3.342379
    6.200000    3.711862    3.659059    3.314358
    6.300000    3.703099    3.671821    3.308544
    6.400000    3.675025    3.685487    3.304860
    6.500000    3.626320    3.704947    3.301870
    6.600000    3.593814    3.738190    3.325881
    6.700000    3.602369    3.792517    3.371493
    6.800000    3.631932    3.841831    3.401262
    6.900000    3.657898    3.840731    3.413493
    7.000000    3.654259    3.797138    3.451116
    7.100000    3.599570    3.776964    3.530310
    7.200000    3.522898    3.809693    3.604618
    7.300000    3.473165    3.851142    3.617785
    7.400000    3.462421    3.847159    3.567774
    7.500000    3.488235    3.784164    3.490912
    7.600000    3.569059    3.684669    3.424947
    7.700000    3.726737    3.591861    3.395824
    7.800000    3.944555    3.526336    3.388811
    7.900000    4.135841    3.458855    3.358715
    8.000000    4.171343    3.365013    3.280791
    8.100000    3.983859    3.257282    3.162476
    8.200000    3.642791    3.152356    3.032134
    8.300000    3.287666    3.045207    2.922162
    8.400000    3.009874    2.925876    2.847455
    8.500000    2.818864    2.798847    2.802214
    8.600000    2.669509    2.671001    2.765668
    8.700000    2.503606    2.542814    2.706949
    8.800000    2.298483    2.413526    2.613508
    8.900000    2.083313    2.282727    2.515538
    9.000000    1.899135    2.153150    2.451603
    9.100000    1.756069    2.035315    2.423163
    9.200000    1.643677    1.945981    2.395628
    9.300000    1.556297    1.892999    2.331855
    9.400000    1.492460    1.863700    2.230174
    9.500000    1.448839    1.835908    2.130081
    9.600000    1.416385    1.797504    2.065671
    9.700000    1.380663    1.751568    2.022991
    9.800000    1.333889    1.702550    1.962827
    9.900000    1.277268    1.647211    1.873621
   10.000000    1.216350    1.585547    1.781637
   10.100000    1.163535    1.529768    1.712495
   10.200000    1.125361    1.488872    1.658978
   10.300000    1.094086    1.454478    1.595466
   10.500000    1.047508    1.383823    1.427329
   11.000000    0.830703    1.202332    1.160718
   11.500000    0.697135    1.074135    1.012394
   12.000000    0.558198    0.927678    0.916412
   12.500000    0.506465    0.847823    0.817973
   13.000000    0.554992    0.799706    0.788614
   13.500000    0.550264    0.738190    0.719340
   14.000000    0.574776    0.741844    0.740546
   14.500000    0.567578    0.752096    0.771261
   15.000000    0.837643    0.766087    0.811901
   15.500000    0.889175    0.692859    0.777152
   16.000000    0.577420    0.631022    0.707223
   16.500000    0.552830    0.550914    0.530025
   17.000000    0.624543    0.503975    0.426379
   17.500000    0.608905    0.387752    0.348931
   18.000000    0.363195    0.346245    0.313866
   18.500000    0.254920    0.287871    0.271707
   19.000000    0.202000    0.244987    0.240109
   19.500000    0.187836    0.226107    0.227213
   20.000000    0.179251    0.209787    0.220217
   20.500000    0.175522    0.199564    0.213090
   21.000000    0.167044    0.186607    0.201975
```

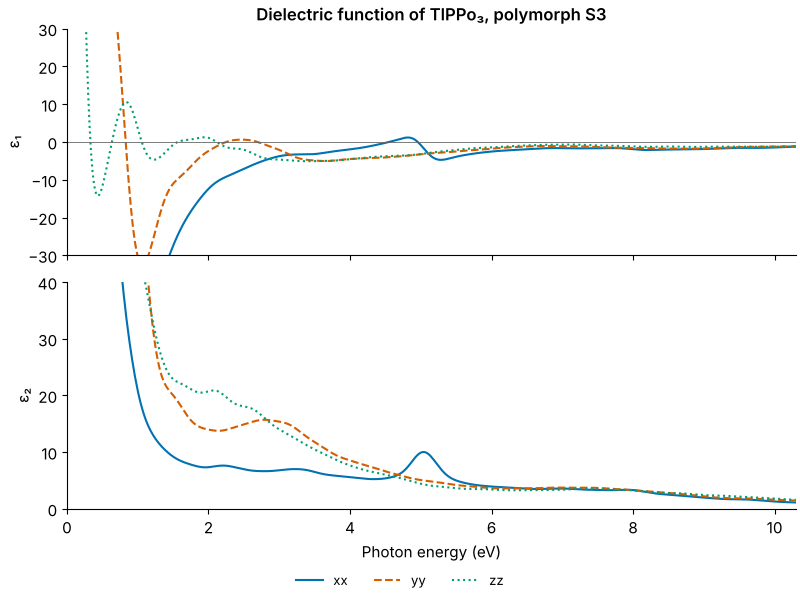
The real (top) and imaginary (bottom) diagonal parts of the dielectric tensor from independent transitions in r²SCAN+rVV10, with the free electrons' term. It is drawn from 0.1 eV, with the scales cut.

The table gives the tensor that results, in the axes above, each value as a mean over 0.02 eV. The complex index is n + ik = √ε, the absorption coefficient is α = 4πk/λ, and the reflectance face on is |(√ε − 1)/(√ε + 1)|². In the table n, k and α are those of the mean of the tensor's diagonal, and R is the mean over its three principal polarisations.

| Energy (eV) | ε₁ xx | ε₁ yy | ε₁ zz | ε₂ xx | ε₂ yy | ε₂ zz | n | k | α (1/µm) | R (%) |
| --- | --- | --- | --- | --- | --- | --- | --- | --- | --- | --- |
| 0.2 | -672.42 | 115.23 | 89.53 | 968.09 | 153.64 | 205.75 | 12.515 | 17.678 | 35.84 | 84.0 |
| 0.3 | -509.17 | 59.31 | 12.79 | 514.85 | 124.79 | 159.06 | 8.883 | 14.986 | 45.57 | 82.9 |
| 0.4 | -383.28 | 44.32 | -12.98 | 262.29 | 94.10 | 104.66 | 6.165 | 12.463 | 50.53 | 81.3 |
| 0.5 | -273.24 | 46.53 | -11.79 | 139.16 | 82.88 | 68.68 | 4.788 | 10.120 | 51.29 | 79.5 |
| 0.6 | -196.42 | 45.86 | -3.21 | 81.89 | 88.52 | 49.82 | 4.375 | 8.390 | 51.02 | 78.0 |
| 0.7 | -145.40 | 32.42 | 5.20 | 53.46 | 99.43 | 42.22 | 4.380 | 7.424 | 52.67 | 76.9 |
| 0.8 | -111.61 | 7.88 | 10.15 | 38.06 | 101.99 | 41.84 | 4.301 | 7.049 | 57.16 | 77.0 |
| 0.9 | -88.50 | -16.52 | 9.35 | 28.04 | 89.95 | 44.46 | 3.934 | 6.882 | 62.78 | 77.9 |
| 1.0 | -71.16 | -30.29 | 3.65 | 20.87 | 68.66 | 44.69 | 3.373 | 6.632 | 67.22 | 78.7 |
| 1.1 | -57.52 | -32.08 | -2.15 | 16.18 | 48.03 | 40.24 | 2.807 | 6.202 | 69.14 | 78.9 |
| 1.2 | -46.97 | -27.01 | -4.58 | 13.36 | 33.44 | 33.82 | 2.381 | 5.644 | 68.64 | 78.0 |
| 1.3 | -38.90 | -20.05 | -4.21 | 11.54 | 25.24 | 28.37 | 2.144 | 5.065 | 66.73 | 75.9 |
| 1.4 | -32.60 | -14.37 | -2.55 | 10.21 | 21.66 | 24.72 | 2.069 | 4.559 | 64.69 | 73.0 |
| 1.5 | -27.52 | -11.07 | -0.76 | 9.20 | 20.02 | 22.88 | 2.080 | 4.176 | 63.49 | 70.6 |
| 1.6 | -23.33 | -9.23 | 0.24 | 8.49 | 18.32 | 22.14 | 2.095 | 3.894 | 63.15 | 68.8 |
| 1.7 | -19.89 | -7.47 | 0.54 | 8.00 | 16.42 | 21.50 | 2.096 | 3.652 | 62.92 | 67.0 |
| 1.8 | -17.04 | -5.50 | 0.82 | 7.61 | 15.02 | 20.78 | 2.115 | 3.422 | 62.43 | 64.8 |
| 1.9 | -14.55 | -3.73 | 1.18 | 7.35 | 14.30 | 20.49 | 2.175 | 3.229 | 62.19 | 62.6 |
| 2.0 | -12.42 | -2.38 | 1.08 | 7.33 | 13.97 | 20.72 | 2.254 | 3.107 | 62.99 | 60.6 |
| 2.1 | -10.79 | -1.31 | 0.19 | 7.50 | 13.77 | 20.84 | 2.304 | 3.046 | 64.84 | 59.1 |
| 2.2 | -9.66 | -0.37 | -0.96 | 7.62 | 13.80 | 20.22 | 2.312 | 3.002 | 66.93 | 57.8 |
| 2.3 | -8.79 | 0.28 | -1.61 | 7.51 | 14.11 | 19.16 | 2.306 | 2.948 | 68.71 | 56.9 |
| 2.4 | -7.97 | 0.57 | -1.77 | 7.24 | 14.51 | 18.38 | 2.309 | 2.896 | 70.46 | 56.2 |
| 2.5 | -7.13 | 0.60 | -2.06 | 6.96 | 14.88 | 18.06 | 2.318 | 2.869 | 72.70 | 55.6 |
| 2.6 | -6.28 | 0.42 | -2.79 | 6.75 | 15.26 | 17.74 | 2.311 | 2.868 | 75.57 | 55.1 |
| 2.7 | -5.50 | -0.04 | -3.69 | 6.65 | 15.59 | 17.01 | 2.276 | 2.874 | 78.64 | 54.7 |
| 2.8 | -4.82 | -0.72 | -4.32 | 6.63 | 15.70 | 15.93 | 2.223 | 2.868 | 81.40 | 54.2 |
| 2.9 | -4.24 | -1.42 | -4.58 | 6.67 | 15.58 | 14.86 | 2.170 | 2.850 | 83.76 | 53.6 |
| 3.0 | -3.77 | -2.11 | -4.67 | 6.79 | 15.38 | 14.01 | 2.126 | 2.835 | 86.20 | 53.0 |
| 3.1 | -3.48 | -2.93 | -4.79 | 6.92 | 15.07 | 13.30 | 2.075 | 2.835 | 89.07 | 52.9 |
| 3.2 | -3.33 | -3.80 | -4.95 | 6.99 | 14.45 | 12.58 | 2.001 | 2.834 | 91.92 | 53.1 |
| 3.3 | -3.28 | -4.43 | -5.06 | 6.96 | 13.53 | 11.84 | 1.914 | 2.815 | 94.15 | 53.2 |
| 3.4 | -3.28 | -4.75 | -5.09 | 6.80 | 12.59 | 11.13 | 1.830 | 2.779 | 95.77 | 53.3 |
| 3.5 | -3.20 | -4.92 | -5.08 | 6.49 | 11.76 | 10.46 | 1.752 | 2.733 | 96.94 | 53.2 |
| 3.6 | -2.97 | -5.03 | -5.04 | 6.18 | 10.97 | 9.86 | 1.680 | 2.678 | 97.72 | 52.8 |
| 3.7 | -2.68 | -5.03 | -5.01 | 5.96 | 10.18 | 9.26 | 1.617 | 2.618 | 98.17 | 52.2 |
| 3.8 | -2.41 | -4.87 | -4.92 | 5.82 | 9.47 | 8.66 | 1.564 | 2.552 | 98.30 | 51.5 |
| 3.9 | -2.18 | -4.66 | -4.76 | 5.70 | 8.94 | 8.10 | 1.524 | 2.487 | 98.32 | 50.8 |
| 4.0 | -1.95 | -4.52 | -4.57 | 5.57 | 8.52 | 7.63 | 1.491 | 2.429 | 98.47 | 50.0 |
| 4.1 | -1.71 | -4.41 | -4.39 | 5.43 | 8.12 | 7.22 | 1.459 | 2.373 | 98.61 | 49.3 |
| 4.2 | -1.41 | -4.31 | -4.20 | 5.30 | 7.75 | 6.85 | 1.432 | 2.315 | 98.54 | 48.4 |
| 4.3 | -1.06 | -4.25 | -4.01 | 5.23 | 7.40 | 6.54 | 1.414 | 2.260 | 98.48 | 47.4 |
| 4.4 | -0.66 | -4.20 | -3.88 | 5.24 | 7.01 | 6.28 | 1.399 | 2.208 | 98.45 | 46.6 |
| 4.5 | -0.23 | -4.10 | -3.79 | 5.36 | 6.60 | 6.01 | 1.390 | 2.154 | 98.26 | 45.9 |
| 4.6 | 0.23 | -3.96 | -3.71 | 5.61 | 6.24 | 5.74 | 1.394 | 2.103 | 98.03 | 45.3 |
| 4.7 | 0.76 | -3.82 | -3.65 | 6.12 | 5.90 | 5.44 | 1.414 | 2.058 | 98.02 | 45.1 |
| 4.8 | 1.17 | -3.66 | -3.56 | 7.16 | 5.57 | 5.10 | 1.460 | 2.036 | 99.08 | 45.6 |
| 4.9 | 0.79 | -3.45 | -3.42 | 8.72 | 5.28 | 4.74 | 1.507 | 2.073 | 102.96 | 46.7 |
| 5.0 | -0.82 | -3.24 | -3.21 | 9.90 | 5.06 | 4.40 | 1.495 | 2.158 | 109.36 | 48.0 |
| 5.1 | -2.95 | -3.06 | -2.93 | 9.73 | 4.89 | 4.15 | 1.405 | 2.226 | 115.05 | 49.1 |
| 5.2 | -4.40 | -2.92 | -2.67 | 8.36 | 4.73 | 3.99 | 1.278 | 2.228 | 117.41 | 49.7 |
| 5.3 | -4.73 | -2.81 | -2.48 | 6.76 | 4.56 | 3.87 | 1.167 | 2.168 | 116.48 | 49.7 |
| 5.4 | -4.39 | -2.68 | -2.30 | 5.63 | 4.36 | 3.74 | 1.099 | 2.081 | 113.91 | 49.1 |
| 5.5 | -3.92 | -2.51 | -2.11 | 4.99 | 4.18 | 3.61 | 1.067 | 1.996 | 111.27 | 47.8 |
| 5.6 | -3.53 | -2.34 | -1.90 | 4.61 | 4.06 | 3.53 | 1.056 | 1.925 | 109.27 | 46.3 |
| 5.7 | -3.22 | -2.21 | -1.72 | 4.35 | 3.96 | 3.50 | 1.053 | 1.868 | 107.94 | 45.0 |
| 5.8 | -2.95 | -2.08 | -1.59 | 4.16 | 3.84 | 3.49 | 1.051 | 1.821 | 107.03 | 43.8 |
| 5.9 | -2.72 | -1.94 | -1.51 | 4.02 | 3.73 | 3.46 | 1.050 | 1.778 | 106.32 | 42.7 |
| 6.0 | -2.53 | -1.77 | -1.44 | 3.92 | 3.64 | 3.39 | 1.050 | 1.737 | 105.62 | 41.6 |
| 6.1 | -2.37 | -1.61 | -1.33 | 3.84 | 3.60 | 3.32 | 1.055 | 1.698 | 105.01 | 40.4 |
| 6.2 | -2.25 | -1.48 | -1.20 | 3.77 | 3.59 | 3.26 | 1.063 | 1.666 | 104.69 | 39.3 |
| 6.3 | -2.15 | -1.38 | -1.08 | 3.70 | 3.58 | 3.26 | 1.072 | 1.639 | 104.67 | 38.4 |
| 6.4 | -2.06 | -1.28 | -1.00 | 3.62 | 3.58 | 3.26 | 1.079 | 1.616 | 104.83 | 37.6 |
| 6.5 | -1.95 | -1.20 | -0.92 | 3.54 | 3.60 | 3.25 | 1.087 | 1.593 | 104.97 | 36.9 |
| 6.6 | -1.82 | -1.13 | -0.83 | 3.49 | 3.62 | 3.26 | 1.099 | 1.572 | 105.16 | 36.1 |
| 6.7 | -1.71 | -1.08 | -0.77 | 3.49 | 3.66 | 3.29 | 1.116 | 1.559 | 105.90 | 35.4 |
| 6.8 | -1.64 | -1.08 | -0.74 | 3.52 | 3.71 | 3.32 | 1.129 | 1.558 | 107.36 | 35.1 |
| 6.9 | -1.62 | -1.11 | -0.71 | 3.55 | 3.73 | 3.33 | 1.134 | 1.561 | 109.13 | 35.1 |
| 7.0 | -1.65 | -1.14 | -0.67 | 3.56 | 3.71 | 3.36 | 1.134 | 1.562 | 110.83 | 35.1 |
| 7.1 | -1.68 | -1.15 | -0.65 | 3.52 | 3.69 | 3.42 | 1.134 | 1.564 | 112.51 | 35.2 |
| 7.2 | -1.70 | -1.15 | -0.68 | 3.45 | 3.70 | 3.49 | 1.131 | 1.568 | 114.44 | 35.5 |
| 7.3 | -1.68 | -1.20 | -0.77 | 3.38 | 3.71 | 3.53 | 1.124 | 1.575 | 116.53 | 35.8 |
| 7.4 | -1.66 | -1.27 | -0.86 | 3.34 | 3.71 | 3.51 | 1.113 | 1.581 | 118.57 | 36.2 |
| 7.5 | -1.64 | -1.35 | -0.93 | 3.31 | 3.67 | 3.46 | 1.098 | 1.585 | 120.49 | 36.6 |
| 7.6 | -1.64 | -1.43 | -0.97 | 3.28 | 3.61 | 3.40 | 1.082 | 1.586 | 122.15 | 36.9 |
| 7.7 | -1.63 | -1.49 | -0.99 | 3.28 | 3.52 | 3.36 | 1.068 | 1.584 | 123.63 | 37.1 |
| 7.8 | -1.65 | -1.53 | -1.03 | 3.31 | 3.44 | 3.34 | 1.059 | 1.588 | 125.52 | 37.4 |
| 7.9 | -1.75 | -1.57 | -1.10 | 3.34 | 3.36 | 3.31 | 1.043 | 1.600 | 128.12 | 38.0 |
| 8.0 | -1.93 | -1.61 | -1.19 | 3.29 | 3.27 | 3.25 | 1.014 | 1.613 | 130.79 | 39.1 |
| 8.1 | -2.08 | -1.64 | -1.26 | 3.13 | 3.18 | 3.14 | 0.975 | 1.616 | 132.63 | 40.1 |
| 8.2 | -2.14 | -1.66 | -1.29 | 2.91 | 3.09 | 3.01 | 0.936 | 1.604 | 133.31 | 40.8 |
| 8.3 | -2.11 | -1.69 | -1.28 | 2.71 | 3.00 | 2.89 | 0.905 | 1.584 | 133.29 | 41.1 |
| 8.4 | -2.05 | -1.72 | -1.24 | 2.58 | 2.91 | 2.81 | 0.884 | 1.565 | 133.27 | 41.2 |
| 8.5 | -2.01 | -1.74 | -1.21 | 2.48 | 2.80 | 2.77 | 0.866 | 1.551 | 133.63 | 41.3 |
| 8.6 | -1.99 | -1.76 | -1.22 | 2.39 | 2.69 | 2.74 | 0.847 | 1.541 | 134.36 | 41.7 |
| 8.7 | -1.98 | -1.78 | -1.26 | 2.29 | 2.57 | 2.70 | 0.822 | 1.532 | 135.13 | 42.2 |
| 8.8 | -1.96 | -1.77 | -1.30 | 2.18 | 2.44 | 2.61 | 0.794 | 1.519 | 135.51 | 42.8 |
| 8.9 | -1.92 | -1.75 | -1.31 | 2.06 | 2.32 | 2.51 | 0.766 | 1.499 | 135.26 | 43.2 |
| 9.0 | -1.87 | -1.72 | -1.28 | 1.96 | 2.19 | 2.42 | 0.742 | 1.475 | 134.56 | 43.3 |
| 9.1 | -1.82 | -1.66 | -1.25 | 1.86 | 2.06 | 2.36 | 0.723 | 1.449 | 133.64 | 43.3 |
| 9.2 | -1.75 | -1.58 | -1.24 | 1.78 | 1.95 | 2.32 | 0.709 | 1.423 | 132.69 | 43.1 |
| 9.3 | -1.67 | -1.48 | -1.26 | 1.71 | 1.88 | 2.28 | 0.699 | 1.399 | 131.91 | 42.7 |
| 9.4 | -1.60 | -1.40 | -1.27 | 1.67 | 1.86 | 2.21 | 0.693 | 1.380 | 131.49 | 42.3 |
| 9.5 | -1.56 | -1.35 | -1.27 | 1.66 | 1.84 | 2.13 | 0.686 | 1.366 | 131.55 | 42.0 |
| 9.6 | -1.57 | -1.33 | -1.25 | 1.63 | 1.81 | 2.07 | 0.676 | 1.357 | 132.02 | 42.1 |
| 9.7 | -1.58 | -1.32 | -1.25 | 1.56 | 1.77 | 2.02 | 0.661 | 1.348 | 132.57 | 42.6 |
| 9.8 | -1.57 | -1.30 | -1.26 | 1.46 | 1.71 | 1.96 | 0.639 | 1.336 | 132.75 | 43.2 |
| 9.9 | -1.52 | -1.28 | -1.27 | 1.36 | 1.65 | 1.88 | 0.617 | 1.319 | 132.30 | 43.8 |
| 10.0 | -1.46 | -1.24 | -1.26 | 1.27 | 1.58 | 1.79 | 0.596 | 1.295 | 131.24 | 44.0 |
| 10.1 | -1.39 | -1.19 | -1.23 | 1.20 | 1.52 | 1.71 | 0.581 | 1.268 | 129.84 | 43.9 |
| 10.2 | -1.31 | -1.14 | -1.21 | 1.14 | 1.47 | 1.64 | 0.571 | 1.243 | 128.53 | 43.6 |
| 10.5 | -1.11 | -1.02 | -1.12 | 1.07 | 1.37 | 1.41 | 0.546 | 1.176 | 125.12 | 42.4 |
| 11.0 | -0.94 | -0.88 | -0.87 | 0.89 | 1.22 | 1.19 | 0.510 | 1.077 | 120.04 | 41.2 |
| 11.5 | -0.70 | -0.79 | -0.73 | 0.77 | 1.09 | 1.05 | 0.491 | 0.990 | 115.42 | 39.1 |
| 12.0 | -0.50 | -0.57 | -0.53 | 0.76 | 0.95 | 0.92 | 0.495 | 0.884 | 107.54 | 34.5 |
| 12.5 | -0.43 | -0.46 | -0.40 | 0.65 | 0.87 | 0.83 | 0.482 | 0.812 | 102.92 | 32.8 |
| 13.0 | -0.24 | -0.35 | -0.29 | 0.61 | 0.82 | 0.81 | 0.505 | 0.741 | 97.61 | 28.3 |
| 13.5 | -0.10 | -0.25 | -0.18 | 0.60 | 0.75 | 0.72 | 0.518 | 0.665 | 90.94 | 24.5 |
| 14.0 | 0.04 | -0.12 | -0.04 | 0.70 | 0.75 | 0.75 | 0.589 | 0.622 | 88.33 | 19.1 |
| 14.5 | -0.08 | -0.11 | 0.01 | 0.63 | 0.76 | 0.78 | 0.578 | 0.626 | 91.93 | 20.0 |
| 15.0 | 0.09 | -0.07 | -0.03 | 0.64 | 0.75 | 0.82 | 0.606 | 0.609 | 92.59 | 17.8 |
| 15.5 | -0.03 | -0.12 | -0.06 | 0.64 | 0.69 | 0.77 | 0.563 | 0.621 | 97.56 | 20.5 |
| 16.0 | 0.07 | -0.07 | -0.15 | 0.51 | 0.61 | 0.70 | 0.529 | 0.575 | 93.32 | 20.6 |
| 16.5 | 0.19 | -0.06 | -0.14 | 0.55 | 0.56 | 0.54 | 0.524 | 0.525 | 87.87 | 19.9 |
| 17.0 | 0.20 | -0.03 | -0.05 | 0.65 | 0.51 | 0.42 | 0.533 | 0.495 | 85.24 | 19.2 |
| 17.5 | -0.05 | 0.00 | 0.04 | 0.70 | 0.39 | 0.35 | 0.488 | 0.490 | 87.00 | 21.0 |
| 18.0 | -0.05 | 0.06 | 0.10 | 0.39 | 0.35 | 0.31 | 0.441 | 0.398 | 72.68 | 21.0 |
| 18.5 | 0.05 | 0.12 | 0.17 | 0.27 | 0.29 | 0.27 | 0.455 | 0.304 | 57.06 | 17.9 |
| 19.0 | 0.17 | 0.18 | 0.23 | 0.21 | 0.25 | 0.24 | 0.498 | 0.236 | 45.40 | 13.5 |
| 19.5 | 0.25 | 0.25 | 0.29 | 0.20 | 0.23 | 0.23 | 0.548 | 0.198 | 39.18 | 10.1 |
| 20.0 | 0.31 | 0.29 | 0.33 | 0.19 | 0.21 | 0.22 | 0.584 | 0.179 | 36.27 | 8.1 |
| 20.5 | 0.36 | 0.33 | 0.37 | 0.19 | 0.20 | 0.21 | 0.616 | 0.161 | 33.46 | 6.6 |
| 21.0 | 0.40 | 0.37 | 0.39 | 0.19 | 0.18 | 0.20 | 0.640 | 0.150 | 31.82 | 5.6 |

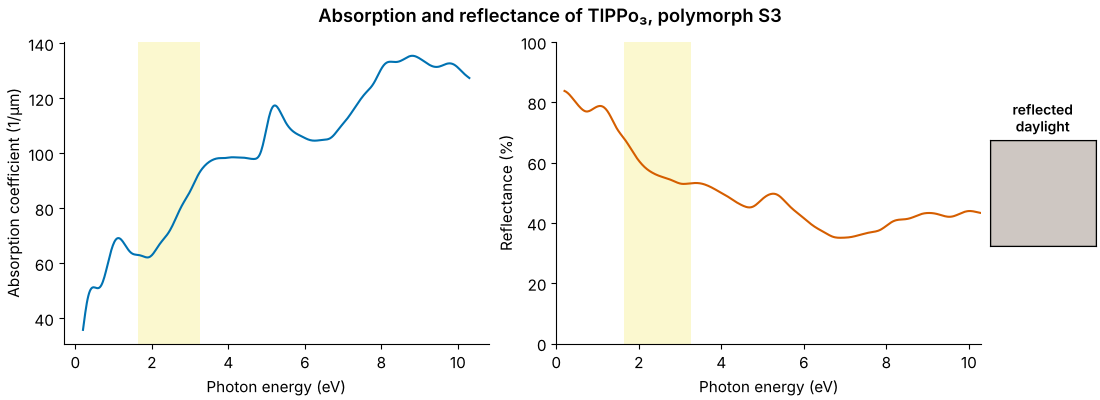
The absorption coefficient of the mean permittivity (left), and the reflectance face on as a mean over polarisations, smoothed by 0.05 eV (middle). Yellow marks the visible range. The square is the colour of reflected daylight.

Reflected daylight has the CIELAB coordinates L* 81, a* 2, b* 3, which is light grey.

#### Energy loss and films

A fast electron loses energy in proportion to −Im(1/ε), which peaks at a plasmon, where ε₁ passes through zero. A peak at which ε₁ stays far from zero comes from transitions between bands, and the main plasmon can lie above the range shown. Local fields, which are left out, move such peaks.

A free-standing film of thickness d passes the share |(1 − r²) e^(iδ) / (1 − r² e^(2iδ))|² of the light, with r = (√ε − 1)/(√ε + 1) and δ = 2π √ε d/λ. The table gives it in %, for the mean permittivity.

| Wavelength (nm) | 5 nm | 20 nm | 50 nm |
| --- | --- | --- | --- |
| 193 | 58.8 | 14.1 | 0.7 |
| 248 | 48.7 | 9.5 | 0.4 |
| 355 | 47.5 | 9.7 | 0.6 |
| 405 | 45.9 | 9.9 | 0.8 |
| 486 | 48.4 | 11.9 | 1.4 |
| 589 | 52.3 | 14.2 | 2.1 |
| 656 | 55.0 | 15.6 | 2.4 |
| 1064 | 44.5 | 8.5 | 0.9 |
| 1550 | 36.8 | 6.8 | 1.0 |
| 2500 | 34.6 | 5.7 | 0.8 |

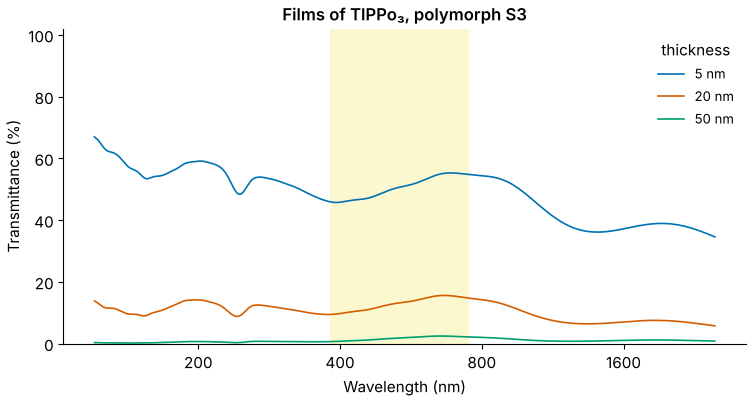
The transmittance of free-standing films of fine grains. Yellow marks the visible range.

#### Error bars

Each value was found again on each mesh alone. Its error bar is their standard deviation. The meshes are close to each other, and all have the same count along a₂ and a₃, so that covers only part of the sampling's error, and not the smearing, the functional or the assumed damping. Every mesh has the carriers' plasma energies, whose own error is left out.

|  | Value | 2×2×2 | 3×2×2 | 4×2×2 | ± |
| --- | --- | --- | --- | --- | --- |
| Plasma edge along x, where ε₁ first rises through zero (eV) | 4.55 | 4.61 | 4.64 | 4.20 | 0.25 |
| Reflectance at 193 nm (%) | 37.5 | 40.9 | 37.9 | 33.7 | 3.6 |
| Reflectance at 450 nm (%) | 54.4 | 57.8 | 55.5 | 49.5 | 4.3 |
| Reflectance at 589 nm (%) | 59.0 | 62.6 | 61.2 | 50.1 | 6.9 |
| Reflectance at 1550 nm (%) | 77.0 | 78.9 | 76.7 | 75.3 | 1.8 |

#### Limits

n, k, α, the loss function and the films use the plain mean of ε, which is rough wherever ε₁ has unlike signs along the axes.





Further known sources of error: the limited number of empty bands.

## Fermi surface and conduction of TlPPo3 (S3)

The bands are VASP's, in r²SCAN, with a Hubbard U where the polymorph has one.

The values are those of state S3, which stands for the polymorph.

The cell, in Å, is the one relaxed in r²SCAN+rVV10, with 40 atoms. Tensors are in its Cartesian frame.

```
    6.4780    -0.0238    -0.0205
   -2.9328    13.1983     0.0328
   -2.5357    -1.5370    16.3201
```

The density was found in r²SCAN without spin polarisation or U, in VASP, with plane waves to 500 eV on a 5×3×2 mesh. The levels were then calculated on a 12×6×4 mesh, at 148 distinct points, and BoltzTraP2's Fourier series carried them to a 77×45×33 one. These are the levels of the 8 bands that come nearest to the Fermi level, in eV from VASP's value of it, at the 120 points where one is nearest.

| k | Band 293 | Band 294 | Band 296 | Band 297 | Band 302 | Band 303 | Band 304 | Band 305 |
| --- | --- | --- | --- | --- | --- | --- | --- | --- |
| (0.5, 0, 0) | −0.833 | −0.770 | −0.679 | −0.616 | −0.312 | −0.242 | −0.177 | −0.001 |
| (0.167, 0, 0.25) | −0.130 | 0.001 | 0.833 | 1.096 | 1.507 | 1.556 | 1.685 | 1.707 |
| (0.167, 0.5, 0.25) | −0.237 | −0.001 | 0.572 | 0.755 | 1.458 | 1.549 | 1.574 | 1.654 |
| (0.25, 0.5, 0.5) | −0.219 | 0.001 | 0.544 | 0.635 | 0.987 | 1.210 | 1.337 | 1.378 |
| (0.333, 0.167, 0) | −0.297 | −0.229 | −0.068 | −0.003 | 0.599 | 0.788 | 0.883 | 0.941 |
| (0.333, 0.333, 0) | −0.322 | −0.255 | −0.004 | 0.039 | 0.759 | 0.849 | 0.890 | 0.942 |
| (0.5, 0.167, 0.25) | −0.863 | −0.816 | −0.669 | −0.601 | −0.215 | −0.192 | −0.070 | 0.004 |
| (0.333, −0.167, 0.25) | −0.347 | −0.321 | 0.004 | 0.039 | 0.700 | 0.806 | 0.906 | 0.978 |
| (0.5, 0, 0.5) | −0.752 | −0.727 | −0.598 | −0.539 | −0.204 | −0.115 | −0.004 | 0.084 |
| (−0.417, 0.333, 0.5) | −0.637 | −0.497 | −0.373 | −0.322 | 0.004 | 0.081 | 0.148 | 0.472 |
| (0.5, 0.333, 0.25) | −0.857 | −0.807 | −0.691 | −0.642 | −0.232 | −0.150 | −0.062 | −0.005 |
| (0.167, 0.5, 0.5) | −0.175 | 0.005 | 0.491 | 0.613 | 1.446 | 1.499 | 1.578 | 1.677 |
| (0.417, 0, 0.25) | −0.575 | −0.527 | −0.416 | −0.378 | −0.006 | 0.146 | 0.209 | 0.376 |
| (0.333, 0, 0.25) | −0.323 | −0.294 | −0.056 | 0.007 | 0.724 | 0.818 | 0.864 | 0.942 |
| (0.167, 0.167, 0.25) | −0.185 | 0.007 | 0.720 | 0.823 | 1.473 | 1.548 | 1.631 | 1.720 |
| (0, 0.167, 0.5) | 0.007 | 0.131 | 0.419 | 1.149 | 1.636 | 1.696 | 1.814 | 1.864 |
| (−0.333, 0.167, 0.5) | −0.293 | −0.193 | −0.007 | 0.053 | 0.724 | 0.825 | 0.850 | 1.007 |
| (−0.25, 0.167, 0.25) | −0.118 | 0.008 | 0.720 | 0.868 | 1.333 | 1.363 | 1.420 | 1.449 |
| (−0.417, 0.333, 0.25) | −0.634 | −0.566 | −0.407 | −0.360 | 0.008 | 0.055 | 0.103 | 0.473 |
| (0.167, 0.333, 0.25) | −0.218 | 0.009 | 0.615 | 0.741 | 1.440 | 1.518 | 1.591 | 1.627 |
| (−0.333, 0.333, 0.25) | −0.294 | −0.180 | −0.009 | 0.032 | 0.767 | 0.842 | 0.919 | 0.940 |
| (0.333, 0.5, 0.25) | −0.314 | −0.264 | −0.152 | 0.010 | 0.589 | 0.756 | 0.809 | 0.884 |
| (−0.25, 0, 0.25) | −0.080 | 0.012 | 0.713 | 0.792 | 1.253 | 1.356 | 1.397 | 1.429 |
| (0.417, 0.167, 0.25) | −0.605 | −0.554 | −0.401 | −0.354 | −0.012 | 0.111 | 0.262 | 0.379 |
| (0.417, 0.5, 0) | −0.616 | −0.573 | −0.428 | −0.358 | −0.013 | 0.025 | 0.152 | 0.349 |
| (0.167, −0.333, 0.25) | −0.244 | −0.013 | 0.648 | 0.890 | 1.506 | 1.595 | 1.640 | 1.698 |
| (0.167, −0.167, 0.25) | −0.144 | −0.014 | 0.752 | 1.128 | 1.582 | 1.647 | 1.703 | 1.715 |
| (0.333, 0.5, 0.5) | −0.288 | −0.242 | −0.021 | 0.014 | 0.598 | 0.750 | 0.824 | 0.889 |
| (0.333, 0, 0) | −0.300 | −0.223 | −0.113 | 0.015 | 0.725 | 0.831 | 0.884 | 1.035 |
| (−0.417, 0.333, 0) | −0.632 | −0.591 | −0.453 | −0.379 | −0.054 | 0.015 | 0.136 | 0.482 |
| (−0.333, −0.333, 0.25) | −0.285 | −0.214 | −0.043 | 0.015 | 0.767 | 0.851 | 0.895 | 0.990 |
| (−0.083, 0.167, 0.5) | 0.015 | 0.097 | 0.466 | 1.176 | 1.638 | 1.717 | 1.759 | 1.907 |
| (0.5, 0, 0.25) | −0.794 | −0.772 | −0.687 | −0.572 | −0.265 | −0.200 | −0.016 | 0.113 |
| (0.167, 0, 0.5) | 0.016 | 0.086 | 0.547 | 1.162 | 1.489 | 1.549 | 1.671 | 1.702 |
| (−0.417, 0.167, 0.5) | −0.609 | −0.498 | −0.365 | −0.336 | 0.016 | 0.094 | 0.183 | 0.493 |
| (−0.167, 0.333, 0.5) | −0.126 | −0.017 | 0.544 | 0.875 | 1.515 | 1.565 | 1.649 | 1.693 |
| (0.417, 0.167, 0) | −0.673 | −0.566 | −0.473 | −0.372 | −0.018 | 0.055 | 0.250 | 0.387 |
| (0.333, 0.333, 0.25) | −0.285 | −0.268 | −0.154 | −0.018 | 0.720 | 0.763 | 0.866 | 0.880 |
| (0.333, 0, 0.5) | −0.317 | −0.144 | −0.038 | 0.018 | 0.758 | 0.800 | 0.840 | 0.899 |
| (−0.417, 0.167, 0) | −0.662 | −0.598 | −0.458 | −0.390 | −0.043 | 0.020 | 0.148 | 0.504 |
| (−0.25, 0.167, 0) | −0.245 | −0.020 | 0.740 | 0.849 | 1.299 | 1.331 | 1.406 | 1.438 |
| (0.333, 0.5, 0) | −0.345 | −0.273 | 0.020 | 0.031 | 0.588 | 0.743 | 0.896 | 1.000 |
| (−0.333, 0.5, 0.25) | −0.278 | −0.220 | −0.022 | 0.020 | 0.596 | 0.785 | 0.881 | 0.938 |
| (−0.333, 0.167, 0.25) | −0.290 | −0.124 | −0.044 | 0.021 | 0.766 | 0.854 | 0.940 | 1.166 |
| (−0.417, 0.5, 0.25) | −0.606 | −0.539 | −0.408 | −0.355 | 0.021 | 0.090 | 0.262 | 0.324 |
| (−0.333, −0.167, 0.25) | −0.270 | −0.222 | −0.057 | 0.022 | 0.624 | 0.791 | 0.895 | 1.028 |
| (0.417, 0, 0.5) | −0.568 | −0.499 | −0.371 | −0.335 | 0.023 | 0.113 | 0.153 | 0.362 |
| (−0.167, 0.167, 0.5) | −0.024 | 0.058 | 0.571 | 1.170 | 1.545 | 1.654 | 1.679 | 1.740 |
| (0.417, −0.167, 0.25) | −0.655 | −0.567 | −0.457 | −0.365 | 0.025 | 0.142 | 0.277 | 0.496 |
| (−0.333, 0, 0.25) | −0.275 | −0.156 | −0.031 | 0.026 | 0.787 | 0.846 | 0.879 | 0.994 |
| (0.417, 0.333, 0.25) | −0.624 | −0.555 | −0.416 | −0.377 | 0.026 | 0.105 | 0.237 | 0.399 |
| (0.417, 0, 0) | −0.610 | −0.504 | −0.429 | −0.389 | −0.068 | 0.028 | 0.183 | 0.384 |
| (0.417, 0.333, 0) | −0.678 | −0.603 | −0.459 | −0.386 | 0.028 | 0.061 | 0.233 | 0.391 |
| (0.333, 0.167, 0.25) | −0.311 | −0.279 | −0.162 | −0.029 | 0.601 | 0.786 | 0.837 | 0.911 |
| (0, 0, 0) | −0.030 | 0.096 | 1.043 | 1.161 | 1.746 | 1.768 | 1.850 | 1.889 |
| (0.167, 0.167, 0) | −0.162 | 0.030 | 0.879 | 1.011 | 1.500 | 1.567 | 1.682 | 1.711 |
| (−0.417, 0, 0.25) | −0.578 | −0.514 | −0.421 | −0.354 | 0.030 | 0.119 | 0.149 | 0.370 |
| (0.083, 0.167, 0.5) | −0.031 | 0.115 | 0.445 | 1.066 | 1.503 | 1.729 | 1.778 | 1.874 |
| (−0.333, 0.333, 0.5) | −0.243 | −0.190 | −0.040 | 0.031 | 0.713 | 0.823 | 0.842 | 0.932 |
| (0.417, 0.5, 0.5) | −0.541 | −0.456 | −0.385 | −0.305 | 0.031 | 0.076 | 0.125 | 0.334 |
| (−0.417, 0.167, 0.25) | −0.615 | −0.550 | −0.388 | −0.359 | −0.042 | 0.036 | 0.113 | 0.497 |
| (0.417, −0.333, 0.25) | −0.666 | −0.602 | −0.435 | −0.389 | 0.037 | 0.126 | 0.260 | 0.479 |
| (0.25, 0.167, 0) | −0.170 | −0.038 | 0.604 | 0.732 | 1.205 | 1.279 | 1.381 | 1.401 |
| (−0.25, 0.333, 0.5) | −0.163 | −0.038 | 0.570 | 0.691 | 1.062 | 1.254 | 1.357 | 1.378 |
| (0.333, −0.333, 0.25) | −0.348 | −0.302 | −0.039 | 0.058 | 0.715 | 0.770 | 0.835 | 0.948 |
| (−0.333, 0.167, 0) | −0.337 | −0.293 | −0.086 | 0.040 | 0.685 | 0.876 | 1.019 | 1.080 |
| (0.417, 0.333, 0.5) | −0.594 | −0.526 | −0.403 | −0.339 | 0.069 | 0.145 | 0.214 | 0.370 |
| (−0.25, 0.333, 0) | −0.274 | 0.042 | 0.721 | 0.817 | 1.193 | 1.303 | 1.363 | 1.429 |
| (0.167, 0, 0) | −0.144 | 0.043 | 1.043 | 1.144 | 1.553 | 1.589 | 1.704 | 1.745 |
| (0.333, 0.167, 0.5) | −0.282 | −0.240 | −0.080 | 0.044 | 0.624 | 0.764 | 0.840 | 0.888 |
| (0.25, 0, 0.5) | −0.058 | 0.045 | 0.561 | 0.707 | 1.191 | 1.252 | 1.343 | 1.397 |
| (0.25, 0, 0) | −0.208 | −0.046 | 0.724 | 0.800 | 1.271 | 1.350 | 1.383 | 1.433 |
| (0.417, 0.167, 0.5) | −0.571 | −0.483 | −0.379 | −0.360 | 0.053 | 0.142 | 0.235 | 0.361 |
| (0.5, 0.333, 0) | −0.818 | −0.797 | −0.680 | −0.656 | −0.331 | −0.292 | −0.099 | −0.047 |
| (0.25, −0.167, 0.25) | −0.182 | −0.047 | 0.581 | 0.752 | 1.208 | 1.244 | 1.332 | 1.408 |
| (0.167, 0.333, 0) | −0.158 | 0.048 | 0.810 | 0.959 | 1.452 | 1.547 | 1.587 | 1.657 |
| (0.25, 0.333, 0) | −0.218 | 0.048 | 0.641 | 0.725 | 1.090 | 1.187 | 1.309 | 1.367 |
| (0.25, 0.167, 0.5) | −0.159 | 0.048 | 0.535 | 0.606 | 1.046 | 1.236 | 1.337 | 1.382 |
| (0.333, 0.333, 0.5) | −0.308 | −0.255 | −0.049 | 0.053 | 0.697 | 0.732 | 0.880 | 0.934 |
| (0.5, 0.167, 0) | −0.844 | −0.795 | −0.687 | −0.676 | −0.356 | −0.297 | −0.086 | −0.050 |
| (−0.083, 0.333, 0.5) | −0.119 | 0.050 | 0.446 | 0.791 | 1.553 | 1.595 | 1.670 | 1.818 |
| (−0.25, 0.167, 0.5) | −0.112 | 0.052 | 0.576 | 0.713 | 1.229 | 1.301 | 1.339 | 1.426 |
| (−0.333, 0.333, 0) | −0.344 | −0.306 | −0.068 | 0.054 | 0.692 | 0.857 | 0.939 | 1.013 |
| (−0.167, 0.167, 0.25) | −0.106 | 0.054 | 1.049 | 1.211 | 1.585 | 1.651 | 1.683 | 1.726 |
| (−0.417, −0.333, 0.25) | −0.631 | −0.591 | −0.444 | −0.376 | 0.056 | 0.186 | 0.357 | 0.366 |
| (−0.417, −0.167, 0.25) | −0.618 | −0.517 | −0.462 | −0.353 | 0.057 | 0.215 | 0.290 | 0.368 |
| (0.083, 0.5, 0.5) | −0.149 | 0.054 | 0.391 | 0.597 | 1.448 | 1.528 | 1.645 | 1.840 |
| (0.5, 0.5, 0.5) | −0.826 | −0.778 | −0.678 | −0.592 | −0.197 | −0.174 | −0.115 | 0.054 |
| (0.25, 0.333, 0.5) | −0.238 | 0.058 | 0.502 | 0.653 | 0.989 | 1.128 | 1.241 | 1.359 |
| (0.167, 0.333, 0.5) | −0.195 | 0.059 | 0.462 | 0.617 | 1.427 | 1.482 | 1.580 | 1.645 |
| (−0.167, 0, 0.25) | −0.102 | 0.062 | 0.968 | 1.198 | 1.546 | 1.618 | 1.697 | 1.760 |
| (0.417, 0.5, 0.25) | −0.586 | −0.545 | −0.395 | −0.352 | 0.063 | 0.108 | 0.151 | 0.348 |
| (−0.167, 0.167, 0) | −0.146 | 0.064 | 1.018 | 1.179 | 1.598 | 1.650 | 1.708 | 1.745 |
| (0.083, 0, 0) | −0.065 | 0.088 | 1.051 | 1.169 | 1.750 | 1.796 | 1.840 | 1.908 |
| (0.083, −0.333, 0.25) | −0.190 | 0.065 | 0.661 | 0.830 | 1.580 | 1.610 | 1.648 | 1.802 |
| (0.25, 0, 0.25) | −0.183 | −0.066 | 0.593 | 0.721 | 1.152 | 1.245 | 1.309 | 1.417 |
| (0.083, −0.167, 0.25) | −0.133 | 0.070 | 0.736 | 1.144 | 1.639 | 1.660 | 1.749 | 1.911 |
| (0.083, 0, 0.5) | 0.070 | 0.134 | 0.461 | 1.201 | 1.684 | 1.743 | 1.822 | 1.890 |
| (0, 0.167, 0) | −0.071 | 0.104 | 1.029 | 1.144 | 1.609 | 1.762 | 1.795 | 1.842 |
| (0.167, 0.167, 0.5) | −0.090 | 0.072 | 0.521 | 0.765 | 1.448 | 1.540 | 1.642 | 1.709 |
| (0.5, 0.5, 0.25) | −0.820 | −0.783 | −0.673 | −0.627 | −0.309 | −0.214 | −0.073 | 0.172 |
| (0.5, 0.5, 0) | −0.807 | −0.754 | −0.672 | −0.615 | −0.325 | −0.214 | −0.158 | −0.074 |
| (0.083, 0, 0.25) | −0.096 | 0.075 | 0.852 | 1.152 | 1.691 | 1.709 | 1.796 | 1.896 |
| (0.5, −0.167, 0.25) | −0.843 | −0.782 | −0.699 | −0.621 | −0.340 | −0.215 | −0.075 | 0.282 |
| (0.083, 0.167, 0.25) | −0.122 | 0.076 | 0.842 | 1.013 | 1.572 | 1.679 | 1.759 | 1.849 |
| (0.083, 0.5, 0.25) | −0.188 | 0.076 | 0.572 | 0.746 | 1.460 | 1.591 | 1.633 | 1.825 |
| (−0.083, 0.167, 0) | −0.077 | 0.100 | 1.022 | 1.167 | 1.631 | 1.730 | 1.808 | 1.916 |
| (0, 0.5, 0.5) | −0.140 | 0.078 | 0.348 | 0.603 | 1.474 | 1.516 | 1.628 | 1.791 |
| (0.083, 0.333, 0.25) | −0.173 | 0.079 | 0.616 | 0.772 | 1.410 | 1.565 | 1.657 | 1.811 |
| (0.25, 0.5, 0) | −0.255 | 0.081 | 0.598 | 0.707 | 1.111 | 1.304 | 1.338 | 1.383 |
| (0.083, 0.333, 0) | −0.164 | 0.084 | 0.800 | 1.003 | 1.454 | 1.543 | 1.739 | 1.840 |
| (0.5, −0.333, 0.25) | −0.819 | −0.794 | −0.727 | −0.649 | −0.334 | −0.231 | −0.084 | 0.311 |
| (0.083, 0.167, 0) | −0.119 | 0.085 | 1.015 | 1.077 | 1.557 | 1.781 | 1.816 | 1.852 |
| (0.167, 0.5, 0) | −0.192 | 0.086 | 0.800 | 0.970 | 1.467 | 1.556 | 1.601 | 1.665 |
| (−0.083, 0.167, 0.25) | −0.090 | 0.087 | 0.982 | 1.171 | 1.657 | 1.709 | 1.807 | 1.871 |
| (0, 0, 0.5) | 0.087 | 0.160 | 0.426 | 1.193 | 1.691 | 1.736 | 1.851 | 1.934 |
| (−0.167, −0.167, 0.25) | −0.119 | 0.088 | 0.800 | 0.953 | 1.502 | 1.609 | 1.713 | 1.725 |
| (0.083, 0.333, 0.5) | −0.168 | 0.088 | 0.407 | 0.560 | 1.425 | 1.500 | 1.684 | 1.797 |
| (−0.083, 0.333, 0.25) | −0.130 | 0.091 | 0.770 | 0.922 | 1.567 | 1.607 | 1.707 | 1.847 |
| (0, 0.333, 0.5) | −0.130 | 0.091 | 0.406 | 0.653 | 1.494 | 1.528 | 1.660 | 1.808 |

For the density VASP printed:

```
       N       E                     dE             d eps       ncg     rms          rms(c)
DAV:   1    -0.192197673732E+04   -0.19220E+04   -0.86464E+00 13240   0.165E+01    0.231E+00
DAV:   2    -0.192203302250E+04   -0.56285E-01   -0.11830E+00 16792   0.646E+00    0.250E+00
DAV:   3    -0.192204450347E+04   -0.11481E-01   -0.11592E-01 16848   0.168E+00    0.229E+00
DAV:   4    -0.192205930888E+04   -0.14805E-01   -0.50511E-02 17112   0.127E+00    0.749E-01
DAV:   5    -0.192205397554E+04    0.53333E-02   -0.42480E-02 16632   0.130E+00    0.371E-01
DAV:   6    -0.192205375224E+04    0.22331E-03   -0.11660E-02 16080   0.809E-01    0.235E-01
DAV:   7    -0.192205345987E+04    0.29236E-03   -0.27381E-03 14912   0.379E-01    0.120E-01
DAV:   8    -0.192205342835E+04    0.31520E-04   -0.92258E-04 13384   0.230E-01    0.448E-02
DAV:   9    -0.192205345931E+04   -0.30955E-04   -0.24379E-04  7800   0.996E-02    0.231E-02
DAV:  10    -0.192205348368E+04   -0.24367E-04   -0.10577E-04  6736   0.616E-02    0.115E-02
DAV:  11    -0.192205348814E+04   -0.44661E-05   -0.46394E-05  6312   0.503E-02
   1 F= -.19220535E+04 E0= -.19220192E+04  d E =-.685565E-01
```

### The Fermi surface

Counting the electrons on the fine mesh at 300 K puts the Fermi level +17 meV from VASP's. The sheets are:

| Band | Share of the zone filled | States per eV and cell | Speed (10⁶ m/s) | Width (eV) |
| --- | --- | --- | --- | --- |
| 293 | 0.980 | 0.818 | 0.27 | 0.95 |
| 294 | 0.579 | 4.22 | 0.27 | 1.04 |
| 295 | 0.379 | 0.556 | 1.2 | 1.72 |
| 296 | 0.352 | 0.537 | 1.2 | 1.78 |
| 297 | 0.330 | 0.590 | 1.1 | 1.89 |
| 298 | 0.307 | 0.645 | 1.0 | 2.03 |
| 299 | 0.237 | 0.485 | 1.3 | 1.97 |
| 300 | 0.219 | 0.499 | 1.3 | 2.03 |
| 301 | 0.195 | 0.558 | 1.1 | 2.09 |
| 302 | 0.167 | 0.582 | 1.1 | 2.11 |
| 303 | 0.142 | 0.642 | 1.0 | 2.09 |
| 304 | 0.097 | 1.06 | 0.64 | 2.05 |
| 305 | 0.015 | 0.417 | 0.60 | 2.01 |

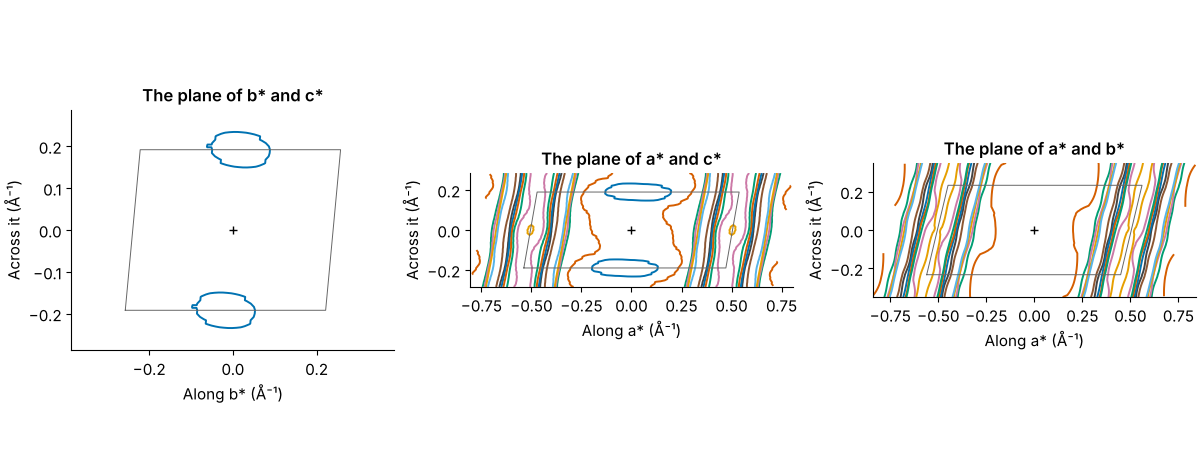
The Fermi surface of TlPPo3 (S3), cut by three planes through Γ, which the cross marks. The grey outline is one cell of the reciprocal lattice, whose a*, b* and c* lie along the Cartesian directions (0.96, 0.21, 0.17), (0.00, 1.00, 0.09) and (0.00, 0.00, 1.00). Colours tell neighbouring bands apart, and repeat.

### Conduction

With one time τ between collisions, σ/τ = e² ∑ vv (−∂f/∂E) over a unit volume. At 300 K, in 10¹⁹ S/(m s), it is:

```
   83.324    -0.267    -0.315
   -0.267     1.035    -0.231
   -0.315    -0.231     2.409
```

Each principal value gives a plasma energy ħ√(σ/τε₀). With one free path λ instead, σ/λ is the same sum with each term over its speed. In 10¹⁴ S/m² it is:

```
    7.985    -0.027    -0.032
   -0.027     0.263    -0.065
   -0.032    -0.065     0.614
```

13 bands cross the Fermi level, with 0.29 states per eV and atom and a root mean square speed of 0.81×10⁶ m/s. The unscreened plasma energies along the principal axes are 0.70, 1.1 and 6.4 eV. The product of the resistivity and the free path is 34×10⁻¹⁶ Ω m², the inverse of the mean σ/λ, which is for grains side by side.

| T (K) | Fermi level (meV) | States per eV and atom | σ/τ (S/(m s)) | σ/τ on the coarser mesh | S (μV/K) | S on the coarser mesh |
| --- | --- | --- | --- | --- | --- | --- |
| 300 | +17 | 0.290 | 2.89×10²⁰ | 2.59×10²⁰ | −9.7 | −5.8 |
| 600 | +18 | 0.301 | 2.83×10²⁰ | 2.57×10²⁰ | −18.4 | −12.2 |
| 900 | +27 | 0.302 | 2.81×10²⁰ | 2.56×10²⁰ | −25.0 | −17.8 |

### Limits

The crystal conducts over twenty times better along (1.00, 0.00, 0.00) than across it. A metal so nearly one-dimensional is prone to a distortion or a spin wave that a larger cell would allow. Across that axis band transport hardly applies. Two bands touch within 0.1 eV of the Fermi level. The Fourier series rounds that crossing, which tends to make the density of states too high and the speeds too low. Spin–orbit coupling, which is strong on Tl and Po, may split bands and reshape the sheets. A mesh twice as coarse, on the same density, changes the mean σ/τ by 10%, and a Fourier series smooths the places where bands cross. Spin–orbit coupling is left out. The time between collisions wasn't calculated, since that needs the coupling to phonons, so no resistivity is predicted. One time for all carriers often gives a metal's Seebeck coefficient the wrong sign.

## Electron–phonon coupling and superconductivity of TlPPo3 in polymorph S3

Structure: S3 (P1), 40 atoms

Phonons scatter a metal's electrons between states at the Fermi level, and the strength λ of that scattering sets their extra mass and whether they pair. It is λ = N Σ ⟨|∂H/∂q|²⟩/ω², summed over the modes of a supercell, where N is its density of states for one spin, q is a mode's mass-weighted amplitude, and the mean is over pairs of states at the Fermi level.

The modes are sorted by frequency into groups. A group's modes are displaced together, each by A/ω with a random sign, so that the mean square change ΔH of the Hamiltonian is A² times the group's sum, apart from cross terms that average out over patterns of signs. A is set so that no atom moves by more than 0.04 Å. VASP calculates each arrangement forward and reversed. Its Hamiltonian is rebuilt among the states at rest within 2 eV of the Fermi level, from its levels and the overlaps of the smooth orbitals, and ΔH is half the difference of the two.

Gaussians stand for the Fermi surface, and their width is their standard deviation. S is the weighted sum of |ΔH|² over pairs of different states, and P their weight. Pairs that lie too close in wave vector for the supercell to tell apart have the rest of the weight, n² − P, where n is the mesh's own density of states. They take D, the variance of the states' own shifts. So the mean square is [S + (n² − P) D]/n², or S/P where P exceeds n².

The modes are those of the learned potential PET-MAD. The same runs correct their stiffness: r is DFT's restoring work on a group, −Σ F·u over the atoms' forces and displacements, over the potential's, which is A² for each mode. A group's coupling is then λ = N × mean square/(A² r), and its frequency is the potential's times √r.

### The density of states

The electron density of the primitive cell of 40 atoms was converged on a mesh of 4×2×2, in r²SCAN+rVV10:

```
ENCUT = 500
EDIFF = 4e-06
NBANDS = 332
ISMEAR = 0
SIGMA = 0.15
METAGGA = R2SCAN
LUSE_VDW = True
BPARAM = 11.95
CPARAM = 0.0093
ISYM = -1
```

```
       N       E                     dE             d eps       ncg     rms          rms(c)
DAV:   1    -0.190351913640E+04   -0.19035E+04   -0.85083E+00  7065   0.157E+01    0.252E+00
DAV:   2    -0.190360424818E+04   -0.85112E-01   -0.17429E+00  8850   0.953E+00    0.235E+00
DAV:   3    -0.190351598115E+04    0.88267E-01   -0.55366E-01  8535   0.423E+00    0.210E+00
DAV:   4    -0.190353738920E+04   -0.21408E-01   -0.10058E-01  8610   0.132E+00    0.147E+00
DAV:   5    -0.190354276362E+04   -0.53744E-02   -0.26758E-02  8820   0.143E+00    0.182E-01
DAV:   6    -0.190354188930E+04    0.87431E-03   -0.75191E-03  8685   0.760E-01    0.106E-01
DAV:   7    -0.190354191838E+04   -0.29075E-04   -0.16698E-03  8550   0.262E-01    0.643E-02
DAV:   8    -0.190354192437E+04   -0.59962E-05   -0.49195E-04  7965   0.168E-01    0.238E-02
DAV:   9    -0.190354194970E+04   -0.25326E-04   -0.12043E-04  8490   0.664E-02    0.155E-02
DAV:  10    -0.190354195181E+04   -0.21111E-05   -0.19166E-05  6420   0.293E-02
   1 F= -.19035420E+04 E0= -.19034529E+04  d E =-.178032E+00
 E-fermi :   2.4450
```

With that density and the kinetic-energy density held, the levels were found again on a mesh of 8×4×3, where the electrons fill them to 2.4559 eV. That mesh gives:

| Gaussians' width (eV) | States per eV, spin and cell at the Fermi level |
| --- | --- |
| 0.05 | 6.2343 |
| 0.1 | 6.4463 |
| 0.15 | 6.5382 |
| 0.2 | 6.5833 |
| 0.3 | 6.8252 |

With Gaussians of 0.1 eV, from −1 to +1 eV about the Fermi level in steps of 0.05 eV, it is:

```
13.707 13.897 13.956 13.897 13.790 13.684 13.560 13.353 13.013 12.520 11.873 11.105 10.322 9.667 9.214 8.900 8.570 8.105 7.520 6.937 6.446 6.031 5.617 5.179 4.745 4.331 3.920 3.548 3.357 3.498 3.997 4.704 5.379 5.803 5.886 5.735 5.621 5.803 6.353 7.130 7.929
```

λ and the Sommerfeld coefficient take the density of states at 0.05 eV, 0.312 per eV and atom, the narrowest width that agrees within a tenth with the 0.290 of the carriers' calculation, which interpolates the bands and smears them as at 300 K. Their difference is taken as its error, which that choice keeps under a tenth.

### The main supercell, of 40 atoms

Its vectors are 6.48, 13.52 and 16.59 Å long. The potential's phonons, in THz, are:

```
0.19 0.28 0.31 0.38 0.41 0.44 0.46 0.49 0.52 0.54 0.62 0.64 0.65 0.67 0.69 0.73
0.74 0.75 0.79 0.80 0.83 0.83 0.91 0.92 0.95 0.96 0.97 0.98 0.98 1.04 1.06 1.09
1.10 1.12 1.14 1.16 1.17 1.19 1.20 1.25 1.25 1.27 1.28 1.31 1.34 1.35 1.39 1.40
1.43 1.45 1.47 1.49 1.51 1.54 1.56 1.58 1.64 1.67 1.68 1.70 1.71 1.74 1.78 1.79
1.83 1.84 1.87 1.91 1.93 1.95 1.96 1.99 2.02 2.05 2.08 2.11 2.17 2.20 2.29 2.30
2.36 2.37 2.40 2.42 2.57 2.67 2.72 2.73 2.74 2.87 2.92 3.01 3.04 3.10 3.21 3.23
3.92 4.25 4.66 5.46 5.58 5.73 5.75 5.85 6.06 6.17 6.43 6.95 7.04 12.60 12.75 12.82
13.00 13.33 13.47 14.13 14.35
```

| Group | Modes | From (THz) | To (THz) | Geometric mean (THz) | Share on P | Share on Tl | Share on Po |
| --- | --- | --- | --- | --- | --- | --- | --- |
| 1 | 14 | 0.28 | 0.69 | 0.49 | 0.02 | 0.36 | 0.62 |
| 2 | 29 | 0.73 | 1.31 | 1.01 | 0.01 | 0.34 | 0.65 |
| 3 | 34 | 1.34 | 2.20 | 1.72 | 0.03 | 0.23 | 0.74 |
| 4 | 21 | 2.29 | 4.66 | 2.88 | 0.21 | 0.02 | 0.76 |
| 5 | 18 | 5.46 | 14.35 | 8.61 | 0.99 | 0.00 | 0.01 |

At rest, on a 4×2×2 mesh of 8 distinct wave vectors, VASP gave the lines below. Each batch of displaced runs had its own run at rest, so n and P can differ in their last digits from those shown.

```
       N       E                     dE             d eps       ncg     rms          rms(c)
DAV:   1    -0.190354468774E+04   -0.19035E+04   -0.87374E+00  7095   0.157E+01    0.260E+00
DAV:   2    -0.190364235430E+04   -0.97667E-01   -0.21579E+00  8700   0.106E+01    0.239E+00
DAV:   3    -0.190351180353E+04    0.13055E+00   -0.60731E-01  8550   0.440E+00    0.210E+00
DAV:   4    -0.190353734427E+04   -0.25541E-01   -0.11974E-01  8655   0.138E+00    0.152E+00
DAV:   5    -0.190354500437E+04   -0.76601E-02   -0.39141E-02  8610   0.113E+00    0.301E-01
DAV:   6    -0.190354168613E+04    0.33182E-02   -0.19529E-02  8550   0.544E-01    0.962E-02
DAV:   7    -0.190354190160E+04   -0.21547E-03   -0.20161E-03  8370   0.329E-01    0.690E-02
DAV:   8    -0.190354193361E+04   -0.32011E-04   -0.52077E-04  8700   0.148E-01    0.419E-02
DAV:   9    -0.190354194796E+04   -0.14344E-04   -0.13399E-04  8145   0.802E-02    0.176E-02
DAV:  10    -0.190354195321E+04   -0.52502E-05   -0.35822E-05  7230   0.420E-02    0.986E-03
DAV:  11    -0.190354195349E+04   -0.28474E-06   -0.55167E-06  3705   0.173E-02
   1 F= -.19035420E+04 E0= -.19034529E+04  d E =-.178038E+00
 E-fermi :   2.4450
```

The root mean square force is 0.130 eV/Å. The levels within 0.45 eV of the Fermi level, measured from it, are:

```
(0.125, −0.25, −0.25): −0.406 −0.330 −0.137 0.079
(0.125, −0.25, 0.25): −0.412 −0.287 −0.215 0.040
(0.125, 0.25, −0.25): −0.429 −0.314 −0.168 0.109
(0.125, 0.25, 0.25): −0.414 −0.310 −0.213 0.061
(0.375, −0.25, −0.25): −0.425 −0.356 −0.295 −0.127 −0.021 0.019 0.041 0.080 0.268
(0.375, −0.25, 0.25): −0.384 −0.343 −0.216 −0.122 0.003 0.019 0.198 0.299
(0.375, 0.25, −0.25): −0.442 −0.372 −0.324 −0.227 −0.087 0.014 0.052 0.316 0.405
(0.375, 0.25, 0.25): −0.362 −0.298 −0.246 −0.154 −0.089 0.022 0.072 0.409
```

With Gaussians of 0.15 eV this mesh has n = 7.2931 states per eV and spin, and its pairs of different states have the weight P = 50.3119 per eV².

As an example of the elements, these are the sizes in meV of pattern 1's ΔH among the levels nearest the Fermi level at (0.375, −0.25, −0.25), which lie at −0.127, −0.021, 0.019, 0.041, 0.080 and 0.268 eV:

```
Group 1
   1.15    2.96    3.25    0.29    0.57    1.73
   2.96    1.35    1.92    1.71    1.67    0.51
   3.25    1.92    0.44    0.50    1.75    0.98
   0.29    1.71    0.50    1.29    3.02    1.46
   0.57    1.67    1.75    3.02    1.60    0.61
   1.73    0.51    0.98    1.46    0.61    0.60
Group 2
   0.60    4.74    4.25    3.19    6.52    2.25
   4.74    4.77    2.23    3.59    0.79    4.46
   4.25    2.23    2.17    0.95    2.43    0.99
   3.19    3.59    0.95    7.74    4.51    5.01
   6.52    0.79    2.43    4.51    1.45    1.72
   2.25    4.46    0.99    5.01    1.72    1.16
Group 3
   2.55    9.25    6.52    3.41    6.85    4.27
   9.25   10.39    5.08    0.80    5.14    1.98
   6.52    5.08    9.84    2.96    1.56    1.67
   3.41    0.80    2.96    4.25    2.65    2.96
   6.85    5.14    1.56    2.65    1.90    5.47
   4.27    1.98    1.67    2.96    5.47    1.10
Group 4
   2.33    1.25    7.43    6.42    2.36    3.44
   1.25    1.22    4.76    7.25    2.61    3.00
   7.43    4.76    1.52    2.65    0.95    4.21
   6.42    7.25    2.65    7.25    4.41   15.17
   2.36    2.61    0.95    4.41    2.56    2.79
   3.44    3.00    4.21   15.17    2.79    5.98
Group 5
   1.54    4.80    3.50    2.78    6.20    0.48
   4.80    3.99    1.34    2.90    0.71    1.92
   3.50    1.34    1.17    2.63    1.99    0.97
   2.78    2.90    2.63    2.61    2.83    1.48
   6.20    0.71    1.99    2.83    0.55    0.27
   0.48    1.92    0.97    1.48    0.27    0.35
```

Pattern 1. VASP's last line for each group, forward and then reversed:

```
   1 F= -.19035490E+04 E0= -.19034597E+04  d E =-.178499E+00
   1 F= -.19035327E+04 E0= -.19034439E+04  d E =-.177648E+00
   1 F= -.19035183E+04 E0= -.19034289E+04  d E =-.178834E+00
   1 F= -.19035501E+04 E0= -.19034615E+04  d E =-.177066E+00
   1 F= -.19035091E+04 E0= -.19034196E+04  d E =-.178976E+00
   1 F= -.19035342E+04 E0= -.19034454E+04  d E =-.177680E+00
   1 F= -.19035233E+04 E0= -.19034343E+04  d E =-.178130E+00
   1 F= -.19034938E+04 E0= -.19034054E+04  d E =-.176844E+00
   1 F= -.19035212E+04 E0= -.19034323E+04  d E =-.177720E+00
   1 F= -.19035164E+04 E0= -.19034272E+04  d E =-.178483E+00
```

| Group | A² (meV) | DFT's work (meV) | S (meV²/eV²) | D (meV²) | Mean square (meV²) | Its λ |
| --- | --- | --- | --- | --- | --- | --- |
| 1 | 0.1466 | 1.97 | 195.091 | 3.275 | 3.845 | 0.1489 |
| 2 | 0.5433 | 14.33 | 717.172 | 11.069 | 14.082 | 0.1751 |
| 3 | 1.1745 | 40.38 | 868.247 | 32.163 | 18.064 | 0.0991 |
| 4 | 3.3034 | 67.60 | 912.578 | 27.472 | 18.643 | 0.0342 |
| 5 | 2.1623 | 46.25 | 277.596 | 3.581 | 5.413 | 0.0135 |

Pattern 2. VASP's last line for each group, forward and then reversed:

```
   1 F= -.19035379E+04 E0= -.19034479E+04  d E =-.180029E+00
   1 F= -.19035410E+04 E0= -.19034531E+04  d E =-.175869E+00
   1 F= -.19035377E+04 E0= -.19034487E+04  d E =-.177988E+00
   1 F= -.19035393E+04 E0= -.19034502E+04  d E =-.178188E+00
   1 F= -.19035382E+04 E0= -.19034495E+04  d E =-.177381E+00
   1 F= -.19035109E+04 E0= -.19034215E+04  d E =-.178720E+00
   1 F= -.19035258E+04 E0= -.19034372E+04  d E =-.177039E+00
   1 F= -.19035101E+04 E0= -.19034209E+04  d E =-.178583E+00
   1 F= -.19035180E+04 E0= -.19034294E+04  d E =-.177263E+00
   1 F= -.19035203E+04 E0= -.19034309E+04  d E =-.178923E+00
```

| Group | A² (meV) | DFT's work (meV) | S (meV²/eV²) | D (meV²) | Mean square (meV²) | Its λ |
| --- | --- | --- | --- | --- | --- | --- |
| 1 | 0.2445 | 5.05 | 413.159 | 22.492 | 8.984 | 0.2087 |
| 2 | 0.2403 | 6.68 | 153.844 | 5.272 | 3.178 | 0.0893 |
| 3 | 1.0883 | 34.53 | 957.675 | 22.541 | 19.224 | 0.1138 |
| 4 | 2.1720 | 48.35 | 632.381 | 7.978 | 12.321 | 0.0344 |
| 5 | 2.2320 | 45.48 | 398.494 | 11.654 | 8.122 | 0.0196 |

Pattern 3. VASP's last line for each group, forward and then reversed:

```
   1 F= -.19035348E+04 E0= -.19034451E+04  d E =-.179298E+00
   1 F= -.19035469E+04 E0= -.19034585E+04  d E =-.176732E+00
   1 F= -.19035335E+04 E0= -.19034447E+04  d E =-.177650E+00
   1 F= -.19035375E+04 E0= -.19034483E+04  d E =-.178323E+00
   1 F= -.19035302E+04 E0= -.19034420E+04  d E =-.176521E+00
   1 F= -.19035053E+04 E0= -.19034152E+04  d E =-.180335E+00
   1 F= -.19034975E+04 E0= -.19034088E+04  d E =-.177365E+00
   1 F= -.19035514E+04 E0= -.19034622E+04  d E =-.178340E+00
   1 F= -.19035091E+04 E0= -.19034199E+04  d E =-.178344E+00
   1 F= -.19035311E+04 E0= -.19034422E+04  d E =-.177844E+00
```

| Group | A² (meV) | DFT's work (meV) | S (meV²/eV²) | D (meV²) | Mean square (meV²) | Its λ |
| --- | --- | --- | --- | --- | --- | --- |
| 1 | 0.1703 | 2.04 | 260.518 | 11.574 | 5.524 | 0.1843 |
| 2 | 0.5101 | 13.32 | 710.459 | 12.777 | 14.048 | 0.1860 |
| 3 | 1.4307 | 46.67 | 1060.541 | 19.032 | 20.969 | 0.0944 |
| 4 | 1.5987 | 35.18 | 617.104 | 11.301 | 12.213 | 0.0464 |
| 5 | 2.1208 | 43.72 | 413.363 | 13.376 | 8.495 | 0.0216 |

Here N = 1 × 6.2343 = 6.2343 per eV, which is kept at every width. Averaged over the patterns:

| Group | r | Frequency times √r (THz) | λ at 0.05 eV | λ at 0.1 eV | λ at 0.15 eV | λ at 0.2 eV | λ at 0.3 eV |
| --- | --- | --- | --- | --- | --- | --- | --- |
| 1 | 1.098 | 0.51 | 0.1238 | 0.1600 | 0.1806 | 0.1960 | 0.2320 |
| 2 | 0.923 | 0.97 | 0.0969 | 0.1300 | 0.1502 | 0.1637 | 0.1911 |
| 3 | 0.968 | 1.69 | 0.0770 | 0.0909 | 0.1024 | 0.1164 | 0.1424 |
| 4 | 1.027 | 2.92 | 0.0345 | 0.0332 | 0.0383 | 0.0425 | 0.0467 |
| 5 | 1.155 | 9.25 | 0.0134 | 0.0180 | 0.0183 | 0.0177 | 0.0172 |
| Sum |  |  | 0.3458 | 0.4322 | 0.4898 | 0.5363 | 0.6294 |

### The coupling and the temperature

| Gaussians' width (eV) | States per eV and atom at the Fermi level | λ in 40 atoms, at a fixed density of states |
| --- | --- | --- |
| 0.05 | 0.3117 | 0.346 |
| 0.1 | 0.3223 | 0.432 |
| 0.15 | 0.3269 | 0.490 |
| 0.2 | 0.3292 | 0.536 |
| 0.3 | 0.3413 | 0.629 |

The main supercell's patterns give 0.471, 0.466 and 0.533 at 0.15 eV, and their mean is λ = 0.490. Each group's standard deviation over the patterns, as a share of its mean, is 0.17, 0.35, 0.10, 0.18 and 0.23. Times its part of λ and over √3, these give 0.0174, 0.0306, 0.0058, 0.0040 and 0.0024, which in quadrature are the sampling error. The other errors are the average's largest change over the widths at which its mesh keeps half its density of states, and the density of states' error, given above:

| Sampling | Difference from the smaller cell, its sampling included | Gaussians' width in the average | In the density of states | In quadrature |
| --- | --- | --- | --- | --- |
| 0.036 | not tested | 0.144 | 0.034 | 0.152 |

At 47.99 K for each THz the groups' frequencies are 25, 47, 81, 140 and 444 K. Weighted by their parts of λ, their logarithmic mean is ω_log = 49 K and their root mean square is ω₂ = 106 K.

Allen and Dynes's formula is Tc = f₁ f₂ (ω_log/1.2) exp[−1.04 (1 + λ)/(λ − μ* (1 + 0.62 λ))], with f₁ = [1 + (λ/(2.46 (1 + 3.8 μ*)))^(3/2)]^(1/3) and f₂ = 1 + (ω₂/ω_log − 1) λ²/(λ² + (1.82 (1 + 6.3 μ*) ω₂/ω_log)²). It is zero where the denominator isn't positive. For μ* = 0.1 the denominator is 0.359, f₁ = 1.018 and f₂ = 1.007. In K, at λ and at the two ends of its bar:

| Coulomb repulsion μ*, a setting | At λ = 0.49 | At λ = 0.34 | At λ = 0.64 |
| --- | --- | --- | --- |
| 0 | 1.8 | 0.68 | 3.1 |
| 0.1 | 0.56 | 0.07 | 1.4 |
| 0.13 | 0.33 | 0.02 | 1.0 |
| 0.16 | 0.17 | under 0.01 | 0.71 |

The electrons' heat capacity is γT, with γ = (π²k²/3) × 0.3117 per eV and atom × (1 + λ) = 1.095 mJ/K² for a mole of atoms.

The density's relative error, 0.069, moves both factors, and λ's other errors come to 0.148, so γ's bar is 0.735 × √(0.148² + [0.069 × (1 + 2λ)]²) = 0.148 mJ/K².

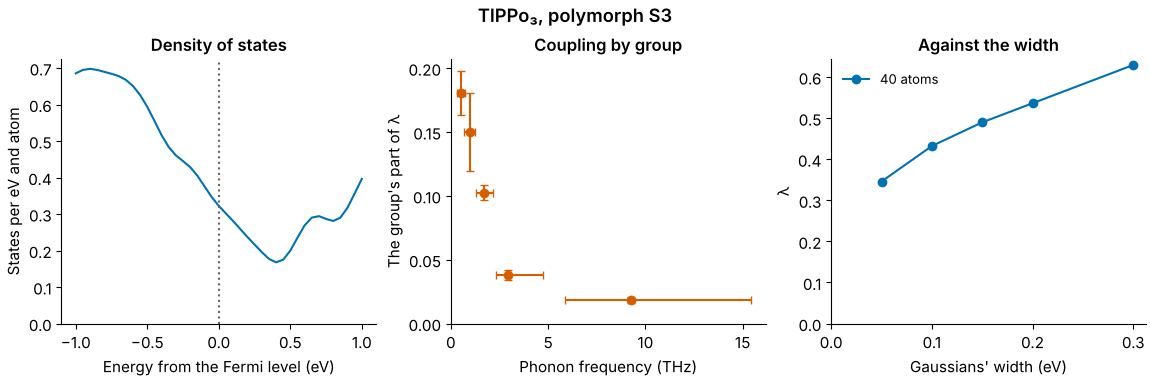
The density of states of both spins, with Gaussians of 0.1 eV (left). Each group of phonons' part of the coupling λ in the main supercell, with its range of frequencies and its sampling error (middle). The whole of λ against the width of the Gaussians that stand for the Fermi surface, at a fixed density of states (right).

### Limits

The carriers' calculation finds plasma energies of 0.70, 1.09 and 6.39 eV, so the Fermi surface is nearly flat sheets, which nest. Such a metal's coupling can drive a distortion in place of pairing, its λ need not converge as the Gaussians narrow, and the isotropic theory doesn't hold for it.

So λ, the mean phonon, the Sommerfeld coefficient and the temperatures are all formal, for an undistorted metal without moments.

λ changes by over a quarter among the Gaussians' widths that were tried, on a mesh of 8 wave vectors. Its bar holds that change, and no finer mesh was tried.

The supercell is the primitive cell, so only the phonons at Γ are sampled, and no acoustic ones. No bar covers that, and it may be the largest error.

The Coulomb repulsion μ* wasn't calculated, so the temperature is given for several settings, and always with the same mean phonon.

Every mode takes its group's mean correction to the stiffness, though the coupling itself softens the modes that couple most. Using the mean therefore tends to underestimate λ, which no bar covers.

The theory is isotropic and harmonic. Spin polarisation, spin fluctuations and spin–orbit coupling are left out, and no bar covers those or the functional's error.

Relaxed in PET-MAD the atoms moved by up to 0.41 Å, so its curvatures were taken at DFT's positions.

Modes that are imaginary or under 0.25 THz in PET-MAD, which need not be so in DFT, are left out: 1 of the supercell's 117.

### Wall time and hardware

Phonons by finite displacements in PET-MAD, supercells of 40 atoms: 81 s of wall time on 16 virtual x86-64 CPUs (AMD EPYC), loading included

## Molecular dynamics of TlPPo3, polymorph S3

Classical molecular dynamics in the open learned potential PET-MAD (pet-mad-s v1.6.0), which learned r²SCAN, by velocity Verlet with stochastic rescaling of the velocities and of the cell, which sample the constant-temperature, constant-pressure ensemble. It asks whether the structure survives heat, where it melts, and how its atoms move. The nuclei are classical, which overstates the heat capacity and the expansion of light or stiffly bound atoms near room temperature, and understates their motion. The potential has no explicit electrons. The runs last tens of picoseconds in small boxes, so surviving them shows that nothing happens quickly, and says nothing of slow decomposition. PET-MAD has no spin–orbit coupling, and no bar covers that. The atomic mass is taken as 209 for Po, and the heat and damage of radioactive decay are left out.

### The box

Relaxed again in the learned potential PET-MAD, the cell has 40 atoms, with a = 6.564, b = 13.491 and c = 16.565 Å, α = 93.4°, β = 98.5° and γ = 102.1°. Its volume is 35.310 Å³ per atom, 1.3% more than in r²SCAN+rVV10. This is the smallest cell with its shortest edges, and all directions below refer to it.

| Atom | Element | x | y | z |
| --- | --- | --- | --- | --- |
| 1 | P | 0.6167 | 0.3562 | 0.0865 |
| 2 | P | 0.8742 | 0.7651 | 0.0250 |
| 3 | P | 0.6856 | 0.8550 | 0.0845 |
| 4 | P | 0.8062 | 0.2716 | 0.0222 |
| 5 | P | 0.1183 | 0.3575 | 0.0852 |
| 6 | P | 0.3738 | 0.7688 | 0.0221 |
| 7 | P | 0.1853 | 0.8566 | 0.0827 |
| 8 | P | 0.3068 | 0.2696 | 0.0248 |
| 9 | Tl | 0.5517 | 0.6198 | 0.6515 |
| 10 | Tl | 0.1751 | 0.0232 | 0.9466 |
| 11 | Tl | 0.4519 | 0.1328 | 0.6427 |
| 12 | Tl | 0.2585 | 0.1111 | 0.1571 |
| 13 | Tl | 0.0794 | 0.5602 | 0.8319 |
| 14 | Tl | 0.4792 | 0.5882 | 0.2650 |
| 15 | Tl | 0.5986 | 0.0650 | 0.8376 |
| 16 | Tl | 0.7482 | 0.0888 | 0.2717 |
| 17 | Po | 0.1714 | 0.3431 | 0.4513 |
| 18 | Po | 0.7879 | 0.5992 | 0.4655 |
| 19 | Po | 0.6369 | 0.3449 | 0.2600 |
| 20 | Po | 0.8702 | 0.7975 | 0.8545 |
| 21 | Po | 0.7256 | 0.3834 | 0.6714 |
| 22 | Po | 0.7462 | 0.5631 | 0.0592 |
| 23 | Po | 0.9009 | 0.8483 | 0.4495 |
| 24 | Po | 0.5485 | 0.0950 | 0.4513 |
| 25 | Po | 0.7959 | 0.8369 | 0.2596 |
| 26 | Po | 0.7533 | 0.3291 | 0.8516 |
| 27 | Po | 0.8839 | 0.8734 | 0.6768 |
| 28 | Po | 0.0345 | 0.0908 | 0.7519 |
| 29 | Po | 0.6758 | 0.3549 | 0.4519 |
| 30 | Po | 0.2871 | 0.6029 | 0.4558 |
| 31 | Po | 0.1319 | 0.3363 | 0.2594 |
| 32 | Po | 0.3763 | 0.8098 | 0.8487 |
| 33 | Po | 0.2249 | 0.3853 | 0.6718 |
| 34 | Po | 0.2429 | 0.5637 | 0.0499 |
| 35 | Po | 0.4010 | 0.8487 | 0.4488 |
| 36 | Po | 0.0557 | 0.1030 | 0.4618 |
| 37 | Po | 0.2929 | 0.8409 | 0.2511 |
| 38 | Po | 0.2522 | 0.3220 | 0.8503 |
| 39 | Po | 0.3758 | 0.8581 | 0.6686 |
| 40 | Po | 0.7442 | 0.0640 | 0.0516 |

It was repeated 3×1×1 times, which gives 120 atoms and a box 13.1 Å wide at its narrowest. The time step was 3 fs, set by the lightest atom.

### Heating until it flows

Three independent runs began at 100 K and were heated at 20 K/ps at zero pressure, with the cell free to change size and shape. The first run's table has every element. Each row is a mean over 2 ps. An element's order is the projection of its 20 strongest Bragg amplitudes on those of the crystal at rest, Re Σ F(hkl) F₀(hkl)* / Σ |F₀(hkl)|². Vibration lowers it gently, and melting takes it to 0. Its move is the mean squared shift, in Å², of its atoms' mean positions since two rows before. The order counts as lost from where its mean over the atoms stays under 0.25, which sliding layers or turning groups can bring about too. The box flows from where every element's move stays over 1.5 Å².

| T (K) | Enthalpy (meV/atom) | V (Å³/atom) | P order | Tl order | Po order | Mean order | P move | Tl move | Po move |
| --- | --- | --- | --- | --- | --- | --- | --- | --- | --- |
| 120 | 0.0 | 35.515 | 0.99 | 0.95 | 0.96 | 0.97 | 0.00 | 0.00 | 0.00 |
| 160 | 12.1 | 35.606 | 0.99 | 0.93 | 0.95 | 0.95 | 0.00 | 0.02 | 0.01 |
| 199 | 21.9 | 35.757 | 0.99 | 0.93 | 0.92 | 0.94 | 0.00 | 0.01 | 0.01 |
| 239 | 32.1 | 35.639 | 0.98 | 0.94 | 0.91 | 0.93 | 0.00 | 0.03 | 0.01 |
| 279 | 44.2 | 35.777 | 0.98 | 0.91 | 0.89 | 0.91 | 0.00 | 0.04 | 0.03 |
| 319 | 53.8 | 35.893 | 0.96 | 0.86 | 0.89 | 0.90 | 0.00 | 0.13 | 0.02 |
| 358 | 64.3 | 35.895 | 0.97 | 0.86 | 0.88 | 0.89 | 0.01 | 0.05 | 0.02 |
| 398 | 73.9 | 36.049 | 0.97 | 0.83 | 0.87 | 0.88 | 0.01 | 0.15 | 0.01 |
| 438 | 84.3 | 36.178 | 0.95 | 0.83 | 0.87 | 0.88 | 0.00 | 0.05 | 0.02 |
| 478 | 93.3 | 36.319 | 0.95 | 0.76 | 0.85 | 0.85 | 0.01 | 0.11 | 0.04 |
| 518 | 109.1 | 36.474 | 0.94 | 0.77 | 0.79 | 0.82 | 0.02 | 0.23 | 0.04 |
| 557 | 126.4 | 36.504 | 0.93 | 0.67 | 0.76 | 0.78 | 0.01 | 0.61 | 0.08 |
| 597 | 120.0 | 36.631 | 0.94 | 0.74 | 0.79 | 0.81 | 0.03 | 0.44 | 0.10 |
| 637 | 148.5 | 37.017 | 0.93 | 0.69 | 0.75 | 0.78 | 0.02 | 0.48 | 0.09 |
| 677 | 163.4 | 37.020 | 0.94 | 0.46 | 0.68 | 0.69 | 0.03 | 1.77 | 0.16 |
| 716 | 174.0 | 37.138 | 0.91 | 0.48 | 0.63 | 0.66 | 0.05 | 3.87 | 0.23 |
| 756 | 172.6 | 37.229 | 0.94 | 0.53 | 0.67 | 0.69 | 0.03 | 1.75 | 0.25 |
| 796 | 186.0 | 36.891 | 0.93 | 0.44 | 0.60 | 0.63 | 0.05 | 2.70 | 0.71 |
| 836 | 213.2 | 37.085 | 0.89 | 0.37 | 0.46 | 0.53 | 0.03 | 2.44 | 0.67 |
| 876 | 238.5 | 37.886 | 0.87 | 0.23 | 0.49 | 0.51 | 0.03 | 3.97 | 0.65 |
| 915 | 267.2 | 38.563 | 0.86 | 0.25 | 0.45 | 0.49 | 0.05 | 4.00 | 0.64 |
| 955 | 279.5 | 38.991 | 0.82 | 0.26 | 0.31 | 0.40 | 0.24 | 3.92 | 1.75 |
| 995 | 292.5 | 38.463 | 0.78 | 0.20 | 0.22 | 0.33 | 0.24 | 4.49 | 3.63 |
| 1035 | 330.5 | 39.043 | 0.76 | 0.13 | 0.14 | 0.26 | 0.22 | 6.72 | 4.72 |
| 1074 | 395.2 | 39.840 | 0.50 | 0.11 | 0.03 | 0.14 | 2.04 | 8.39 | 7.94 |
| 1114 | 407.0 | 41.047 | 0.25 | 0.01 | 0.02 | 0.06 | 6.94 | 12.70 | 12.86 |
| 1154 | 415.4 | 42.026 | 0.18 | -0.01 | -0.02 | 0.02 | 11.69 | 13.37 | 13.78 |
| 1194 | 450.9 | 41.909 | 0.05 | -0.02 | 0.01 | 0.01 | 17.32 | 16.03 | 19.88 |
| 1234 | 439.1 | 41.570 | 0.01 | 0.07 | 0.00 | 0.02 | 20.50 | 17.49 | 20.62 |
| 1273 | 464.2 | 42.518 | 0.05 | 0.07 | 0.01 | 0.03 | 20.80 | 21.42 | 17.80 |
| 1313 | 485.9 | 42.101 | 0.01 | 0.01 | 0.02 | 0.02 | 20.47 | 27.66 | 20.87 |

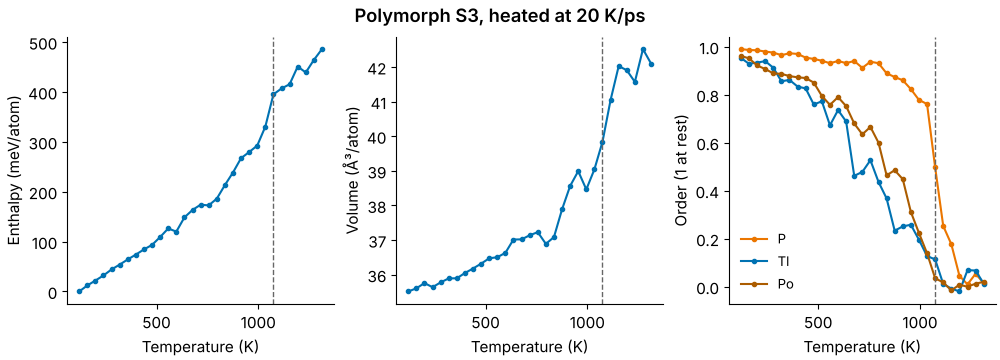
The enthalpy (from the first point), volume and each element's order as polymorph S3 is heated at 20 K/ps in the learned potential PET-MAD. The dashed line, at 1074 K, is where the order's mean over the atoms falls under 0.25 for good.

Heated at 20 K/ps, the crystal lost its order at about 1074 K and flowed from there. A perfect crystal with no surface superheats at this rate, so it would melt below where it flowed.

Another run, with the order's mean over the atoms, and the least move among the elements:

| T (K) | Enthalpy (meV/atom) | V (Å³/atom) | Mean order | Move |
| --- | --- | --- | --- | --- |
| 120 | 0.0 | 35.407 | 0.97 | 0.00 |
| 160 | 11.8 | 35.393 | 0.96 | 0.00 |
| 199 | 20.3 | 35.673 | 0.95 | 0.00 |
| 239 | 35.1 | 35.854 | 0.94 | 0.00 |
| 279 | 40.2 | 35.546 | 0.93 | 0.00 |
| 319 | 50.9 | 35.705 | 0.91 | 0.00 |
| 358 | 67.3 | 36.137 | 0.89 | 0.01 |
| 398 | 73.1 | 36.361 | 0.85 | 0.01 |
| 438 | 80.8 | 36.262 | 0.82 | 0.01 |
| 478 | 99.4 | 36.370 | 0.80 | 0.01 |
| 518 | 109.7 | 36.248 | 0.83 | 0.01 |
| 557 | 122.4 | 36.369 | 0.79 | 0.00 |
| 597 | 125.8 | 36.529 | 0.75 | 0.01 |
| 637 | 152.2 | 36.730 | 0.64 | 0.02 |
| 677 | 154.0 | 36.925 | 0.67 | 0.02 |
| 716 | 168.3 | 36.877 | 0.64 | 0.04 |
| 756 | 190.0 | 37.385 | 0.68 | 0.04 |
| 796 | 202.0 | 37.475 | 0.67 | 0.03 |
| 836 | 217.0 | 37.582 | 0.60 | 0.05 |
| 876 | 241.2 | 37.587 | 0.47 | 0.07 |
| 915 | 272.6 | 37.615 | 0.34 | 0.22 |
| 955 | 293.0 | 38.057 | 0.31 | 0.21 |
| 995 | 307.2 | 38.129 | 0.25 | 0.71 |
| 1035 | 327.3 | 38.633 | 0.24 | 1.32 |
| 1074 | 377.1 | 39.540 | 0.12 | 4.52 |
| 1114 | 395.9 | 40.365 | 0.04 | 4.94 |
| 1154 | 408.0 | 40.918 | 0.02 | 7.32 |
| 1194 | 417.4 | 40.750 | 0.03 | 7.34 |
| 1234 | 437.3 | 40.499 | 0.03 | 14.65 |
| 1273 | 446.1 | 41.966 | 0.01 | 21.18 |

Another run, with the order's mean over the atoms, and the least move among the elements:

| T (K) | Enthalpy (meV/atom) | V (Å³/atom) | Mean order | Move |
| --- | --- | --- | --- | --- |
| 120 | 0.0 | 35.457 | 0.97 | 0.00 |
| 160 | 10.7 | 35.725 | 0.95 | 0.00 |
| 199 | 22.1 | 36.040 | 0.94 | 0.00 |
| 239 | 35.2 | 35.852 | 0.93 | 0.00 |
| 279 | 45.0 | 35.562 | 0.92 | 0.00 |
| 319 | 54.8 | 36.101 | 0.90 | 0.00 |
| 358 | 61.3 | 36.039 | 0.90 | 0.00 |
| 398 | 81.9 | 35.822 | 0.88 | 0.00 |
| 438 | 86.1 | 36.015 | 0.89 | 0.01 |
| 478 | 100.9 | 36.591 | 0.86 | 0.01 |
| 518 | 118.1 | 36.777 | 0.83 | 0.01 |
| 557 | 127.0 | 36.633 | 0.79 | 0.01 |
| 597 | 131.5 | 36.372 | 0.78 | 0.02 |
| 637 | 139.0 | 36.446 | 0.80 | 0.01 |
| 677 | 152.0 | 36.414 | 0.78 | 0.01 |
| 716 | 172.5 | 36.757 | 0.70 | 0.03 |
| 756 | 189.3 | 37.034 | 0.69 | 0.04 |
| 796 | 192.5 | 36.545 | 0.64 | 0.06 |
| 836 | 217.3 | 37.260 | 0.65 | 0.05 |
| 876 | 240.4 | 37.905 | 0.56 | 0.16 |
| 915 | 277.2 | 37.969 | 0.40 | 0.17 |
| 955 | 311.4 | 38.465 | 0.25 | 0.33 |
| 995 | 335.0 | 40.437 | 0.21 | 0.42 |
| 1035 | 356.4 | 40.659 | 0.17 | 0.64 |
| 1074 | 383.3 | 41.021 | 0.08 | 2.04 |
| 1114 | 405.2 | 40.231 | 0.07 | 5.49 |
| 1154 | 386.9 | 39.925 | 0.09 | 3.24 |
| 1194 | 430.4 | 40.003 | 0.05 | 4.88 |
| 1234 | 447.5 | 42.562 | 0.04 | 9.37 |
| 1273 | 453.9 | 43.442 | 0.02 | 11.88 |
| 1313 | 457.8 | 44.937 | 0.02 | 12.83 |
| 1353 | 472.1 | 44.549 | 0.01 | 12.44 |
| 1393 | 481.3 | 43.525 | 0.01 | 8.06 |

Read in the same way, the runs give:

| Run | Order lost (K) | Flows (K) |
| --- | --- | --- |
| 1 | 1074 | 1074 |
| 2 | 1035 | 1074 |
| 3 | 995 | 1074 |

Over 3 independent heating runs the order was lost at 1035 ± 23 K. That error is the runs' scatter, and leaves out the potential's own. It is the standard error of the mean, or half the step between rows if that is larger.

### The crystal beside its own melt

A second copy of the box was melted, and cooled to 800 K. That melt and the crystal were each followed there for 4 ps at zero pressure. The enthalpy is from the crystal at rest. Errors are from five blocks, and are doubled, since blocks so short are correlated.

|  | Enthalpy (meV/atom) | V (Å³/atom) |
| --- | --- | --- |
| Crystal | 243.7 ± 9.2 | 37.381 ± 0.253 |
| Melt | 335.3 ± 4.1 | 39.785 ± 0.190 |

So the heat of melting at that temperature is 335.3 − 243.7 = 92 ± 10 meV per atom, and the volume changes by 39.785/37.381 − 1 = 6%. A melt that is thick at that temperature may not have had time to settle, which those errors leave out.

A surface takes away the barrier to melting, so such a melt was stacked on a slab of the crystal 38.0 Å thick, cut across the a axis where that leaves the least dipole. That gave 360 atoms, 60.1 Å long, with two interfaces of 233 Å². Copies settled for 2 ps at each temperature and then ran for 20 ps at zero pressure. Melting takes up heat and freezing gives it out, so the enthalpy shows which side grows. The table has it in meV per atom, from the mean of each run's first three values.

| Time (ps) | 650 K | 730 K | 810 K | 890 K | 970 K | 1050 K |
| --- | --- | --- | --- | --- | --- | --- |
| 0.5 | 5.2 | -5.3 | 5.9 | -8.1 | -7.5 | -9.1 |
| 1.5 | -2.7 | 4.5 | 1.3 | 1.4 | 0.3 | -1.1 |
| 2.5 | -2.5 | 0.8 | -7.2 | 6.7 | 7.2 | 10.2 |
| 3.5 | -2.8 | 0.6 | -8.7 | 13.3 | 11.3 | 14.0 |
| 4.5 | -3.1 | -6.8 | -2.2 | 16.3 | 17.9 | 23.7 |
| 5.5 | -1.6 | -7.6 | 0.0 | 16.7 | 23.6 | 23.1 |
| 6.5 | 3.4 | 4.4 | 6.8 | 21.0 | 11.3 | 23.5 |
| 7.5 | -0.6 | 3.5 | 4.8 | 26.3 | 26.0 | 18.9 |
| 8.5 | -3.0 | 4.0 | 14.1 | 33.7 | 35.0 | 20.3 |
| 9.5 | -1.9 | 4.2 | 19.6 | 36.7 | 44.2 | 23.3 |
| 10.5 | 5.0 | 7.4 | 21.2 | 42.1 | 44.7 | 28.0 |
| 11.5 | -4.2 | 12.0 | 21.6 | 43.3 | 36.2 | 30.1 |
| 12.5 | -7.1 | 11.7 | 21.3 | 43.1 | 33.8 | 35.1 |
| 13.5 | 0.4 | 3.4 | 26.7 | 38.1 | 34.4 | 25.4 |
| 14.5 | 2.0 | 4.5 | 25.3 | 42.8 | 39.4 | 28.3 |
| 15.5 | 11.2 | 3.4 | 23.7 | 50.4 | 40.8 | 25.3 |
| 16.5 | -3.1 | 5.0 | 31.6 | 50.1 | 45.8 | 28.7 |
| 17.5 | -1.7 | 4.8 | 37.4 | 55.3 | 42.7 | 30.7 |
| 18.5 | -2.5 | -4.5 | 34.4 | 52.2 | 42.4 | 41.1 |
| 19.5 | -0.9 | 7.8 | 21.1 | 52.2 | 29.8 | 27.4 |

The mean of the last three values, over the heat of melting of 92 meV per atom, is the run's rise, which is about the share of the box that melted between those times. It misses what melted sooner, so it can be small in a hot run whose slab has gone. Its error is from the scatter between successive values, taken 1.6 times since they are correlated. The table also gives the share of each element's atoms in the slab that ended within 1.5 Å of where they began, and the share of the melt's atoms within 0.7 Å of the crystal's lattice, carried on beyond its faces, at the start and at the end. A run melts if its rise is over 6% and over twice its error. If instead no element kept 30% of its places, its slab counts as gone, by melting while it settled, provided that a colder run melted. Otherwise it has only left its places, as sliding would do too. It grows if half the melt ends on the lattice, or if the enthalpy fell by 6% and the share on the lattice rose by 10 points, since a cold melt also gives out heat by relaxing.

| T (K) | Rise (%) | P kept (%) | Tl kept (%) | Po kept (%) | Melt on the lattice (%) | Verdict |
| --- | --- | --- | --- | --- | --- | --- |
| 650 | -2 ± 6 | 94 | 46 | 77 | 2 to 0 | steady |
| 730 | 3 ± 6 | 79 | 25 | 51 | 1 to 2 | steady |
| 810 | 34 ± 6 | 67 | 4 | 24 | 4 to 1 | melts |
| 890 | 58 ± 4 | 8 | 4 | 2 | 1 to 2 | melts |
| 970 | 42 ± 7 | 4 | 0 | 1 | 1 to 2 | melts |
| 1050 | 36 ± 6 | 8 | 0 | 1 | 2 to 0 | melts |

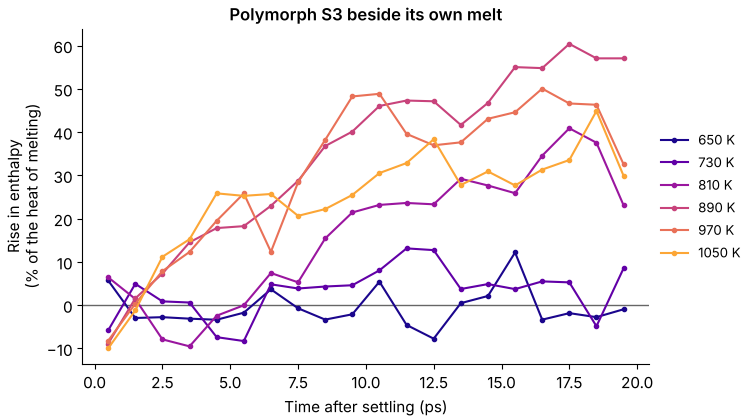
The enthalpy of a box of polymorph S3 and its melt against time, at 6 temperatures, from each run's start and as a share of the heat of melting. A rising line is melting, and a falling one is growth or a relaxing melt. A level line is a slab that neither melts nor grows, or one that has already gone.

Beside its own melt it melted from 810 K, and at 730 K did not clearly melt in 20 ps. It was never seen to grow, so the melting point may be well below 810 K, and below runs in which the slab stood. A complex crystal grows far more slowly than it melts, and a slab this thin can melt a little below the bulk. This is melting to a liquid of the same composition, and a real sample may first split into other compounds, which takes longer than any of these runs.

### Runs at fixed temperatures

Independent runs began from the crystal at rest. Each settled for 5 ps and was measured for 10 ps at zero pressure, and then ran for 10 ps in its mean cell with a weak thermostat, so that the vibrations are undisturbed. The temperatures were chosen from the runs above. The enthalpy is measured from the crystal at rest, and errors are from five blocks, taken 1.5 times since blocks so short are correlated.

| T set (K) | T found (K) | Enthalpy (meV/atom) | V (Å³/atom) | a (Å) | b (Å) | c (Å) | α (°) | β (°) | γ (°) |
| --- | --- | --- | --- | --- | --- | --- | --- | --- | --- |
| 300 | 293 | 76.9 ± 1.8 | 35.835 ± 0.051 | 6.579 ± 0.016 | 13.648 ± 0.036 | 16.632 ± 0.061 | 94.21 ± 0.30 | 97.23 ± 0.31 | 103.32 ± 0.17 |
| 400 | 407 | 109.3 ± 2.9 | 36.248 ± 0.067 | 6.614 ± 0.009 | 13.638 ± 0.042 | 16.769 ± 0.031 | 93.45 ± 0.36 | 99.25 ± 0.43 | 102.55 ± 0.30 |
| 525 | 543 | 147.5 ± 5.8 | 36.706 ± 0.224 | 6.627 ± 0.013 | 13.748 ± 0.099 | 16.791 ± 0.026 | 93.19 ± 0.26 | 97.40 ± 0.27 | 103.63 ± 0.19 |
| 650 | 670 | 184.7 ± 4.6 | 36.767 ± 0.152 | 6.622 ± 0.016 | 13.777 ± 0.009 | 16.787 ± 0.048 | 94.37 ± 0.50 | 96.17 ± 0.40 | 103.72 ± 0.43 |
| 750 | 734 | 215.4 ± 7.1 | 37.300 ± 0.260 | 6.627 ± 0.009 | 13.802 ± 0.059 | 17.040 ± 0.060 | 95.72 ± 0.44 | 97.74 ± 0.66 | 102.79 ± 0.59 |

A run that is still changing shows a drift. These are successive tenths of each measured stretch, as the enthalpy in meV per atom and V in Å³ per atom.

| Tenth | 300 K | 400 K | 525 K | 650 K | 750 K |
| --- | --- | --- | --- | --- | --- |
| 1 | 81.4, 35.854 | 102.8, 36.285 | 136.0, 36.366 | 183.8, 37.153 | 203.4, 37.199 |
| 2 | 78.1, 35.963 | 107.6, 36.369 | 150.1, 36.374 | 198.8, 36.800 | 206.7, 36.251 |
| 3 | 77.3, 35.857 | 105.4, 36.185 | 140.6, 36.416 | 187.6, 36.732 | 216.2, 37.528 |
| 4 | 76.0, 35.807 | 106.7, 36.352 | 133.7, 36.489 | 186.6, 36.481 | 224.1, 37.733 |
| 5 | 78.3, 35.833 | 114.9, 36.169 | 142.3, 36.500 | 180.7, 36.748 | 239.4, 37.165 |
| 6 | 79.6, 35.932 | 116.0, 36.234 | 149.0, 36.811 | 193.5, 36.886 | 223.9, 37.313 |
| 7 | 77.4, 35.844 | 117.1, 36.403 | 153.2, 36.833 | 187.3, 37.086 | 220.3, 37.403 |
| 8 | 75.1, 35.840 | 107.8, 36.361 | 148.6, 36.762 | 183.5, 36.839 | 208.8, 37.095 |
| 9 | 75.3, 35.619 | 105.9, 35.987 | 159.8, 37.245 | 175.5, 36.604 | 206.5, 37.612 |
| 10 | 70.6, 35.805 | 109.5, 36.124 | 160.0, 37.202 | 173.6, 36.425 | 206.1, 37.639 |

Straight lines were put through the runs at 300, 400, 525 and 650 K. They take the two coldest runs, and further ones for as long as the framework stands, no element diffuses and the relaxed frame stays within 3 meV per atom of the coldest's (below). A line's slope is Σ (T − T̄) y / Σ (T − T̄)², where T is the temperature found and Σ (T − T̄)² = 80355 K². With y = ln V, the volume's expansion is 5.663/80355 = 70 ± 14 × 10⁻⁶/K. The same for a, b and c gives 17 ± 8, 29 ± 9 and 22 ± 11 × 10⁻⁶/K. With y the enthalpy in meV, the heat capacity is 22944/80355 = 0.2855 meV/K per atom, or 3.31 ± 0.15 k. The errors are from the blocks' errors, or from the points' scatter about the line where that is larger. These are means over that range with classical nuclei, and a classical harmonic crystal has exactly 3 k.

### Whether it survives

The last frame of each run was relaxed at 0 K, cell and all. A crystal that only vibrated returns to its starting energy, one that gathered defects ends above it, and an end below it is a lower structure or distortion that this box can hold. The framework counts as standing if the order's mean over the atoms is over 0.2 and some element's is over 0.3.

| T (K) | P order | Tl order | Po order | Mean order | Relaxed energy (meV/atom) | Relaxed V (Å³/atom) | Atoms off their sites |
| --- | --- | --- | --- | --- | --- | --- | --- |
| 300 | 0.97 | 0.91 | 0.92 | 0.93 | 0.0 | 35.343 | 0 |
| 400 | 0.97 | 0.76 | 0.88 | 0.87 | -0.8 | 35.353 | 3 Tl |
| 525 | 0.94 | 0.58 | 0.78 | 0.77 | -0.4 | 35.397 | 6 Tl |
| 650 | 0.93 | 0.58 | 0.77 | 0.77 | 1.4 | 35.449 | 7 Tl, 1 Po |
| 750 | 0.92 | 0.39 | 0.64 | 0.65 | 6.7 | 35.431 | 11 Tl, 5 Po |

The framework stood for 25 ps at 300, 400, 525, 650 and 750 K. Relaxed at 0 K, the last frame from 300 K returned to the starting structure. That from 400 K ended 0.8 meV per atom below the starting structure, with 3 atoms more than 0.7 Å from any starting site of their element. That from 750 K ended 6.7 meV per atom above the starting structure, with 16 atoms more than 0.7 Å from any starting site of their element, and 650 K gave a higher state too. That from 525 K ended level with the starting structure, with 6 atoms more than 0.7 Å from any starting site of their element. Tl diffused through the standing framework at 750 K, with D = 5.5 × 10⁻⁶ cm²/s at 750 K. Most Tl atoms were at some time over 1 Å from their first site at 525 and 650 K, though no D was resolved. Wide swings, groups that turn or tilt, and a few hops can each do that.

### Thermal motion

The atoms' paths were followed over the last 20 ps of each run.

The mean squared displacement of P, in Å²:

| Time (ps) | 300 K | 400 K | 525 K | 650 K | 750 K |
| --- | --- | --- | --- | --- | --- |
| 0.05 | 0.035 | 0.056 | 0.075 | 0.081 | 0.097 |
| 0.10 | 0.057 | 0.098 | 0.132 | 0.145 | 0.172 |
| 0.15 | 0.047 | 0.081 | 0.119 | 0.142 | 0.165 |
| 0.20 | 0.053 | 0.077 | 0.120 | 0.153 | 0.175 |
| 0.31 | 0.069 | 0.111 | 0.160 | 0.199 | 0.226 |
| 0.51 | 0.083 | 0.126 | 0.182 | 0.229 | 0.268 |
| 0.82 | 0.090 | 0.141 | 0.218 | 0.289 | 0.323 |
| 1.27 | 0.083 | 0.133 | 0.212 | 0.289 | 0.319 |
| 1.99 | 0.069 | 0.113 | 0.189 | 0.249 | 0.299 |
| 3.01 | 0.078 | 0.122 | 0.177 | 0.230 | 0.295 |
| 3.98 | 0.079 | 0.131 | 0.215 | 0.264 | 0.312 |
| 5.00 | 0.072 | 0.117 | 0.194 | 0.238 | 0.294 |
| 6.02 | 0.078 | 0.125 | 0.192 | 0.247 | 0.278 |
| 6.99 | 0.077 | 0.116 | 0.205 | 0.247 | 0.294 |
| 8.01 | 0.078 | 0.131 | 0.185 | 0.253 | 0.262 |

The mean squared displacement of Tl, in Å²:

| Time (ps) | 300 K | 400 K | 525 K | 650 K | 750 K |
| --- | --- | --- | --- | --- | --- |
| 0.05 | 0.009 | 0.012 | 0.019 | 0.022 | 0.024 |
| 0.10 | 0.035 | 0.044 | 0.069 | 0.081 | 0.090 |
| 0.15 | 0.072 | 0.093 | 0.145 | 0.169 | 0.187 |
| 0.20 | 0.116 | 0.150 | 0.236 | 0.276 | 0.305 |
| 0.31 | 0.206 | 0.270 | 0.433 | 0.507 | 0.563 |
| 0.51 | 0.332 | 0.447 | 0.763 | 0.907 | 1.012 |
| 0.82 | 0.407 | 0.566 | 1.041 | 1.268 | 1.440 |
| 1.27 | 0.409 | 0.581 | 1.174 | 1.449 | 1.730 |
| 1.99 | 0.365 | 0.578 | 1.278 | 1.652 | 1.997 |
| 3.01 | 0.386 | 0.566 | 1.398 | 1.859 | 2.340 |
| 3.98 | 0.410 | 0.643 | 1.636 | 2.106 | 2.781 |
| 5.00 | 0.437 | 0.648 | 1.883 | 2.183 | 3.154 |
| 6.02 | 0.411 | 0.656 | 2.064 | 2.288 | 3.439 |
| 6.99 | 0.408 | 0.640 | 2.205 | 2.377 | 3.600 |
| 8.01 | 0.464 | 0.723 | 2.334 | 2.452 | 4.002 |

The mean squared displacement of Po, in Å²:

| Time (ps) | 300 K | 400 K | 525 K | 650 K | 750 K |
| --- | --- | --- | --- | --- | --- |
| 0.05 | 0.009 | 0.013 | 0.018 | 0.021 | 0.024 |
| 0.10 | 0.033 | 0.045 | 0.063 | 0.075 | 0.084 |
| 0.15 | 0.064 | 0.088 | 0.124 | 0.149 | 0.167 |
| 0.20 | 0.096 | 0.133 | 0.187 | 0.226 | 0.254 |
| 0.31 | 0.143 | 0.197 | 0.290 | 0.351 | 0.404 |
| 0.51 | 0.166 | 0.232 | 0.373 | 0.456 | 0.560 |
| 0.82 | 0.180 | 0.259 | 0.427 | 0.536 | 0.670 |
| 1.27 | 0.186 | 0.272 | 0.461 | 0.582 | 0.747 |
| 1.99 | 0.163 | 0.239 | 0.437 | 0.550 | 0.779 |
| 3.01 | 0.157 | 0.217 | 0.384 | 0.511 | 0.821 |
| 3.98 | 0.166 | 0.250 | 0.444 | 0.573 | 0.927 |
| 5.00 | 0.171 | 0.252 | 0.464 | 0.565 | 0.987 |
| 6.02 | 0.177 | 0.231 | 0.435 | 0.534 | 0.981 |
| 6.99 | 0.153 | 0.256 | 0.459 | 0.561 | 1.012 |
| 8.01 | 0.169 | 0.261 | 0.444 | 0.536 | 1.012 |

U is the variance of an atom's position along one direction, for the atoms that kept to one site, with their mean position over each picosecond within 1 Å of it, and B = 8π²U is the thermal factor that diffraction would measure. Their errors are from the scatter among copies of one site, and from how far the run was off its temperature, and are doubled, since the copies don't move independently. The counts and the furthest move compare an atom's mean position in the last picosecond with that in the first, so they leave out vibration and fast turning. D is a sixth of the slope of the mean squared displacement, between a tenth and four tenths of the run. It is resolved if it's over three times its error, from resampling the atoms, and ten atoms went beyond 2 Å, or if it's over twice its error and five went beyond 6 Å. The element then diffuses if two went beyond 6 Å, and otherwise D is an upper limit. Short of that, it changes place if any atom went beyond 2 Å, and strays if over a quarter of its atoms didn't keep to one site. Otherwise it vibrates, off its site if half its atoms ended over 0.5 Å from any.

| T (K) | Element | Atoms | Kept one site | Median from a site (Å) | U (Å²) | B (Å²) | Over 2 Å | Over 6 Å | Furthest (Å) | D (cm²/s) | Verdict |
| --- | --- | --- | --- | --- | --- | --- | --- | --- | --- | --- | --- |
| 300 | P | 24 | 24 | 0.09 | 0.0128 ± 0.0007 | 1.01 ± 0.06 | 0 | 0 | 0.2 | not resolved | vibrates |
| 300 | Tl | 24 | 20 | 0.18 | 0.0516 ± 0.0034 | 4.07 ± 0.27 | 0 | 0 | 0.9 | not resolved | vibrates |
| 300 | Po | 72 | 72 | 0.13 | 0.0280 ± 0.0014 | 2.21 ± 0.11 | 0 | 0 | 0.5 | not resolved | vibrates |
| 400 | P | 24 | 24 | 0.10 | 0.0203 ± 0.0009 | 1.60 ± 0.07 | 0 | 0 | 0.3 | not resolved | vibrates |
| 400 | Tl | 24 | 17 | 0.25 | 0.0709 ± 0.0089 | 5.60 ± 0.70 | 1 | 0 | 3.6 | not resolved | changes place |
| 400 | Po | 72 | 69 | 0.20 | 0.0374 ± 0.0016 | 2.96 ± 0.13 | 0 | 0 | 1.7 | not resolved | vibrates |
| 525 | P | 24 | 24 | 0.11 | 0.0318 ± 0.0024 | 2.51 ± 0.19 | 0 | 0 | 0.3 | not resolved | vibrates |
| 525 | Tl | 24 | 9 | 0.60 | 0.1205 ± 0.0163 | 9.51 ± 1.28 | 6 | 0 | 3.8 | not resolved | changes place |
| 525 | Po | 72 | 68 | 0.32 | 0.0643 ± 0.0049 | 5.07 ± 0.39 | 0 | 0 | 1.5 | not resolved | vibrates |
| 650 | P | 24 | 24 | 0.17 | 0.0413 ± 0.0029 | 3.26 ± 0.23 | 0 | 0 | 0.4 | not resolved | vibrates |
| 650 | Tl | 24 | 6 | 0.56 | 0.1335 ± 0.0099 | 10.54 ± 0.78 | 4 | 0 | 3.9 | not resolved | changes place |
| 650 | Po | 72 | 64 | 0.24 | 0.0791 ± 0.0053 | 6.24 ± 0.42 | 1 | 0 | 2.1 | not resolved | changes place |
| 750 | P | 24 | 24 | 0.17 | 0.0490 ± 0.0031 | 3.87 ± 0.25 | 0 | 0 | 0.5 | not resolved | vibrates |
| 750 | Tl | 24 | 2 | 0.99 | none | none | 13 | 2 | 6.7 | 5.46e-6 ± 1.57e-6 | diffuses |
| 750 | Po | 72 | 42 | 0.37 | 0.0880 ± 0.0059 | 6.95 ± 0.46 | 4 | 0 | 4.3 | not resolved | changes place |

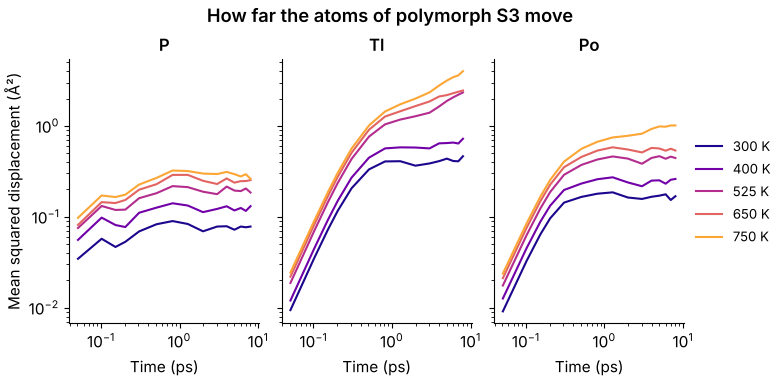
Each element's mean squared displacement against time in polymorph S3, with no defects put in. A level line is bounded motion, such as vibration or a group's turning, and one that keeps rising is hopping, diffusion or the sliding of layers or chains.

### Radial distributions

g(r) is the density of one element's atoms at a distance r from another's, over their mean density. It was gathered in the mean cell in steps of 0.05 Å, and is printed in steps of 0.1 Å from the first that isn't empty.

At 300 K:

| r (Å) | P–P | P–Tl | P–Po | Tl–Tl | Tl–Po | Po–Po |
| --- | --- | --- | --- | --- | --- | --- |
| 2.05 | 2.21 | 0 | 0 | 0 | 0 | 0 |
| 2.15 | 27.00 | 0 | 0 | 0 | 0 | 0 |
| 2.25 | 27.02 | 0 | 0 | 0 | 0 | 0 |
| 2.35 | 2.62 | 0 | 0 | 0 | 0 | 0 |
| 2.45 | 0 | 0 | 0 | 0 | 0 | 0 |
| 2.55 | 0 | 0 | 0.08 | 0 | 0 | 0 |
| 2.65 | 0 | 0 | 0.89 | 0 | 0 | 0 |
| 2.75 | 0 | 0 | 1.99 | 0 | 0 | 0 |
| 2.85 | 0 | 0 | 2.73 | 0 | 0 | 0.05 |
| 2.95 | 0 | 0.19 | 2.14 | 0 | 0 | 0.55 |
| 3.05 | 0.66 | 0.64 | 1.19 | 0.05 | 0.07 | 1.59 |
| 3.15 | 3.28 | 0.96 | 0.59 | 0.29 | 0.31 | 3.07 |
| 3.25 | 10.06 | 0.99 | 0.22 | 0.68 | 1.23 | 3.83 |
| 3.35 | 9.55 | 0.91 | 0.11 | 1.65 | 2.38 | 2.96 |
| 3.45 | 2.57 | 1.10 | 0.01 | 2.51 | 3.39 | 1.89 |
| 3.55 | 0.19 | 0.73 | 0.02 | 2.23 | 3.50 | 0.99 |
| 3.65 | 0 | 0.96 | 0.04 | 1.97 | 3.41 | 0.56 |
| 3.75 | 0 | 0.93 | 0.12 | 1.29 | 2.58 | 0.26 |
| 3.85 | 0 | 1.01 | 0.56 | 1.70 | 2.07 | 0.16 |
| 3.95 | 0 | 1.66 | 1.36 | 0.92 | 1.58 | 0.08 |
| 4.05 | 0 | 1.35 | 2.49 | 0.93 | 1.03 | 0.12 |
| 4.15 | 0 | 1.42 | 2.97 | 0.88 | 0.90 | 0.27 |
| 4.25 | 0 | 1.60 | 2.94 | 0.82 | 0.79 | 0.59 |
| 4.35 | 0 | 1.47 | 2.49 | 0.75 | 0.72 | 0.93 |
| 4.45 | 0 | 1.39 | 1.93 | 0.51 | 0.91 | 1.49 |
| 4.55 | 0 | 1.74 | 1.40 | 0.41 | 0.95 | 1.99 |
| 4.65 | 0 | 1.55 | 1.07 | 0.35 | 1.07 | 2.17 |
| 4.75 | 0 | 1.79 | 0.55 | 0.25 | 1.06 | 1.88 |
| 4.85 | 0.04 | 1.81 | 0.29 | 0.14 | 0.98 | 1.69 |
| 4.95 | 0.52 | 2.31 | 0.08 | 0.12 | 0.88 | 1.32 |
| 5.05 | 2.79 | 2.36 | 0.07 | 0.15 | 0.83 | 0.97 |
| 5.15 | 4.41 | 1.92 | 0.04 | 0.20 | 0.87 | 0.75 |
| 5.25 | 2.56 | 1.80 | 0.04 | 0.19 | 0.73 | 0.61 |
| 5.35 | 0.43 | 1.86 | 0.02 | 0.13 | 0.76 | 0.60 |
| 5.45 | 0.18 | 1.38 | 0.04 | 0.08 | 0.87 | 0.65 |
| 5.55 | 0.74 | 1.45 | 0.04 | 0.19 | 0.95 | 0.62 |
| 5.65 | 1.34 | 1.64 | 0.06 | 0.28 | 0.99 | 0.70 |
| 5.75 | 1.34 | 1.34 | 0.11 | 0.36 | 0.97 | 0.73 |
| 5.85 | 0.59 | 1.37 | 0.32 | 0.65 | 0.88 | 0.61 |
| 5.95 | 0.28 | 1.21 | 0.74 | 0.66 | 0.82 | 0.65 |

At 400 K:

| r (Å) | P–P | P–Tl | P–Po | Tl–Tl | Tl–Po | Po–Po |
| --- | --- | --- | --- | --- | --- | --- |
| 2.05 | 2.23 | 0 | 0 | 0 | 0 | 0 |
| 2.15 | 27.34 | 0 | 0 | 0 | 0 | 0 |
| 2.25 | 24.38 | 0 | 0 | 0 | 0 | 0 |
| 2.35 | 5.03 | 0 | 0 | 0 | 0 | 0 |
| 2.45 | 0.24 | 0 | 0 | 0 | 0 | 0 |
| 2.55 | 0 | 0 | 0.34 | 0 | 0 | 0 |
| 2.65 | 0 | 0 | 0.95 | 0 | 0 | 0 |
| 2.75 | 0 | 0 | 2.03 | 0 | 0 | 0.01 |
| 2.85 | 0 | 0.03 | 2.45 | 0 | 0 | 0.13 |
| 2.95 | 0.11 | 0.30 | 1.97 | 0 | 0 | 0.85 |
| 3.05 | 0.72 | 0.52 | 1.12 | 0.10 | 0.06 | 1.76 |
| 3.15 | 3.92 | 0.73 | 0.61 | 0.29 | 0.42 | 2.80 |
| 3.25 | 7.95 | 0.91 | 0.35 | 0.86 | 1.15 | 3.11 |
| 3.35 | 7.81 | 0.73 | 0.13 | 1.74 | 2.34 | 2.68 |
| 3.45 | 4.26 | 1.15 | 0.06 | 1.91 | 3.00 | 1.84 |
| 3.55 | 1.27 | 0.90 | 0.05 | 2.59 | 3.51 | 1.20 |
| 3.65 | 0.26 | 0.80 | 0.08 | 2.23 | 3.03 | 0.70 |
| 3.75 | 0.03 | 0.90 | 0.31 | 1.94 | 2.68 | 0.45 |
| 3.85 | 0 | 1.10 | 0.76 | 1.56 | 2.14 | 0.27 |
| 3.95 | 0 | 1.25 | 1.53 | 1.23 | 1.50 | 0.20 |
| 4.05 | 0 | 1.54 | 2.32 | 1.03 | 1.37 | 0.29 |
| 4.15 | 0 | 1.15 | 2.64 | 0.84 | 1.01 | 0.42 |
| 4.25 | 0 | 1.33 | 2.54 | 0.99 | 0.94 | 0.63 |
| 4.35 | 0 | 1.30 | 2.38 | 0.66 | 0.93 | 0.99 |
| 4.45 | 0 | 1.71 | 1.89 | 0.51 | 0.74 | 1.46 |
| 4.55 | 0 | 1.51 | 1.52 | 0.30 | 0.89 | 1.82 |
| 4.65 | 0 | 1.72 | 1.09 | 0.29 | 0.99 | 1.78 |
| 4.75 | 0 | 1.72 | 0.66 | 0.19 | 1.05 | 1.86 |
| 4.85 | 0.12 | 1.85 | 0.39 | 0.23 | 0.96 | 1.63 |
| 4.95 | 0.78 | 2.08 | 0.21 | 0.12 | 1.00 | 1.29 |
| 5.05 | 2.28 | 2.32 | 0.11 | 0.06 | 0.98 | 1.01 |
| 5.15 | 3.34 | 1.95 | 0.05 | 0.05 | 0.90 | 0.81 |
| 5.25 | 2.76 | 1.91 | 0.03 | 0.03 | 0.80 | 0.73 |
| 5.35 | 1.16 | 1.73 | 0.02 | 0.05 | 0.73 | 0.70 |
| 5.45 | 0.52 | 1.69 | 0.05 | 0.08 | 0.91 | 0.69 |
| 5.55 | 0.56 | 1.45 | 0.04 | 0.34 | 0.95 | 0.67 |
| 5.65 | 1.26 | 1.37 | 0.08 | 0.24 | 0.91 | 0.69 |
| 5.75 | 1.12 | 1.30 | 0.16 | 0.42 | 0.92 | 0.64 |
| 5.85 | 0.78 | 1.29 | 0.39 | 0.42 | 0.88 | 0.59 |
| 5.95 | 0.42 | 1.29 | 0.69 | 0.69 | 0.83 | 0.58 |

At 525 K:

| r (Å) | P–P | P–Tl | P–Po | Tl–Tl | Tl–Po | Po–Po |
| --- | --- | --- | --- | --- | --- | --- |
| 2.05 | 4.68 | 0 | 0 | 0 | 0 | 0 |
| 2.15 | 23.66 | 0 | 0 | 0 | 0 | 0 |
| 2.25 | 21.79 | 0 | 0 | 0 | 0 | 0 |
| 2.35 | 8.21 | 0 | 0 | 0 | 0 | 0 |
| 2.45 | 1.06 | 0 | 0.15 | 0 | 0 | 0 |
| 2.55 | 0.15 | 0 | 0.42 | 0 | 0 | 0 |
| 2.65 | 0 | 0 | 1.37 | 0 | 0 | 0 |
| 2.75 | 0 | 0.03 | 1.88 | 0 | 0 | 0.02 |
| 2.85 | 0.06 | 0.24 | 2.02 | 0 | 0 | 0.23 |
| 2.95 | 0.28 | 0.64 | 1.50 | 0.06 | 0.04 | 0.92 |
| 3.05 | 1.04 | 0.55 | 1.23 | 0.21 | 0.23 | 1.79 |
| 3.15 | 3.66 | 0.73 | 0.62 | 0.39 | 0.70 | 2.62 |
| 3.25 | 7.24 | 0.58 | 0.49 | 1.61 | 1.55 | 2.78 |
| 3.35 | 6.55 | 0.65 | 0.19 | 1.52 | 2.29 | 2.35 |
| 3.45 | 5.25 | 0.76 | 0.10 | 1.60 | 2.60 | 1.86 |
| 3.55 | 1.63 | 0.71 | 0.16 | 1.96 | 2.96 | 1.54 |
| 3.65 | 0.51 | 0.89 | 0.23 | 2.05 | 2.75 | 0.92 |
| 3.75 | 0.24 | 0.92 | 0.45 | 1.49 | 2.26 | 0.49 |
| 3.85 | 0 | 1.08 | 0.91 | 1.31 | 1.97 | 0.34 |
| 3.95 | 0 | 1.26 | 1.48 | 1.41 | 1.59 | 0.32 |
| 4.05 | 0 | 1.23 | 2.43 | 1.28 | 1.39 | 0.33 |
| 4.15 | 0 | 1.58 | 2.39 | 0.88 | 1.31 | 0.49 |
| 4.25 | 0 | 1.54 | 2.34 | 0.65 | 1.10 | 0.68 |
| 4.35 | 0 | 1.29 | 2.19 | 0.80 | 0.96 | 1.01 |
| 4.45 | 0 | 1.54 | 1.80 | 0.76 | 1.09 | 1.36 |
| 4.55 | 0 | 1.52 | 1.41 | 0.35 | 1.05 | 1.55 |
| 4.65 | 0 | 1.88 | 1.12 | 0.34 | 0.95 | 1.68 |
| 4.75 | 0.09 | 1.64 | 0.70 | 0.24 | 1.01 | 1.62 |
| 4.85 | 0.18 | 2.08 | 0.54 | 0.33 | 0.88 | 1.59 |
| 4.95 | 0.71 | 1.97 | 0.30 | 0.24 | 0.88 | 1.40 |
| 5.05 | 1.93 | 1.69 | 0.14 | 0.31 | 0.90 | 1.15 |
| 5.15 | 3.10 | 1.84 | 0.12 | 0.22 | 0.88 | 0.91 |
| 5.25 | 2.67 | 1.65 | 0.05 | 0.14 | 0.93 | 0.87 |
| 5.35 | 1.79 | 1.74 | 0.06 | 0.37 | 0.84 | 0.75 |
| 5.45 | 0.77 | 1.70 | 0.05 | 0.36 | 0.99 | 0.71 |
| 5.55 | 0.70 | 1.33 | 0.04 | 0.40 | 0.95 | 0.67 |
| 5.65 | 0.94 | 1.53 | 0.10 | 0.36 | 0.88 | 0.62 |
| 5.75 | 0.99 | 1.14 | 0.22 | 0.47 | 0.83 | 0.60 |
| 5.85 | 0.81 | 1.42 | 0.41 | 0.64 | 0.93 | 0.63 |
| 5.95 | 0.47 | 1.28 | 0.65 | 0.69 | 0.93 | 0.58 |

At 650 K:

| r (Å) | P–P | P–Tl | P–Po | Tl–Tl | Tl–Po | Po–Po |
| --- | --- | --- | --- | --- | --- | --- |
| 2.05 | 5.73 | 0 | 0 | 0 | 0 | 0 |
| 2.15 | 24.04 | 0 | 0 | 0 | 0 | 0 |
| 2.25 | 20.76 | 0 | 0 | 0 | 0 | 0 |
| 2.35 | 7.81 | 0 | 0 | 0 | 0 | 0 |
| 2.45 | 1.39 | 0 | 0.05 | 0 | 0 | 0 |
| 2.55 | 0.08 | 0 | 0.47 | 0 | 0 | 0 |
| 2.65 | 0 | 0 | 1.42 | 0 | 0 | 0 |
| 2.75 | 0.06 | 0.03 | 1.73 | 0 | 0 | 0.04 |
| 2.85 | 0 | 0.27 | 2.01 | 0 | 0 | 0.24 |
| 2.95 | 0.44 | 0.45 | 1.53 | 0.06 | 0.07 | 1.01 |
| 3.05 | 1.04 | 0.47 | 1.10 | 0.10 | 0.41 | 2.10 |
| 3.15 | 3.53 | 0.81 | 0.86 | 0.74 | 0.82 | 2.52 |
| 3.25 | 6.91 | 0.72 | 0.45 | 1.39 | 1.66 | 2.32 |
| 3.35 | 7.27 | 0.52 | 0.28 | 1.35 | 2.22 | 2.38 |
| 3.45 | 4.68 | 0.72 | 0.14 | 1.72 | 2.88 | 1.82 |
| 3.55 | 2.10 | 0.77 | 0.15 | 1.74 | 2.78 | 1.34 |
| 3.65 | 0.48 | 0.72 | 0.27 | 1.54 | 2.49 | 0.89 |
| 3.75 | 0.03 | 0.94 | 0.57 | 1.32 | 2.27 | 0.66 |
| 3.85 | 0 | 0.88 | 0.98 | 1.21 | 2.04 | 0.39 |
| 3.95 | 0 | 1.16 | 1.64 | 1.69 | 1.67 | 0.32 |
| 4.05 | 0 | 1.23 | 2.09 | 1.07 | 1.32 | 0.43 |
| 4.15 | 0 | 1.47 | 2.24 | 1.10 | 1.18 | 0.54 |
| 4.25 | 0 | 1.43 | 2.43 | 0.68 | 1.21 | 0.74 |
| 4.35 | 0 | 1.57 | 2.21 | 0.67 | 1.14 | 1.06 |
| 4.45 | 0 | 1.58 | 1.73 | 0.64 | 1.02 | 1.29 |
| 4.55 | 0 | 1.40 | 1.50 | 0.71 | 0.90 | 1.50 |
| 4.65 | 0 | 1.59 | 1.10 | 0.38 | 0.95 | 1.56 |
| 4.75 | 0.04 | 1.71 | 0.79 | 0.50 | 0.97 | 1.65 |
| 4.85 | 0.27 | 1.95 | 0.47 | 0.35 | 0.97 | 1.59 |
| 4.95 | 0.91 | 1.51 | 0.29 | 0.42 | 0.94 | 1.27 |
| 5.05 | 2.24 | 1.64 | 0.25 | 0.40 | 0.93 | 1.19 |
| 5.15 | 2.67 | 1.48 | 0.09 | 0.39 | 0.88 | 0.95 |
| 5.25 | 2.65 | 1.52 | 0.05 | 0.39 | 0.98 | 0.86 |
| 5.35 | 1.60 | 1.43 | 0.05 | 0.31 | 0.93 | 0.69 |
| 5.45 | 0.96 | 1.52 | 0.07 | 0.31 | 0.87 | 0.69 |
| 5.55 | 0.63 | 1.32 | 0.12 | 0.35 | 0.86 | 0.72 |
| 5.65 | 0.92 | 1.30 | 0.11 | 0.38 | 0.95 | 0.56 |
| 5.75 | 0.93 | 1.23 | 0.25 | 0.44 | 0.94 | 0.67 |
| 5.85 | 0.68 | 1.43 | 0.40 | 0.67 | 0.92 | 0.66 |
| 5.95 | 0.70 | 1.11 | 0.58 | 0.74 | 0.93 | 0.68 |

At 750 K:

| r (Å) | P–P | P–Tl | P–Po | Tl–Tl | Tl–Po | Po–Po |
| --- | --- | --- | --- | --- | --- | --- |
| 2.05 | 6.30 | 0 | 0 | 0 | 0 | 0 |
| 2.15 | 22.81 | 0 | 0 | 0 | 0 | 0 |
| 2.25 | 21.12 | 0 | 0 | 0 | 0 | 0 |
| 2.35 | 8.12 | 0 | 0 | 0 | 0 | 0 |
| 2.45 | 1.99 | 0 | 0.07 | 0 | 0 | 0 |
| 2.55 | 0.23 | 0 | 0.79 | 0 | 0 | 0 |
| 2.65 | 0 | 0 | 1.33 | 0 | 0 | 0 |
| 2.75 | 0.07 | 0 | 1.78 | 0 | 0 | 0.02 |
| 2.85 | 0.12 | 0.18 | 1.69 | 0 | 0 | 0.37 |
| 2.95 | 0.73 | 0.31 | 1.54 | 0 | 0.14 | 1.16 |
| 3.05 | 2.17 | 0.53 | 0.90 | 0.42 | 0.36 | 1.95 |
| 3.15 | 3.44 | 0.67 | 0.65 | 0.25 | 1.09 | 2.46 |
| 3.25 | 5.80 | 0.54 | 0.60 | 0.70 | 1.63 | 2.44 |
| 3.35 | 6.13 | 0.84 | 0.28 | 0.93 | 2.42 | 1.89 |
| 3.45 | 4.58 | 0.71 | 0.31 | 1.50 | 2.56 | 1.57 |
| 3.55 | 2.17 | 0.92 | 0.24 | 1.53 | 2.71 | 1.18 |
| 3.65 | 1.20 | 0.94 | 0.40 | 1.48 | 2.38 | 0.96 |
| 3.75 | 0.39 | 1.00 | 0.63 | 1.24 | 2.19 | 0.75 |
| 3.85 | 0.10 | 1.12 | 1.19 | 1.70 | 1.90 | 0.52 |
| 3.95 | 0 | 0.99 | 1.58 | 1.14 | 1.74 | 0.55 |
| 4.05 | 0 | 1.28 | 1.79 | 0.94 | 1.47 | 0.66 |
| 4.15 | 0 | 1.26 | 2.26 | 1.07 | 1.24 | 0.69 |
| 4.25 | 0 | 1.38 | 2.13 | 0.82 | 1.36 | 0.93 |
| 4.35 | 0 | 1.44 | 2.22 | 0.89 | 0.98 | 1.13 |
| 4.45 | 0 | 1.56 | 1.67 | 0.77 | 1.06 | 1.35 |
| 4.55 | 0.02 | 1.35 | 1.39 | 0.98 | 1.02 | 1.49 |
| 4.65 | 0.07 | 1.52 | 1.19 | 0.62 | 1.07 | 1.46 |
| 4.75 | 0.15 | 1.68 | 0.76 | 0.59 | 0.96 | 1.38 |
| 4.85 | 0.48 | 1.51 | 0.52 | 0.61 | 0.88 | 1.37 |
| 4.95 | 1.11 | 1.49 | 0.41 | 0.42 | 0.89 | 1.27 |
| 5.05 | 1.84 | 1.92 | 0.25 | 0.33 | 0.92 | 1.07 |
| 5.15 | 2.39 | 1.71 | 0.17 | 0.56 | 0.93 | 0.96 |
| 5.25 | 2.07 | 1.80 | 0.11 | 0.43 | 0.86 | 0.83 |
| 5.35 | 1.83 | 1.51 | 0.07 | 0.45 | 0.98 | 0.84 |
| 5.45 | 0.82 | 1.53 | 0.11 | 0.49 | 0.84 | 0.69 |
| 5.55 | 0.97 | 1.53 | 0.07 | 0.48 | 0.89 | 0.61 |
| 5.65 | 0.73 | 1.46 | 0.17 | 0.48 | 0.81 | 0.62 |
| 5.75 | 0.76 | 1.32 | 0.27 | 0.45 | 0.91 | 0.61 |
| 5.85 | 0.64 | 1.52 | 0.41 | 0.51 | 0.78 | 0.56 |
| 5.95 | 0.69 | 1.45 | 0.65 | 0.67 | 0.93 | 0.61 |

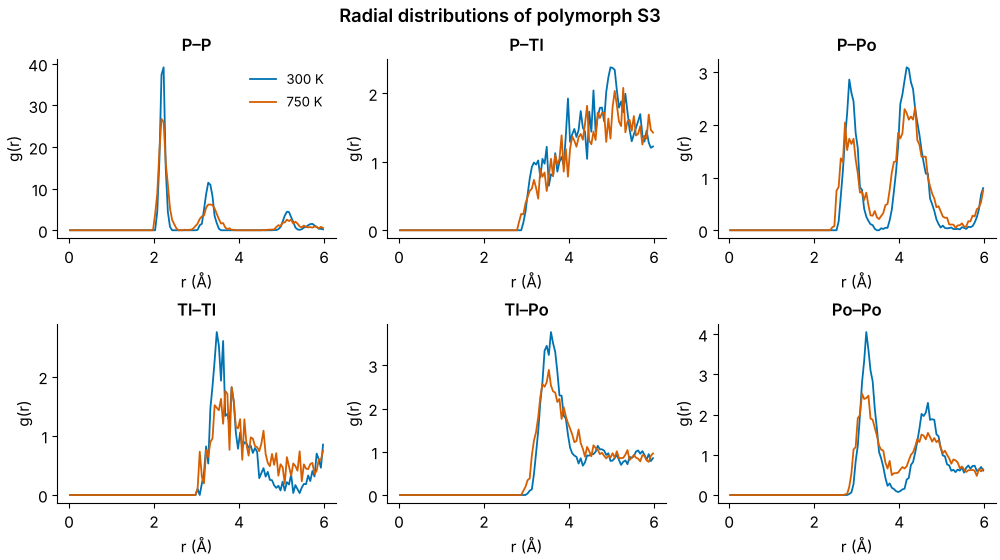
The radial distribution of each pair of elements in polymorph S3, at 300 and 750 K.

The number of neighbours is the integral of 4πr²ρ g(r) out to the minimum after the first peak, on the finer steps. A peak under 0.8 doesn't count, and a pair is left out unless g(r), smoothed, then falls to under 1 and under 0.6 of the peak within the range gathered.

| T (K) | Pair | Peak (Å) | Height | Minimum (Å) | Of the second round the first | Of the first round the second |
| --- | --- | --- | --- | --- | --- | --- |
| 300 | P–P | 2.23 | 39.2 | 2.55 | 2.00 | 2.00 |
| 400 | P–P | 2.18 | 36.8 | 2.65 | 2.00 | 2.00 |
| 525 | P–P | 2.18 | 29.6 | 2.75 | 2.00 | 2.00 |
| 650 | P–P | 2.18 | 29.1 | 2.70 | 2.00 | 2.00 |
| 750 | P–P | 2.18 | 26.8 | 2.70 | 2.00 | 2.00 |
| 300 | P–Po | 2.83 | 2.9 | 3.55 | 1.75 | 0.58 |
| 400 | P–Po | 2.78 | 2.5 | 3.55 | 1.75 | 0.58 |
| 525 | P–Po | 2.78 | 2.2 | 3.50 | 1.71 | 0.57 |
| 650 | P–Po | 2.83 | 2.2 | 3.55 | 1.75 | 0.58 |
| 750 | P–Po | 2.73 | 2.0 | 3.55 | 1.71 | 0.57 |
| 300 | Tl–Tl | 3.48 | 2.8 | 5.40 | 2.01 | 2.01 |
| 400 | Tl–Tl | 3.53 | 2.6 | 5.35 | 2.00 | 2.00 |
| 525 | Tl–Tl | 3.58 | 2.4 | 5.20 | 2.05 | 2.05 |
| 650 | Tl–Tl | 3.43 | 1.9 | 5.55 | 2.36 | 2.36 |
| 750 | Tl–Tl | 3.68 | 1.8 | 5.10 | 2.04 | 2.04 |
| 300 | Tl–Po | 3.58 | 3.8 | 5.30 | 10.91 | 3.64 |
| 400 | Tl–Po | 3.58 | 3.5 | 5.35 | 11.16 | 3.72 |
| 525 | Tl–Po | 3.53 | 3.3 | 5.75 | 13.34 | 4.45 |
| 650 | Tl–Po | 3.53 | 3.0 | 5.45 | 11.70 | 3.90 |
| 750 | Tl–Po | 3.53 | 2.9 | 5.85 | 13.78 | 4.59 |
| 300 | Po–Po | 3.23 | 4.1 | 4.00 | 3.66 | 3.66 |
| 400 | Po–Po | 3.28 | 3.1 | 3.95 | 3.61 | 3.61 |
| 525 | Po–Po | 3.23 | 2.9 | 4.00 | 3.68 | 3.68 |
| 650 | Po–Po | 3.18 | 2.6 | 3.95 | 3.58 | 3.58 |
| 750 | Po–Po | 3.12 | 2.5 | 3.95 | 3.47 | 3.47 |

### Vibrational spectra

Each element's spectrum is the power of the Fourier transform of its velocities, in overlapping windows of 4 ps, with the frequencies corrected for the time step. For comparison the 360 harmonic modes of the same box were found at 0 K by finite displacements, up to 13.7 THz, and none is imaginary beyond 0.3i THz. The difference between the two is from expansion and anharmonic motion.

The spectrum of P in 1/THz, smoothed by a Gaussian of σ = 0.15 THz, up to 15.6 THz and without the empty rows:

| THz | Harmonic | 300 K | 400 K | 525 K | 650 K | 750 K |
| --- | --- | --- | --- | --- | --- | --- |
| 0.12 | 0.004 | 0.003 | 0.003 | 0.004 | 0.003 | 0.004 |
| 0.38 | 0.010 | 0.009 | 0.008 | 0.011 | 0.010 | 0.011 |
| 0.62 | 0.018 | 0.014 | 0.014 | 0.018 | 0.019 | 0.018 |
| 0.88 | 0.018 | 0.015 | 0.017 | 0.020 | 0.019 | 0.020 |
| 1.12 | 0.015 | 0.014 | 0.017 | 0.019 | 0.016 | 0.018 |
| 1.38 | 0.016 | 0.015 | 0.015 | 0.019 | 0.017 | 0.020 |
| 1.62 | 0.019 | 0.020 | 0.016 | 0.022 | 0.026 | 0.025 |
| 1.88 | 0.020 | 0.023 | 0.018 | 0.024 | 0.059 | 0.034 |
| 2.12 | 0.033 | 0.020 | 0.022 | 0.025 | 0.076 | 0.043 |
| 2.38 | 0.021 | 0.021 | 0.031 | 0.027 | 0.060 | 0.046 |
| 2.62 | 0.027 | 0.029 | 0.042 | 0.030 | 0.046 | 0.044 |
| 2.88 | 0.021 | 0.027 | 0.041 | 0.034 | 0.038 | 0.043 |
| 3.12 | 0.029 | 0.033 | 0.039 | 0.048 | 0.045 | 0.051 |
| 3.38 | 0.054 | 0.060 | 0.054 | 0.069 | 0.063 | 0.068 |
| 3.62 | 0.090 | 0.079 | 0.083 | 0.084 | 0.075 | 0.085 |
| 3.88 | 0.092 | 0.081 | 0.099 | 0.100 | 0.084 | 0.111 |
| 4.12 | 0.065 | 0.094 | 0.124 | 0.136 | 0.131 | 0.166 |
| 4.38 | 0.162 | 0.147 | 0.185 | 0.178 | 0.194 | 0.204 |
| 4.62 | 0.233 | 0.189 | 0.195 | 0.172 | 0.189 | 0.169 |
| 4.88 | 0.222 | 0.156 | 0.139 | 0.129 | 0.132 | 0.120 |
| 5.12 | 0.096 | 0.101 | 0.111 | 0.113 | 0.103 | 0.120 |
| 5.38 | 0.130 | 0.102 | 0.118 | 0.129 | 0.108 | 0.154 |
| 5.62 | 0.205 | 0.136 | 0.123 | 0.153 | 0.128 | 0.177 |
| 5.88 | 0.149 | 0.135 | 0.158 | 0.170 | 0.146 | 0.188 |
| 6.12 | 0.162 | 0.142 | 0.216 | 0.162 | 0.134 | 0.160 |
| 6.38 | 0.193 | 0.164 | 0.186 | 0.139 | 0.107 | 0.117 |
| 6.62 | 0.168 | 0.166 | 0.127 | 0.122 | 0.101 | 0.103 |
| 6.88 | 0.211 | 0.174 | 0.124 | 0.104 | 0.099 | 0.098 |
| 7.12 | 0.153 | 0.163 | 0.114 | 0.080 | 0.086 | 0.086 |
| 7.38 | 0.030 | 0.101 | 0.086 | 0.064 | 0.070 | 0.069 |
| 7.62 | 0.001 | 0.043 | 0.057 | 0.050 | 0.052 | 0.050 |
| 7.88 | 0.000 | 0.020 | 0.032 | 0.032 | 0.035 | 0.035 |
| 8.12 | 0.000 | 0.012 | 0.017 | 0.020 | 0.022 | 0.026 |
| 8.38 | 0.000 | 0.008 | 0.010 | 0.015 | 0.016 | 0.018 |
| 8.62 | 0.000 | 0.006 | 0.007 | 0.012 | 0.011 | 0.013 |
| 8.88 | 0.000 | 0.004 | 0.005 | 0.010 | 0.009 | 0.011 |
| 9.12 | 0.000 | 0.003 | 0.004 | 0.008 | 0.008 | 0.010 |
| 9.38 | 0.000 | 0.002 | 0.004 | 0.008 | 0.008 | 0.011 |
| 9.62 | 0.000 | 0.002 | 0.004 | 0.009 | 0.008 | 0.013 |
| 9.88 | 0.000 | 0.002 | 0.004 | 0.013 | 0.011 | 0.017 |
| 10.12 | 0.000 | 0.003 | 0.006 | 0.022 | 0.018 | 0.023 |
| 10.38 | 0.000 | 0.004 | 0.009 | 0.039 | 0.033 | 0.033 |
| 10.62 | 0.000 | 0.005 | 0.017 | 0.056 | 0.054 | 0.063 |
| 10.88 | 0.000 | 0.011 | 0.037 | 0.077 | 0.073 | 0.097 |
| 11.12 | 0.001 | 0.042 | 0.079 | 0.120 | 0.106 | 0.118 |
| 11.38 | 0.038 | 0.110 | 0.130 | 0.162 | 0.152 | 0.135 |
| 11.62 | 0.158 | 0.148 | 0.169 | 0.172 | 0.198 | 0.153 |
| 11.88 | 0.108 | 0.168 | 0.215 | 0.191 | 0.214 | 0.145 |
| 12.12 | 0.189 | 0.206 | 0.220 | 0.182 | 0.170 | 0.113 |
| 12.38 | 0.321 | 0.236 | 0.158 | 0.118 | 0.109 | 0.081 |
| 12.62 | 0.282 | 0.187 | 0.089 | 0.068 | 0.064 | 0.056 |
| 12.88 | 0.120 | 0.100 | 0.050 | 0.048 | 0.040 | 0.045 |
| 13.12 | 0.006 | 0.051 | 0.035 | 0.043 | 0.037 | 0.034 |
| 13.38 | 0.013 | 0.050 | 0.029 | 0.032 | 0.044 | 0.024 |
| 13.62 | 0.064 | 0.050 | 0.026 | 0.018 | 0.035 | 0.018 |
| 13.88 | 0.033 | 0.037 | 0.017 | 0.009 | 0.018 | 0.012 |
| 14.12 | 0.002 | 0.017 | 0.009 | 0.006 | 0.009 | 0.008 |
| 14.38 | 0.000 | 0.007 | 0.005 | 0.004 | 0.006 | 0.006 |
| 14.62 | 0.000 | 0.004 | 0.003 | 0.003 | 0.004 | 0.004 |
| 14.88 | 0.000 | 0.002 | 0.002 | 0.003 | 0.003 | 0.003 |
| 15.12 | 0.000 | 0.001 | 0.002 | 0.002 | 0.002 | 0.003 |
| 15.38 | 0.000 | 0.001 | 0.001 | 0.002 | 0.002 | 0.003 |
| 15.62 | 0.000 | 0.001 | 0.001 | 0.002 | 0.002 | 0.003 |

The spectrum of Tl in 1/THz, smoothed by a Gaussian of σ = 0.15 THz, up to 15.6 THz and without the empty rows:

| THz | Harmonic | 300 K | 400 K | 525 K | 650 K | 750 K |
| --- | --- | --- | --- | --- | --- | --- |
| 0.12 | 0.069 | 0.112 | 0.182 | 0.256 | 0.262 | 0.283 |
| 0.38 | 0.349 | 0.349 | 0.421 | 0.483 | 0.534 | 0.512 |
| 0.62 | 0.699 | 0.577 | 0.665 | 0.639 | 0.702 | 0.664 |
| 0.88 | 0.767 | 0.651 | 0.727 | 0.663 | 0.631 | 0.626 |
| 1.12 | 0.621 | 0.603 | 0.605 | 0.565 | 0.483 | 0.503 |
| 1.38 | 0.455 | 0.498 | 0.437 | 0.418 | 0.388 | 0.413 |
| 1.62 | 0.375 | 0.414 | 0.330 | 0.316 | 0.315 | 0.328 |
| 1.88 | 0.297 | 0.333 | 0.249 | 0.227 | 0.230 | 0.220 |
| 2.12 | 0.212 | 0.219 | 0.150 | 0.138 | 0.149 | 0.130 |
| 2.38 | 0.100 | 0.109 | 0.075 | 0.081 | 0.086 | 0.077 |
| 2.62 | 0.021 | 0.047 | 0.038 | 0.047 | 0.050 | 0.045 |
| 2.88 | 0.006 | 0.022 | 0.021 | 0.026 | 0.029 | 0.029 |
| 3.12 | 0.001 | 0.012 | 0.012 | 0.014 | 0.017 | 0.020 |
| 3.38 | 0.001 | 0.008 | 0.008 | 0.010 | 0.011 | 0.014 |
| 3.62 | 0.001 | 0.006 | 0.005 | 0.007 | 0.007 | 0.009 |
| 3.88 | 0.000 | 0.004 | 0.004 | 0.005 | 0.005 | 0.006 |
| 4.12 | 0.000 | 0.003 | 0.003 | 0.004 | 0.003 | 0.004 |
| 4.38 | 0.001 | 0.002 | 0.002 | 0.003 | 0.002 | 0.003 |
| 4.62 | 0.001 | 0.001 | 0.002 | 0.002 | 0.002 | 0.002 |
| 4.88 | 0.001 | 0.001 | 0.001 | 0.001 | 0.001 | 0.002 |
| 5.12 | 0.000 | 0.001 | 0.001 | 0.001 | 0.001 | 0.001 |
| 5.38 | 0.000 | 0.000 | 0.000 | 0.001 | 0.001 | 0.001 |
| 5.62 | 0.000 | 0.000 | 0.000 | 0.001 | 0.001 | 0.001 |
| 5.88 | 0.000 | 0.000 | 0.000 | 0.001 | 0.000 | 0.001 |

The spectrum of Po in 1/THz, smoothed by a Gaussian of σ = 0.15 THz, up to 15.6 THz and without the empty rows:

| THz | Harmonic | 300 K | 400 K | 525 K | 650 K | 750 K |
| --- | --- | --- | --- | --- | --- | --- |
| 0.12 | 0.061 | 0.040 | 0.049 | 0.081 | 0.066 | 0.104 |
| 0.38 | 0.140 | 0.125 | 0.133 | 0.173 | 0.185 | 0.218 |
| 0.62 | 0.279 | 0.232 | 0.234 | 0.272 | 0.316 | 0.340 |
| 0.88 | 0.377 | 0.362 | 0.346 | 0.385 | 0.408 | 0.440 |
| 1.12 | 0.469 | 0.490 | 0.480 | 0.494 | 0.483 | 0.504 |
| 1.38 | 0.548 | 0.569 | 0.555 | 0.540 | 0.544 | 0.530 |
| 1.62 | 0.569 | 0.591 | 0.550 | 0.544 | 0.550 | 0.490 |
| 1.88 | 0.504 | 0.530 | 0.512 | 0.488 | 0.467 | 0.384 |
| 2.12 | 0.405 | 0.400 | 0.407 | 0.350 | 0.330 | 0.284 |
| 2.38 | 0.241 | 0.263 | 0.261 | 0.224 | 0.217 | 0.218 |
| 2.62 | 0.186 | 0.162 | 0.169 | 0.147 | 0.143 | 0.152 |
| 2.88 | 0.121 | 0.092 | 0.111 | 0.091 | 0.086 | 0.094 |
| 3.12 | 0.039 | 0.046 | 0.059 | 0.054 | 0.051 | 0.059 |
| 3.38 | 0.007 | 0.023 | 0.030 | 0.033 | 0.034 | 0.038 |
| 3.62 | 0.004 | 0.015 | 0.020 | 0.022 | 0.024 | 0.024 |
| 3.88 | 0.003 | 0.010 | 0.014 | 0.016 | 0.016 | 0.017 |
| 4.12 | 0.002 | 0.007 | 0.010 | 0.011 | 0.011 | 0.013 |
| 4.38 | 0.003 | 0.006 | 0.008 | 0.008 | 0.009 | 0.010 |
| 4.62 | 0.003 | 0.005 | 0.007 | 0.007 | 0.008 | 0.008 |
| 4.88 | 0.002 | 0.004 | 0.005 | 0.005 | 0.006 | 0.006 |
| 5.12 | 0.001 | 0.003 | 0.003 | 0.004 | 0.004 | 0.005 |
| 5.38 | 0.002 | 0.002 | 0.003 | 0.003 | 0.003 | 0.004 |
| 5.62 | 0.002 | 0.002 | 0.002 | 0.003 | 0.003 | 0.004 |
| 5.88 | 0.001 | 0.002 | 0.002 | 0.003 | 0.003 | 0.003 |
| 6.12 | 0.001 | 0.001 | 0.002 | 0.002 | 0.002 | 0.002 |
| 6.38 | 0.001 | 0.001 | 0.002 | 0.002 | 0.002 | 0.002 |
| 6.62 | 0.001 | 0.001 | 0.001 | 0.002 | 0.002 | 0.002 |
| 6.88 | 0.001 | 0.001 | 0.001 | 0.001 | 0.001 | 0.002 |
| 7.12 | 0.001 | 0.001 | 0.001 | 0.001 | 0.001 | 0.001 |
| 7.38 | 0.000 | 0.001 | 0.001 | 0.001 | 0.001 | 0.001 |
| 7.62 | 0.000 | 0.000 | 0.001 | 0.001 | 0.001 | 0.001 |
| 7.88 | 0.000 | 0.000 | 0.001 | 0.001 | 0.001 | 0.001 |
| 8.12 | 0.000 | 0.000 | 0.000 | 0.000 | 0.000 | 0.001 |

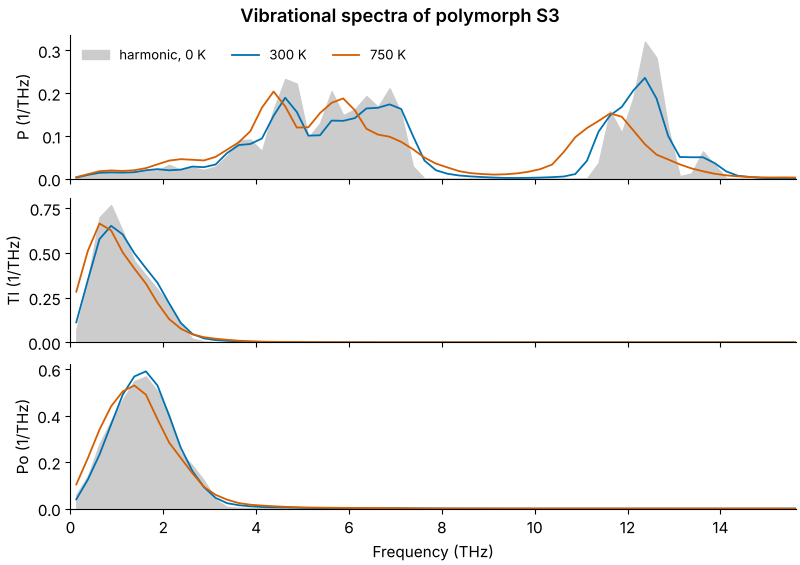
Each element's vibrational spectrum in polymorph S3, from its velocities at 300 and 750 K, over the harmonic spectrum of the same box at 0 K (grey). Each curve has an area of 1.

Each element's mean frequency is the first moment of its spectrum before smoothing, from 0.2 THz to a quarter above the highest harmonic mode. Broad tails count in it, so it can rise while the peaks fall. The table has it in THz, with the error from the scatter between parts of the run, as a root mean square over the temperatures, and its change from the harmonic one.

| Element | Harmonic | 300 K | 400 K | 525 K | 650 K | 750 K |
| --- | --- | --- | --- | --- | --- | --- |
| P | 7.58 | 7.87 ± 0.17 (+3.9%) | 7.50 ± 0.17 (−1.1%) | 7.52 ± 0.17 (−0.8%) | 7.44 ± 0.17 (−1.8%) | 7.13 ± 0.17 (−6.0%) |
| Tl | 1.13 | 1.21 ± 0.02 (+6.9%) | 1.11 ± 0.02 (−2.2%) | 1.09 ± 0.02 (−3.3%) | 1.08 ± 0.02 (−4.3%) | 1.09 ± 0.02 (−3.7%) |
| Po | 1.57 | 1.63 ± 0.03 (+3.8%) | 1.66 ± 0.03 (+5.8%) | 1.60 ± 0.03 (+2.1%) | 1.58 ± 0.03 (+0.7%) | 1.55 ± 0.03 (−1.0%) |

## The melt of TlPPo3

Classical molecular dynamics of the melt in the open learned potential PET-MAD (pet-mad-s v1.6.0), which learned r²SCAN, with diffusion from mean squared displacements and viscosity from the Green–Kubo relation. A melt has no memory of a polymorph, so this holds for the composition. The box holds 120 atoms for 41 ps, so the melt cannot part into two liquids or lose a gas as a real one might, and diffusion in so small a box is somewhat too slow. The nuclei are classical, and the potential has no explicit electrons. PET-MAD has no spin–orbit coupling, and no bar covers that. The atomic mass is taken as 209 for Po, and the heat and damage of radioactive decay are left out.

A box of 120 atoms was melted at 1234 K and drawn out into a cube. Copies were run at 1.05, 1.2 and 1.35 times 810 K, from which a slab of polymorph S3 showed signs of melting beside its melt in the runs on the crystal. The melting point may lie well below that. Each settled for 6 ps and was measured for 10 ps at zero pressure, and then ran for 25 ps at its mean volume with a weak thermostat. The time step was 3 fs.

A run is left out if it swelled to over 2.5 times the volume of the crystal at rest, as when something boils off, or if its volume drifted steadily by over 6% from the first three tenths of the measured stretch to the last three. So is any run hotter than one that swelled.

| T (K) | Volume over the crystal's | Drift (%) | Kept |
| --- | --- | --- | --- |
| 850 | 1.15 ± 0.02 | 4.5 | yes |
| 970 | 1.16 ± 0.01 | 0.5 | yes |
| 1090 | 1.20 ± 0.02 | -3.2 | yes |

At 850 and 1090 K the volume still changed by over 3%, so the values there are rough.

### Density and heat capacity

The enthalpy is measured from the crystal at rest, whose volume is 35.31 Å³ per atom. Errors are from five blocks, and are doubled, since a melt's blocks are correlated. The density is 1.66054 × 172.460/V, where 172.460 is the mean atomic mass.

| T set (K) | T found (K) | Enthalpy (meV/atom) | V (Å³/atom) | Density (g/cm³) |
| --- | --- | --- | --- | --- |
| 850 | 848 | 362.3 ± 12.7 | 40.73 ± 0.80 | 7.031 ± 0.139 |
| 970 | 953 | 383.9 ± 8.0 | 40.96 ± 0.18 | 6.992 ± 0.031 |
| 1090 | 1112 | 442.6 ± 6.7 | 42.48 ± 0.80 | 6.742 ± 0.127 |

A melt that is still settling, or boiling, shows a drift. These are successive tenths of each measured stretch, as the enthalpy and V.

| Tenth | 850 K | 970 K | 1090 K |
| --- | --- | --- | --- |
| 1 | 338.0, 38.68 | 371.4, 40.77 | 444.8, 43.86 |
| 2 | 339.0, 39.68 | 373.3, 41.14 | 447.7, 43.02 |
| 3 | 355.4, 40.40 | 378.8, 40.89 | 438.2, 42.85 |
| 4 | 361.8, 41.07 | 375.8, 40.65 | 443.3, 43.11 |
| 5 | 368.5, 41.76 | 386.0, 40.57 | 442.0, 42.87 |
| 6 | 372.8, 41.31 | 385.5, 41.06 | 425.3, 42.07 |
| 7 | 366.3, 40.42 | 393.4, 40.93 | 437.8, 41.17 |
| 8 | 374.8, 41.15 | 392.3, 40.85 | 442.0, 41.03 |
| 9 | 363.2, 41.32 | 378.1, 41.15 | 446.8, 41.80 |
| 10 | 379.7, 41.59 | 394.7, 41.40 | 453.8, 42.72 |

A straight line's slope is Σ (T − T̄) y / Σ (T − T̄)², with the temperatures found, and its error is from the points' errors or their scatter, whichever is larger. With y = ln V the expansion is 5.81/35334 = 164 ± 102 × 10⁻⁶/K, and with y the enthalpy the heat capacity is 10930/35334 = 0.3093 meV/K per atom, or 3.59 ± 0.60 k.

### Structure

g(r) is the density of one element's atoms at a distance r from another's, over their mean density. It was gathered in steps of 0.05 Å, and is printed in steps of 0.1 Å from the first that isn't empty.

At 850 K:

| r (Å) | P–P | P–Tl | P–Po | Tl–Tl | Tl–Po | Po–Po |
| --- | --- | --- | --- | --- | --- | --- |
| 1.95 | 0.49 | 0 | 0 | 0 | 0 | 0 |
| 2.05 | 7.69 | 0 | 0 | 0 | 0 | 0 |
| 2.15 | 20.90 | 0 | 0 | 0 | 0 | 0 |
| 2.25 | 20.90 | 0 | 0 | 0 | 0 | 0 |
| 2.35 | 9.68 | 0 | 0.02 | 0 | 0 | 0 |
| 2.45 | 3.01 | 0 | 0.34 | 0 | 0 | 0 |
| 2.55 | 0.56 | 0.03 | 1.21 | 0 | 0 | 0 |
| 2.65 | 0.24 | 0.15 | 1.55 | 0 | 0 | 0.02 |
| 2.75 | 0.33 | 0.39 | 1.49 | 0 | 0.01 | 0.26 |
| 2.85 | 0.54 | 0.67 | 1.23 | 0.03 | 0.10 | 0.92 |
| 2.95 | 0.92 | 0.91 | 0.74 | 0.05 | 0.34 | 1.73 |
| 3.05 | 1.60 | 1.27 | 0.70 | 0.34 | 0.86 | 2.07 |
| 3.15 | 2.34 | 1.08 | 0.57 | 0.55 | 1.49 | 1.95 |
| 3.25 | 3.41 | 1.15 | 0.58 | 0.38 | 1.99 | 1.69 |
| 3.35 | 3.67 | 1.15 | 0.54 | 0.89 | 2.24 | 1.46 |
| 3.45 | 3.79 | 1.18 | 0.79 | 0.87 | 2.32 | 1.26 |
| 3.55 | 3.69 | 1.16 | 0.89 | 0.95 | 2.28 | 0.95 |
| 3.65 | 3.31 | 1.06 | 0.99 | 0.95 | 2.10 | 0.90 |
| 3.75 | 2.51 | 1.17 | 1.15 | 0.89 | 1.87 | 0.87 |
| 3.85 | 1.94 | 1.15 | 1.16 | 0.77 | 1.70 | 0.89 |
| 3.95 | 1.50 | 1.15 | 1.23 | 0.97 | 1.56 | 0.91 |
| 4.05 | 0.99 | 1.22 | 1.18 | 1.17 | 1.46 | 0.90 |
| 4.15 | 0.85 | 1.11 | 1.25 | 0.99 | 1.24 | 0.96 |
| 4.25 | 0.80 | 1.10 | 1.09 | 0.85 | 1.25 | 1.03 |
| 4.35 | 0.56 | 1.10 | 0.98 | 1.05 | 1.16 | 1.09 |
| 4.45 | 0.62 | 1.23 | 0.88 | 0.93 | 1.15 | 1.02 |
| 4.55 | 0.61 | 1.10 | 0.87 | 0.86 | 1.04 | 1.07 |
| 4.65 | 0.72 | 1.05 | 0.75 | 0.62 | 0.98 | 1.07 |
| 4.75 | 0.69 | 1.11 | 0.80 | 0.77 | 0.98 | 1.07 |
| 4.85 | 0.96 | 1.00 | 0.77 | 0.72 | 1.01 | 1.02 |
| 4.95 | 0.95 | 1.11 | 0.77 | 0.71 | 0.92 | 0.92 |
| 5.05 | 1.07 | 0.97 | 0.76 | 0.75 | 0.86 | 0.98 |
| 5.15 | 1.11 | 1.05 | 0.70 | 0.80 | 0.83 | 0.90 |
| 5.25 | 1.26 | 1.06 | 0.79 | 0.83 | 0.87 | 0.93 |
| 5.35 | 0.93 | 1.06 | 0.79 | 0.83 | 0.83 | 0.83 |
| 5.45 | 0.79 | 0.99 | 0.89 | 0.69 | 0.89 | 0.90 |
| 5.55 | 0.73 | 0.99 | 0.95 | 0.90 | 0.86 | 0.84 |
| 5.65 | 0.77 | 1.07 | 1.00 | 0.87 | 0.88 | 0.86 |
| 5.75 | 0.68 | 0.98 | 1.04 | 1.03 | 0.95 | 0.88 |
| 5.85 | 0.72 | 1.04 | 1.03 | 0.96 | 0.86 | 0.84 |
| 5.95 | 0.66 | 1.09 | 1.04 | 0.89 | 0.87 | 0.94 |

At 970 K:

| r (Å) | P–P | P–Tl | P–Po | Tl–Tl | Tl–Po | Po–Po |
| --- | --- | --- | --- | --- | --- | --- |
| 1.95 | 0.39 | 0 | 0 | 0 | 0 | 0 |
| 2.05 | 7.38 | 0 | 0 | 0 | 0 | 0 |
| 2.15 | 21.31 | 0 | 0 | 0 | 0 | 0 |
| 2.25 | 25.34 | 0 | 0 | 0 | 0 | 0 |
| 2.35 | 13.12 | 0 | 0.02 | 0 | 0 | 0 |
| 2.45 | 3.49 | 0 | 0.30 | 0 | 0 | 0 |
| 2.55 | 1.05 | 0.03 | 0.84 | 0 | 0 | 0 |
| 2.65 | 0.66 | 0.12 | 1.11 | 0 | 0 | 0.02 |
| 2.75 | 0.51 | 0.25 | 1.15 | 0 | 0.05 | 0.27 |
| 2.85 | 0.55 | 0.50 | 0.80 | 0.05 | 0.09 | 1.03 |
| 2.95 | 0.99 | 0.88 | 0.67 | 0.12 | 0.44 | 1.91 |
| 3.05 | 1.66 | 1.09 | 0.44 | 0.41 | 1.06 | 2.18 |
| 3.15 | 2.84 | 0.99 | 0.33 | 0.43 | 1.44 | 2.11 |
| 3.25 | 3.43 | 1.13 | 0.47 | 0.64 | 2.01 | 1.77 |
| 3.35 | 5.54 | 1.26 | 0.55 | 0.83 | 2.20 | 1.52 |
| 3.45 | 6.74 | 0.97 | 0.71 | 0.92 | 2.23 | 1.20 |
| 3.55 | 5.96 | 1.00 | 0.81 | 0.98 | 2.01 | 1.04 |
| 3.65 | 4.58 | 1.06 | 0.84 | 1.10 | 2.17 | 0.96 |
| 3.75 | 2.82 | 0.91 | 0.95 | 1.06 | 1.84 | 0.90 |
| 3.85 | 1.79 | 0.99 | 1.05 | 1.15 | 1.79 | 0.90 |
| 3.95 | 1.04 | 1.10 | 1.06 | 0.94 | 1.53 | 0.87 |
| 4.05 | 0.71 | 1.00 | 1.06 | 0.93 | 1.49 | 0.98 |
| 4.15 | 0.62 | 0.90 | 0.97 | 0.73 | 1.34 | 1.04 |
| 4.25 | 0.70 | 1.09 | 1.00 | 0.88 | 1.24 | 0.98 |
| 4.35 | 0.46 | 1.02 | 0.88 | 0.77 | 1.11 | 1.01 |
| 4.45 | 0.58 | 1.06 | 0.96 | 0.94 | 1.12 | 0.98 |
| 4.55 | 0.56 | 1.04 | 0.81 | 0.84 | 1.08 | 1.07 |
| 4.65 | 0.53 | 1.11 | 0.88 | 0.84 | 0.99 | 0.98 |
| 4.75 | 0.64 | 1.12 | 0.77 | 0.93 | 1.00 | 1.00 |
| 4.85 | 1.03 | 0.98 | 0.81 | 0.87 | 0.94 | 0.99 |
| 4.95 | 0.80 | 1.07 | 0.77 | 0.75 | 0.95 | 0.96 |
| 5.05 | 1.26 | 0.99 | 0.76 | 0.70 | 0.90 | 1.00 |
| 5.15 | 1.31 | 1.00 | 0.80 | 1.01 | 0.89 | 0.85 |
| 5.25 | 1.22 | 0.89 | 0.85 | 0.69 | 0.89 | 0.83 |
| 5.35 | 0.87 | 1.01 | 0.84 | 0.87 | 0.90 | 0.91 |
| 5.45 | 0.83 | 1.01 | 0.89 | 0.84 | 0.86 | 0.82 |
| 5.55 | 0.57 | 1.00 | 0.94 | 0.82 | 0.88 | 0.87 |
| 5.65 | 0.64 | 1.03 | 0.99 | 0.94 | 0.94 | 0.92 |
| 5.75 | 0.64 | 1.02 | 0.98 | 0.99 | 0.89 | 0.87 |
| 5.85 | 0.66 | 0.98 | 1.08 | 0.86 | 0.86 | 0.92 |
| 5.95 | 0.66 | 1.02 | 1.08 | 0.96 | 0.92 | 0.93 |

At 1090 K:

| r (Å) | P–P | P–Tl | P–Po | Tl–Tl | Tl–Po | Po–Po |
| --- | --- | --- | --- | --- | --- | --- |
| 1.85 | 0.06 | 0 | 0 | 0 | 0 | 0 |
| 1.95 | 1.13 | 0 | 0 | 0 | 0 | 0 |
| 2.05 | 10.41 | 0 | 0 | 0 | 0 | 0 |
| 2.15 | 24.42 | 0 | 0 | 0 | 0 | 0 |
| 2.25 | 22.21 | 0 | 0 | 0 | 0 | 0 |
| 2.35 | 10.03 | 0 | 0.08 | 0 | 0 | 0 |
| 2.45 | 2.73 | 0 | 0.36 | 0 | 0 | 0 |
| 2.55 | 0.88 | 0.07 | 0.84 | 0 | 0 | 0 |
| 2.65 | 0.41 | 0.19 | 1.14 | 0 | 0 | 0.03 |
| 2.75 | 0.50 | 0.52 | 1.00 | 0 | 0.03 | 0.38 |
| 2.85 | 0.54 | 0.67 | 0.75 | 0.05 | 0.17 | 1.12 |
| 2.95 | 0.68 | 1.22 | 0.54 | 0.13 | 0.45 | 1.92 |
| 3.05 | 1.06 | 1.35 | 0.46 | 0.21 | 1.11 | 2.15 |
| 3.15 | 1.86 | 1.45 | 0.53 | 0.66 | 1.63 | 1.98 |
| 3.25 | 1.96 | 1.25 | 0.53 | 0.71 | 2.04 | 1.72 |
| 3.35 | 3.08 | 1.14 | 0.60 | 0.88 | 2.22 | 1.44 |
| 3.45 | 4.00 | 1.15 | 0.67 | 0.89 | 2.16 | 1.29 |
| 3.55 | 3.04 | 1.34 | 0.71 | 1.05 | 2.01 | 1.17 |
| 3.65 | 2.41 | 1.13 | 0.82 | 0.91 | 2.05 | 1.01 |
| 3.75 | 1.64 | 1.01 | 0.91 | 1.08 | 1.78 | 1.04 |
| 3.85 | 1.50 | 1.17 | 0.95 | 0.86 | 1.67 | 0.91 |
| 3.95 | 1.07 | 1.20 | 1.00 | 0.95 | 1.57 | 0.86 |
| 4.05 | 0.79 | 1.03 | 1.03 | 1.12 | 1.31 | 0.95 |
| 4.15 | 0.75 | 1.15 | 0.97 | 1.01 | 1.27 | 0.98 |
| 4.25 | 0.60 | 0.97 | 0.98 | 0.98 | 1.23 | 1.02 |
| 4.35 | 0.61 | 0.99 | 0.97 | 1.02 | 1.13 | 1.03 |
| 4.45 | 0.69 | 1.04 | 0.92 | 0.80 | 1.06 | 1.03 |
| 4.55 | 0.57 | 0.99 | 0.89 | 0.73 | 1.02 | 1.06 |
| 4.65 | 0.67 | 0.91 | 0.85 | 0.77 | 1.03 | 1.05 |
| 4.75 | 0.68 | 0.98 | 0.85 | 0.79 | 0.87 | 0.96 |
| 4.85 | 0.76 | 1.02 | 0.85 | 0.93 | 0.94 | 1.02 |
| 4.95 | 0.94 | 1.16 | 0.82 | 0.78 | 0.86 | 0.96 |
| 5.05 | 0.83 | 1.14 | 0.81 | 0.82 | 0.90 | 0.98 |
| 5.15 | 0.85 | 1.06 | 0.90 | 0.76 | 0.84 | 0.94 |
| 5.25 | 0.87 | 1.09 | 0.92 | 0.77 | 0.81 | 0.89 |
| 5.35 | 0.95 | 1.13 | 0.89 | 0.88 | 0.83 | 0.90 |
| 5.45 | 0.98 | 1.03 | 0.97 | 0.87 | 0.89 | 0.84 |
| 5.55 | 0.88 | 0.98 | 0.96 | 0.98 | 0.80 | 0.84 |
| 5.65 | 0.84 | 1.05 | 1.07 | 0.99 | 0.95 | 0.90 |
| 5.75 | 0.85 | 1.07 | 1.09 | 1.05 | 0.86 | 0.89 |
| 5.85 | 0.96 | 1.03 | 1.08 | 1.00 | 0.90 | 0.93 |
| 5.95 | 0.80 | 1.01 | 1.07 | 1.01 | 0.91 | 0.90 |

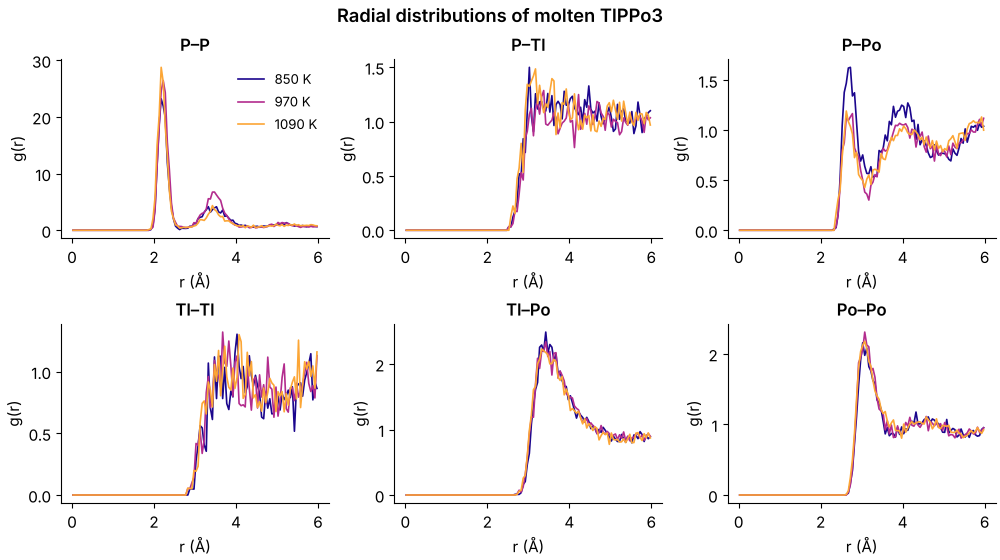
The radial distribution of each pair of elements in molten TlPPo3, at 850, 970 and 1090 K.

The number of neighbours is the integral of 4πr²ρ g(r) out to the minimum after the first peak, on the finer steps. A peak under 0.8 doesn't count, and a pair is left out unless g(r), smoothed, then falls to under 1 and under 0.6 of the peak within the range gathered.

| T (K) | Pair | Peak (Å) | Height | Minimum (Å) | Of the second round the first | Of the first round the second |
| --- | --- | --- | --- | --- | --- | --- |
| 850 | P–P | 2.18 | 23.2 | 2.70 | 1.93 | 1.93 |
| 970 | P–P | 2.23 | 26.4 | 2.80 | 2.26 | 2.26 |
| 1090 | P–P | 2.18 | 28.8 | 2.75 | 2.11 | 2.11 |
| 850 | P–Po | 2.73 | 1.6 | 3.30 | 1.24 | 0.41 |
| 970 | P–Po | 2.78 | 1.2 | 3.20 | 0.80 | 0.27 |
| 1090 | P–Po | 2.62 | 1.2 | 3.10 | 0.69 | 0.23 |
| 850 | Tl–Po | 3.43 | 2.5 | 5.20 | 9.27 | 3.09 |
| 970 | Tl–Po | 3.43 | 2.3 | 5.50 | 10.66 | 3.55 |
| 1090 | Tl–Po | 3.33 | 2.2 | 5.30 | 9.10 | 3.03 |
| 850 | Po–Po | 3.03 | 2.2 | 3.80 | 2.75 | 2.75 |
| 970 | Po–Po | 3.08 | 2.3 | 5.25 | 8.22 | 8.22 |
| 1090 | Po–Po | 3.08 | 2.2 | 5.50 | 9.18 | 9.18 |

The same integral, out to about a covalent bond's length, shows bonds between elements that were given negative nominal charges, which those charges don't allow for. The crystal's are counted for as many atoms. All runs began from one melt, so any beyond the crystal's may have formed while that was made.

| T (K) | Pair | Within (Å) | Bonds in the box |
| --- | --- | --- | --- |
| crystal at rest | Po–Po | 3.20 | 27.0 |
| 850 | Po–Po | 3.20 | 42.2 |
| 970 | Po–Po | 3.20 | 45.4 |
| 1090 | Po–Po | 3.20 | 43.8 |

### Diffusion

The mean squared displacement of P, in Å²:

| Time (ps) | 850 K | 970 K | 1090 K |
| --- | --- | --- | --- |
| 0.1 | 0.24 | 0.27 | 0.38 |
| 0.2 | 0.43 | 0.54 | 0.89 |
| 0.3 | 0.57 | 0.78 | 1.37 |
| 0.5 | 0.87 | 1.20 | 2.22 |
| 0.8 | 1.32 | 1.84 | 3.36 |
| 1.1 | 1.77 | 2.45 | 4.41 |
| 1.7 | 2.66 | 3.59 | 6.39 |
| 2.5 | 3.81 | 4.97 | 9.19 |
| 3.8 | 5.82 | 6.90 | 13.25 |
| 5.0 | 7.96 | 8.62 | 16.53 |
| 6.2 | 9.50 | 9.92 | 19.47 |
| 7.5 | 11.51 | 11.13 | 23.59 |
| 8.8 | 13.10 | 12.37 | 26.76 |
| 10.0 | 15.24 | 12.26 | 28.83 |

The mean squared displacement of Tl, in Å²:

| Time (ps) | 850 K | 970 K | 1090 K |
| --- | --- | --- | --- |
| 0.1 | 0.10 | 0.11 | 0.13 |
| 0.2 | 0.36 | 0.38 | 0.45 |
| 0.3 | 0.70 | 0.74 | 0.87 |
| 0.5 | 1.42 | 1.49 | 1.78 |
| 0.8 | 2.53 | 2.63 | 3.21 |
| 1.1 | 3.64 | 3.75 | 4.70 |
| 1.7 | 5.77 | 5.91 | 7.68 |
| 2.5 | 8.50 | 8.73 | 11.53 |
| 3.8 | 12.64 | 12.89 | 17.54 |
| 5.0 | 16.65 | 17.12 | 23.29 |
| 6.2 | 20.52 | 21.28 | 28.27 |
| 7.5 | 24.81 | 25.56 | 34.05 |
| 8.8 | 27.85 | 29.93 | 39.97 |
| 10.0 | 31.50 | 33.47 | 45.20 |

The mean squared displacement of Po, in Å²:

| Time (ps) | 850 K | 970 K | 1090 K |
| --- | --- | --- | --- |
| 0.1 | 0.10 | 0.10 | 0.12 |
| 0.2 | 0.32 | 0.34 | 0.41 |
| 0.3 | 0.58 | 0.62 | 0.75 |
| 0.5 | 1.12 | 1.23 | 1.53 |
| 0.8 | 1.95 | 2.17 | 2.80 |
| 1.1 | 2.78 | 3.11 | 4.11 |
| 1.7 | 4.36 | 4.99 | 6.77 |
| 2.5 | 6.37 | 7.40 | 10.35 |
| 3.8 | 9.48 | 11.11 | 16.17 |
| 5.0 | 12.44 | 14.55 | 21.71 |
| 6.2 | 15.02 | 17.47 | 27.08 |
| 7.5 | 18.02 | 20.74 | 32.50 |
| 8.8 | 21.10 | 23.84 | 38.27 |
| 10.0 | 23.99 | 26.49 | 43.23 |

D is a sixth of the slope between a tenth and four tenths of the run, with an error from resampling the atoms. The table has it in 10⁻⁵ cm²/s, which is a tenth of an Å²/ps.

| Element | 850 K | 970 K | 1090 K |
| --- | --- | --- | --- |
| P | 2.48 ± 0.28 | 1.68 ± 0.14 | 4.41 ± 0.68 |
| Tl | 5.10 ± 0.61 | 5.54 ± 0.60 | 7.43 ± 1.22 |
| Po | 3.87 ± 0.30 | 4.22 ± 0.28 | 7.28 ± 0.61 |

### Viscosity

The viscosity is V/kT times the integral of a shear stress's correlation with itself. Five independent shear stresses were followed, each in two halves of the run, and the error is the standard error of those ten. The table has the integral in mPa s against its upper limit.

| Limit (ps) | 850 K | 970 K | 1090 K |
| --- | --- | --- | --- |
| 0.2 | 0.81 ± 0.03 | 0.76 ± 0.08 | 0.64 ± 0.08 |
| 0.4 | 0.89 ± 0.07 | 0.82 ± 0.12 | 0.70 ± 0.13 |
| 0.6 | 0.93 ± 0.11 | 0.80 ± 0.12 | 0.74 ± 0.17 |
| 0.8 | 0.99 ± 0.13 | 0.78 ± 0.13 | 0.81 ± 0.20 |
| 1.0 | 0.96 ± 0.17 | 0.75 ± 0.17 | 0.87 ± 0.21 |
| 1.2 | 0.98 ± 0.18 | 0.78 ± 0.22 | 0.91 ± 0.19 |
| 1.4 | 0.91 ± 0.20 | 0.81 ± 0.22 | 0.92 ± 0.18 |
| 1.6 | 0.91 ± 0.22 | 0.87 ± 0.26 | 0.92 ± 0.17 |
| 1.8 | 0.91 ± 0.22 | 0.87 ± 0.27 | 0.89 ± 0.17 |
| 2.0 | 0.95 ± 0.21 | 0.80 ± 0.27 | 0.87 ± 0.17 |
| 2.2 | 0.84 ± 0.23 | 0.90 ± 0.30 | 0.85 ± 0.19 |
| 2.4 | 0.87 ± 0.26 | 0.87 ± 0.31 | 0.80 ± 0.19 |
| 2.6 | 0.99 ± 0.29 | 0.81 ± 0.32 | 0.79 ± 0.18 |
| 2.8 | 0.95 ± 0.29 | 0.80 ± 0.32 | 0.77 ± 0.21 |
| 3.0 | 0.99 ± 0.31 | 0.92 ± 0.36 | 0.77 ± 0.22 |
| 3.2 | 0.95 ± 0.31 | 0.99 ± 0.37 | 0.76 ± 0.22 |
| 3.4 | 1.00 ± 0.37 | 0.92 ± 0.38 | 0.71 ± 0.23 |
| 3.6 | 0.98 ± 0.37 | 0.82 ± 0.35 | 0.71 ± 0.23 |
| 3.8 | 0.99 ± 0.39 | 0.82 ± 0.36 | 0.71 ± 0.23 |
| 4.0 | 0.98 ± 0.43 | 0.82 ± 0.35 | 0.63 ± 0.23 |

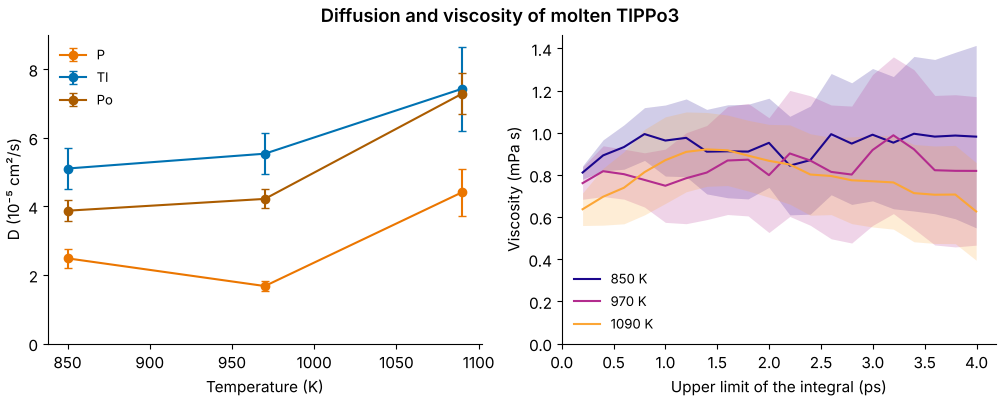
Each element's diffusion coefficient in molten TlPPo3 against temperature (left), and the Green–Kubo integral of its shear stress with its standard error (right). Its noise grows with the limit, so a viscosity is read from the first stretch that rises by under 15%, if there is one, and leaves out any later drift.

Noise grows with the limit, so the value taken is the mean over the first stretch, from 0.6, 1, 1.4 or 2 ps to twice that, in which the integral rises by under 15%. Half that stretch's change is added to its error in quadrature. Failing such a stretch the last is used, and gives only a lower limit if the rise is larger than the error. At 850 K it is 0.97 ± 0.15 mPa s, from 0.6 to 1.2 ps. At 970 K it is 0.78 ± 0.16 mPa s, from 0.6 to 1.2 ps. At 1090 K it is 0.90 ± 0.18 mPa s, from 1 to 2 ps.

## Surface energies, cleavage and equilibrium shape of TlPPo₃, polymorph S3

### Set-up

The slabs are cut from polymorph S3, as DFT relaxed it. Miller indices refer to the conventional P1 cell with a = 6.478, b = 13.520 and c = 16.587 Å, α = 93.1°, β = 99.0° and γ = 102.7°.

A face's energy γ is what it costs to make a unit of its area, found from a slab with two faces: γ = (E_slab − N e_crystal)/2A, where the slab has N atoms and A is the area of one side. It sets which faces a crystal shows, where it cleaves, and how much small particles or thin films pay for their surface.

The many faces and cuts are ranked first in PET-MAD, an open machine-learned potential trained on r²SCAN, with the D3 dispersion correction added. The faces tried are the lattice's densest planes and those whose planes of atoms lie furthest apart. Each is cut between every two planes of atoms, through a plane whose atoms can be shared between the two sides, and along the path that breaks the weakest bonds, which needn't be flat. Every slab has the crystal's own composition. The lowest cuts are relaxed with their middle held, first in their own symmetry and then after a random shake of 0.1 Å.

### The ranking in PET-MAD

| Face | Spacing of lattice planes (Å) | Widest empty space between planes of atoms (Å) | Faces of its kind, with their opposites |
| --- | --- | --- | --- |
| (001) | 16.32 | 2.82 | 2 |
| (010) | 13.13 | 2.10 | 2 |
| (0 1 −1) | 10.73 | 1.04 | 2 |
| (011) | 9.80 | 1.13 | 2 |
| (0 1 −2) | 7.24 | 0.80 | 2 |
| (012) | 6.66 | 0.61 | 2 |
| (0 2 −1) | 6.30 | 0.81 | 2 |
| (100) | 6.22 | 0.97 | 2 |
| (1 −1 0) | 6.21 | 0.49 | 2 |
| (1 0 −1) | 6.18 | 0.49 | 2 |
| (021) | 5.90 | 1.08 | 2 |

For the cuts that were relaxed the program returned the following, with energies in J/m². Each relaxation has at most 90 steps, and a shake is kept only if it gains over 0.02 J/m² and 4%. A result is rejected if an atom moves over 3 Å, atoms come too close, the slab swells by 2.4 Å or its surface energy falls below −0.03 J/m², which may also drop a real reconstruction. Broken bonds are counted for one surface cell, whose area is given. A bond's cutoff is put in the widest gap among that pair's distances in the crystal, between 1.15 and 1.4 times the shortest, which gives 2.76 Å for P–P, 3.57 Å for P–Po, 4.00 Å for Po–Po and 4.06 Å for Tl–Po.

| Face | Atoms | Area (Å²) | Like sides | Broken bonds | Largest move (Å) | As cut | Relaxed | Shaken |
| --- | --- | --- | --- | --- | --- | --- | --- | --- |
| (001) | 40 | 85.4 | no | 4 Tl–Po, 4 Po–Po | 0.85 | 0.267 | 0.238 | 0.238 |
| (001) | 80 | 170.9 | no | 10 Tl–Po, 8 Po–Po | 0.89 | 0.294 | 0.260 | 0.260 |
| (001) | 80 | 170.9 | no | 10 Tl–Po, 8 Po–Po | 0.90 | 0.297 | 0.261 | 0.261 |
| (001) | 40 | 85.4 | no | 6 Tl–Po, 4 Po–Po | 0.85 | 0.326 | 0.284 | 0.284 |
| (010) | 40 | 106.1 | no | 2 P–Po, 2 Po–Po, 7 Tl–Po | 0.78 | 0.340 | 0.293 | 0.293 |
| (021) | 160 | 472.1 | no | 29 Tl–Po, 18 Po–Po, 6 P–Po | 1.41 | 0.359 | 0.294 | 0.293 |
| (010) | 80 | 212.3 | no | 4 P–Po, 4 Po–Po, 15 Tl–Po | 1.29 | 0.367 | 0.297 | 0.297 |
| (0 1 −1) | 80 | 129.9 | no | 4 Po–Po, 8 Tl–Po, 3 P–Po | 1.99 | 0.366 | 0.297 | 0.297 |
| (021) | 160 | 472.1 | no | 29 Tl–Po, 18 Po–Po, 6 P–Po | 1.15 | 0.361 | 0.303 | 0.299 |
| (021) | 80 | 236.1 | no | 14 Tl–Po, 9 Po–Po, 3 P–Po | 0.70 | 0.359 | 0.306 | 0.306 |
| (021) | 80 | 236.1 | no | 15 Tl–Po, 3 P–Po, 9 Po–Po | 0.88 | 0.360 | 0.306 | 0.306 |
| (0 1 −1) | 160 | 259.9 | no | 10 Po–Po, 16 Tl–Po, 6 P–Po | 1.54 | 0.389 | 0.308 | 0.308 |
| (0 1 −1) | 160 | 259.9 | no | 16 Tl–Po, 8 Po–Po, 6 P–Po | 1.22 | 0.387 | 0.314 | 0.314 |
| (011) | 80 | 142.3 | no | 10 Tl–Po, 6 Po–Po, 2 P–Po | 0.60 | 0.363 | 0.314 | 0.314 |
| (0 1 −1) | 160 | 259.9 | no | 16 Tl–Po, 8 Po–Po, 6 P–Po | 1.28 | 0.388 | 0.315 | 0.315 |
| (011) | 80 | 142.3 | no | 3 P–Po, 11 Tl–Po, 4 Po–Po | 1.49 | 0.388 | 0.315 | 0.314 |
| (010) | 40 | 106.1 | no | 2 P–Po, 2 Po–Po, 8 Tl–Po | 0.98 | 0.363 | 0.316 | 0.316 |
| (010) | 40 | 106.1 | no | 1 P–Po, 3 Po–Po, 6 Tl–Po | 0.79 | 0.363 | 0.316 | 0.316 |
| (012) | 160 | 418.7 | no | 31 Tl–Po, 10 P–Po, 12 Po–Po | 2.25 | 0.414 | 0.318 | 0.318 |
| (012) | 160 | 418.7 | no | 32 Tl–Po, 10 P–Po, 12 Po–Po | 2.39 | 0.419 | 0.319 | 0.319 |
| (012) | 160 | 418.7 | no | 31 Tl–Po, 10 P–Po, 12 Po–Po | 2.17 | 0.415 | 0.320 | 0.320 |
| (011) | 80 | 142.3 | no | 5 Po–Po, 9 Tl–Po, 3 P–Po | 1.30 | 0.414 | 0.320 | 0.320 |
| (011) | 160 | 284.6 | no | 19 Tl–Po, 10 Po–Po, 6 P–Po | 2.41 | 0.421 | 0.324 (cut to 40 steps, as more were rejected) | rejected |
| (012) | 80 | 209.3 | no | 15 Tl–Po, 5 P–Po, 6 Po–Po | 1.60 | 0.409 | 0.325 | 0.324 |
| (011) | 80 | 142.3 | no | 7 Po–Po, 9 Tl–Po, 1 P–Po | 0.78 | 0.381 | 0.327 | 0.327 |
| (010) | 40 | 106.1 | no | 9 Tl–Po, 1 P–Po, 3 Po–Po | 1.20 | 0.396 | 0.327 | 0.327 |
| (0 1 −2) | 80 | 192.6 | no | 6 Po–Po, 12 Tl–Po, 5 P–Po | 1.13 | 0.419 | 0.331 | 0.331 |
| (0 1 −2) | 80 | 192.6 | no | 13 Tl–Po, 6 Po–Po, 5 P–Po | 1.38 | 0.427 | 0.331 | 0.329 |
| (0 2 −1) | 80 | 221.4 | no | 7 P–Po, 12 Tl–Po, 5 Po–Po | 1.32 | 0.422 | 0.331 | 0.331 |
| (0 2 −1) | 80 | 221.4 | no | 15 Tl–Po, 3 P–Po, 8 Po–Po | 1.01 | 0.426 | 0.340 | 0.340 |
| (0 2 −1) | 160 | 442.7 | no | 31 Tl–Po, 6 P–Po, 16 Po–Po | 1.03 | 0.428 | 0.341 | 0.341 |
| (0 2 −1) | 160 | 442.7 | no | 31 Tl–Po, 6 P–Po, 16 Po–Po | 1.03 | 0.429 | 0.341 | 0.341 |
| (0 1 −2) | 80 | 192.6 | no | 12 Tl–Po, 8 Po–Po, 3 P–Po | 1.53 | 0.419 | 0.343 | 0.343 |
| (0 1 −2) | 80 | 192.6 | no | 11 Tl–Po, 8 Po–Po, 3 P–Po | 0.73 | 0.426 | 0.344 | 0.344 |
| (0 1 −1) | 80 | 129.9 | no | 6 Po–Po, 2 P–Po, 8 Tl–Po | 0.87 | 0.393 | 0.346 | 0.346 |
| (1 −1 0) | 80 | 224.4 | no | 10 Tl–Po, 14 Po–Po, 2 P–P | 2.59 | 0.489 | 0.384 | 0.384 |
| (0 1 −1) | 80 | 129.9 | no | 10 Tl–Po, 6 Po–Po, 1 P–Po | 0.64 | 0.446 | 0.386 | 0.386 |
| (100) | 80 | 223.9 | no | 10 Tl–Po, 13 Po–Po, 2 P–P | 2.18 | 0.483 | 0.387 | 0.387 |
| (1 0 −1) | 80 | 225.5 | no | 9 Tl–Po, 1 P–Po, 15 Po–Po, 2 P–P | 1.63 | 0.533 | 0.389 | 0.389 |
| (1 −1 0) | 80 | 224.4 | no | 10 Tl–Po, 13 Po–Po, 2 P–P | 2.09 | 0.482 | 0.391 | 0.391 |
| (100) | 80 | 223.9 | no | 11 Tl–Po, 13 Po–Po, 2 P–P | 2.12 | 0.494 | 0.394 | 0.394 |
| (1 0 −1) | 80 | 225.5 | no | 12 Tl–Po, 2 P–Po, 14 Po–Po, 2 P–P | 2.57 | 0.544 | 0.396 | 0.389 |
| (1 0 −1) | 160 | 451.0 | no | 24 Tl–Po, 4 P–Po, 28 Po–Po, 4 P–P | 2.56 | 0.544 | 0.396 | 0.389 |
| (100) | 80 | 223.9 | no | 16 Tl–Po, 2 P–P, 12 Po–Po | 1.25 | 0.489 | 0.400 | 0.400 |
| (1 −1 0) | 80 | 224.4 | no | 11 Tl–Po, 12 Po–Po, 1 P–Po, 2 P–P | 1.06 | 0.515 | 0.401 | 0.401 |
| (1 0 −1) | 160 | 451.0 | no | 22 Tl–Po, 30 Po–Po, 2 P–Po, 4 P–P | 1.81 | 0.546 | 0.406 | 0.406 |
| (100) | 160 | 447.9 | no | 32 Tl–Po, 4 P–P, 24 Po–Po | 1.29 | 0.499 | 0.407 | 0.407 |
| (1 −1 0) | 80 | 224.4 | no | 13 Tl–Po, 13 Po–Po, 1 P–Po, 2 P–P | 1.04 | 0.513 | 0.416 | 0.416 |
| (100) | 80 | 223.9 | no | 14 Tl–Po, 14 Po–Po, 1 P–Po, 2 P–P | 2.57 | 0.543 | 0.418 | 0.417 |
| (1 0 −1) | 80 | 225.5 | no | 15 Tl–Po, 15 Po–Po, 1 P–Po, 2 P–P | 1.41 | 0.541 | 0.430 | 0.430 |
| (1 0 −1) | 80 | 225.5 | no | 15 Po–Po, 13 Tl–Po, 1 P–Po, 2 P–P | 1.25 | 0.524 | 0.438 (cut to 40 steps, as more were rejected) | rejected |

A face's best cut is its lowest, though a tie within 5% goes to one with like sides, and then to the one with fewest atoms.

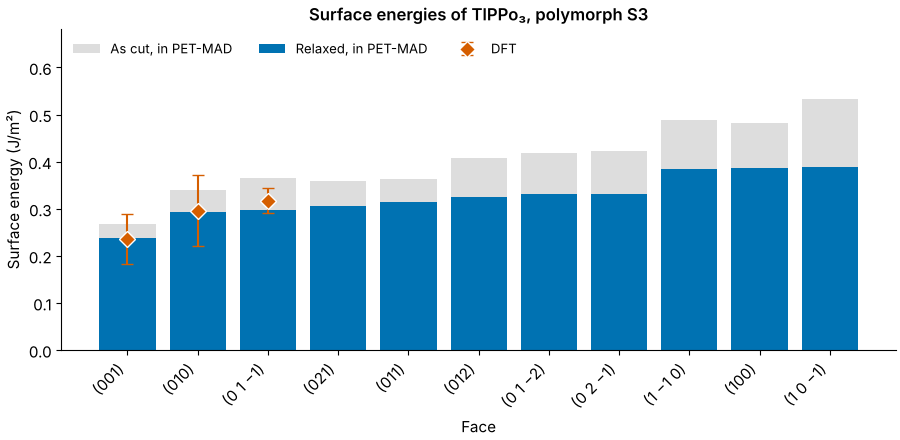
The energy of each face's best cut, before and after relaxing in PET-MAD, and in DFT for the faces that were run there, with their numerical errors where those are larger than the markers.

### The equilibrium shape

By Wulff's construction, the shape of least surface energy for its volume has each face at a distance from the centre in proportion to its γ. A face whose plane lies outside the others' doesn't appear. Where a slab's sides differ, both get their mean energy.

| Face | γ (J/m²) | Share of the area |
| --- | --- | --- |
| (001) | 0.238 | 31% |
| (010) | 0.293 | 15% |
| (0 1 −1) | 0.297 | 13% |
| (021) | 0.306 | 7% |
| (011) | 0.314 | 4% |
| (012) | 0.325 | none |
| (0 1 −2) | 0.331 | none |
| (0 2 −1) | 0.331 | none |
| (1 −1 0) | 0.384 | 13% |
| (100) | 0.387 | 8% |
| (1 0 −1) | 0.389 | 9% |

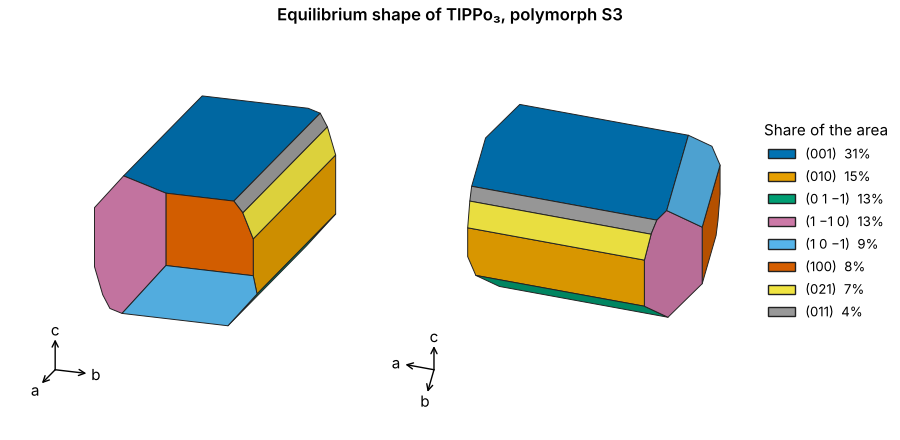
The equilibrium shape by Wulff's construction from PET-MAD's surface energies, seen from two directions. Faces that symmetry makes equal share a colour with their opposites, and the arrows are the cell's edges.

The mean over the area is Σ share × γ = 0.306 J/m², and the faces' spread about it is 19% of that. With the distances in units of γ, the shape has an area of 1.79 and a volume of 0.1827, so its shape factor A/V^(2/3) is 5.56, against (36π)^(1/3) = 4.84 for a sphere. The crystal has 34.84 Å³ an atom, so a particle whose volume is that of a cube of side L has a surface energy per atom of 19.11 meV/Å² × 5.56 × 34.84 Å³/L, which is 74 meV for 5 nm, 19 meV for 20 nm and 4 meV for 100 nm.

### Slabs in DFT

The faces (001), (010) and (0 1 −1) are calculated in r²SCAN+rVV10, in VASP with a 600 eV cutoff. As it is calculated here, without spin or U, the crystal is a metal, so its levels are smeared by a Gaussian of 0.1 eV, and the energies used are energy(sigma->0). Each run starts from PET-MAD's slab. After each DFT point, the next geometry is the least of PET-MAD's energy with its slope corrected to DFT's forces, within 0.2 Å.

#### The (001) face

The slab has 40 atoms in 1 repeat of the crystal, and as cut is 13.5 Å thick between its outermost atoms, with 14.4 Å of vacuum. Its surface cell is 6.478 by 13.520 Å at 102.7°, with an area of 85.43 Å², and its k-mesh is 8×4×1. The cut breaks 4 Tl–Po bonds and 4 Po–Po bonds in each surface cell. Its two sides differ, so a dipole correction is applied, and the energy is the mean of the two. The 13 atoms nearest the middle are held.

The crystal itself is calculated first, in a cell with the same surface vectors and a 8×4×3 mesh, so that errors of the mesh cancel. VASP printed:

```
  FREE ENERGIE OF THE ION-ELECTRON SYSTEM (eV)
  ---------------------------------------------------
  free  energy   TOTEN  =     -1904.07776781 eV

  energy  without entropy=    -1904.01180390  energy(sigma->0) =    -1904.04478586

 POSITION                                       TOTAL-FORCE (eV/Angst)
 -----------------------------------------------------------------------------------
      0.11377      3.06752      8.73067         0.111938      0.043767      0.031812
      0.73712      8.59228      7.52950        -0.071895     -0.099124      0.030259
     -0.89238      9.66383      8.50385         0.100823      0.009396      0.067191
      1.75813      2.06677      7.71250        -0.046678      0.153652     -0.183144
      3.39134      3.06488      8.72587         0.023065      0.176589     -0.024093
     -2.53363      8.65574      7.50410        -0.017342     -0.037963      0.086493
      2.33111      9.72874      8.48766         0.016549      0.052132     -0.057459
     -1.48235      1.96145      7.76517        -0.016044     -0.006045     -0.076799
     -0.08520      7.36154      1.58164         0.005568      0.002157     -0.017400
      1.98969     12.16041      6.32236         0.114587     -0.005553     -0.012242
      1.07544      0.86614      1.40984         0.063779      0.066530      0.020680
     -1.51076     -0.42288      9.98979         0.024561      0.049766      0.002217
      3.17599      6.22697      4.60514        -0.030702     -0.033756      0.023769
     -2.04462      5.82014     11.58721         0.017952     -0.027679     -0.025738
      1.48466     -0.27273      4.57163         0.005839     -0.078879      0.031516
      1.58258     -0.84873     11.76194        -0.038982      0.023563     -0.034726
      2.98783      2.08199     14.71100        -0.078549      0.282861      0.010731
     -0.42660      5.48153     14.83602         0.068828     -0.007135      0.059646
     -0.02108      2.57363     11.50874        -0.030364     -0.040327      0.047953
      0.96493      9.30107      4.76423         0.012202      0.097915     -0.039685
      1.57954      4.31642      2.00792        -0.002924     -0.204726      0.180526
      0.38986      5.84678      8.20932         0.108616     -0.047783     -0.013296
     -0.41667      8.59888     14.52431         0.033534      0.228232     -0.165293
     -0.36010     -1.24736     14.64416         0.019274      0.019329     -0.095928
     -0.59999      8.99647     11.28720        -0.233617     -0.028594      0.092376
      1.56878      3.11770      4.97397         0.204592      0.157808     -0.142238
      1.27029     10.71398      1.82676         0.015027     -0.087487      0.130600
      4.52844      0.23869      3.13595        -0.064839      0.130495      0.102519
     -0.26489      2.25633     14.71384         0.007194     -0.091011     -0.020758
     -3.66768      5.46373     14.70609        -0.054879      0.027874     -0.020097
      3.19791      2.44223     11.47250         0.035936     -0.085570     -0.015538
     -2.25311      9.53115      4.74414        -0.016200      0.089812     -0.134642
      4.81408      4.30178      2.01807         0.004138     -0.121311      0.205200
      3.64232      5.89977      8.10996        -0.060738     -0.043119     -0.006253
     -3.64176      8.80357     14.49809        -0.043407      0.031114     -0.069283
      2.88802     -0.94776     14.90485         0.015215     -0.362073      0.051222
     -3.91720      9.12051     11.23462         0.256476     -0.069860      0.008798
      4.86475      3.05503      4.98762        -0.176092     -0.007300     -0.147290
     -1.95448     10.46561      1.73067        -0.010984     -0.108548      0.052432
      1.99348     -0.69908      8.06955        -0.271457     -0.049149      0.065961
 -----------------------------------------------------------------------------------
    total drift:                                0.005970      0.006423     -0.004807
```

Its 40 atoms have −1904.0448 eV, or −47.60112 eV each, and its largest force is 0.366 eV/Å. Those leftover forces are taken off the slab's, and the work that they do is added back to its energy, so that only the face moves the atoms.

The slab's point 1:

```
       N       E                     dE             d eps       ncg     rms          rms(c)
DAV:   1    -0.190203740162E+04   -0.19020E+04   -0.11404E+01 17340   0.169E+01    0.296E+00
DAV:   2    -0.190159007047E+04    0.44733E+00   -0.10473E+01 20010   0.118E+01    0.250E+00
DAV:   3    -0.190145001824E+04    0.14005E+00   -0.76127E-01 19725   0.451E+00    0.253E+00
DAV:   4    -0.190149136213E+04   -0.41344E-01   -0.16412E-01 18975   0.141E+00    0.295E+00
DAV:   5    -0.190145818063E+04    0.33182E-01   -0.18269E-01 20100   0.261E+00    0.179E+00
DAV:   6    -0.190147678391E+04   -0.18603E-01   -0.10084E-01 19980   0.120E+00    0.131E+00
DAV:   7    -0.190147143197E+04    0.53519E-02   -0.13788E-02 18915   0.781E-01    0.113E+00
DAV:   8    -0.190147136808E+04    0.63890E-04   -0.69597E-03 19065   0.397E-01    0.742E-01
DAV:   9    -0.190147112173E+04    0.24636E-03   -0.19639E-03 19005   0.283E-01    0.561E-01
DAV:  10    -0.190147118575E+04   -0.64023E-04   -0.16612E-03 18570   0.235E-01    0.341E-01
DAV:  11    -0.190147136507E+04   -0.17932E-03   -0.73057E-04 19050   0.148E-01    0.210E-01
DAV:  12    -0.190147153055E+04   -0.16549E-03   -0.24242E-04 17820   0.664E-02    0.156E-01
DAV:  13    -0.190147162127E+04   -0.90711E-04   -0.32868E-04 18420   0.101E-01    0.337E-02
DAV:  14    -0.190147168520E+04   -0.63936E-04   -0.59525E-05 13020   0.409E-02    0.471E-02
DAV:  15    -0.190147175855E+04   -0.73345E-04   -0.76121E-05 10620   0.493E-02    0.102E-02
DAV:  16    -0.190147177849E+04   -0.19942E-04   -0.15452E-05  9360   0.247E-02    0.535E-03
DAV:  17    -0.190147182207E+04   -0.43578E-04   -0.17870E-05  8535   0.201E-02    0.349E-03
DAV:  18    -0.190147185979E+04   -0.37729E-04   -0.21068E-05  9705   0.180E-02    0.118E-02
DAV:  19    -0.190147187915E+04   -0.19357E-04   -0.62541E-06  8595   0.185E-02    0.937E-03
DAV:  20    -0.190147191190E+04   -0.32754E-04   -0.12528E-05  8835   0.183E-02    0.487E-03
DAV:  21    -0.190147192446E+04   -0.12556E-04   -0.63031E-06  8895   0.132E-02    0.233E-03
DAV:  22    -0.190147193678E+04   -0.12319E-04   -0.56174E-06  8685   0.117E-02    0.120E-03
DAV:  23    -0.190147194714E+04   -0.10357E-04   -0.73797E-06  9045   0.107E-02
   1 F= -.19014719E+04 E0= -.19014301E+04  d E =-.836025E-01

  FREE ENERGIE OF THE ION-ELECTRON SYSTEM (eV)
  ---------------------------------------------------
  free  energy   TOTEN  =     -1901.47194714 eV

  energy  without entropy=    -1901.38834460  energy(sigma->0) =    -1901.43014587

 dipolmoment           0.000000      0.000000      0.338136 electrons x Angstroem

 POSITION                                       TOTAL-FORCE (eV/Angst)
 -----------------------------------------------------------------------------------
      3.94442      8.65574     13.29426        -0.038352     -0.262776      0.140957
      0.73712      8.59228     13.31966        -0.125361     -0.145432     -0.029648
      1.75813      2.06677     13.50266        -0.027551     -0.044748     -0.108900
      4.99570      1.96145     13.55532        -0.018052     -0.197647     -0.050754
      2.33111      9.72874     14.27782        -0.003933      0.176538     -0.014794
     -0.89238      9.66383     14.29400         0.132672      0.114642      0.032371
      3.39134      3.06488     14.51603         0.010268      0.296723     -0.160911
      0.11377      3.06752     14.52083         0.087569      0.153183     -0.148510
      0.87436      0.83877      7.21552         0.041222      0.112784      0.036647
     -0.52426      7.46975      8.05802         0.012387     -0.097386     -0.059165
     -1.49225     12.75227     10.39890        -0.024793     -0.083613      0.058990
      2.37940      6.19984     10.70219        -0.002616     -0.032687     -0.032961
      1.98969     12.16041     12.11252         0.113661      0.140753      0.070812
      1.98598     12.76460     15.77995        -0.000175     -0.038050     -0.003937
      4.55240      5.67976     17.36287         0.016918     -0.001886     -0.086397
     -1.46447     12.16634     17.45470        -0.036136     -0.014939      0.075624
     -2.15156     10.45681      7.53015        -0.043085      0.029217      0.077819
      1.09203     10.82613      7.66780         0.065148     -0.090296      0.025361
      1.09428      4.31866      7.97078        -0.133409     -0.201573     -0.044448
      4.27146      4.62234      8.16047         0.127780     -0.008890     -0.040803
      4.47237      0.40401      8.98090        -0.060325      0.063355      0.145472
      4.07500      9.38528     10.60744        -0.042881      0.113753     -0.253724
      0.82149      9.41543     10.59630         0.021870      0.213273      0.037491
      1.38522      2.97398     10.85339         0.148540      0.135489     -0.103287
      4.66458      3.11802     10.90617        -0.090618     -0.074212     -0.073128
     -0.98783     12.48840     13.85971        -0.238205     -0.022068     -0.043616
      3.64232      5.89977     13.90012        -0.019734     -0.086893      0.059668
      0.38986      5.84678     13.99948         0.125239     -0.064925     -0.091463
      2.63506      9.00689     16.96010         0.176929     -0.072581     -0.012339
     -0.54250      8.88663     16.98375        -0.158901     -0.038676      0.091967
      3.27447      2.38617     17.17725        -0.054657     -0.091004      0.179961
      0.05533      2.47137     17.19598         0.033671     -0.004553      0.263540
      3.11562      8.53696     20.16888        -0.053180      0.062364     -0.020939
     -0.14582      8.32776     20.14894         0.035053      0.199240     -0.085930
      3.46271     11.66257     20.48805         0.078738      0.005378      0.031314
      3.10279      5.21125     20.40230        -0.052360     -0.045682      0.041771
      3.23479      1.81578     20.37312         0.045253      0.085584      0.039682
     -0.00007      1.94539     20.37539        -0.063003     -0.042776      0.039709
     -0.13787      5.23743     20.36140         0.118957     -0.135225      0.012894
      0.33627     11.90088     20.21462        -0.104545     -0.003757      0.003604
 -----------------------------------------------------------------------------------
    total drift:                                0.000219      0.000739     -0.002751
```

The slab's point 2, which is its lowest:

```
       N       E                     dE             d eps       ncg     rms          rms(c)
DAV:   1    -0.186230564867E+04   -0.18623E+04   -0.10481E+04 18300   0.494E+02    0.105E+01
DAV:   2    -0.189944837899E+04   -0.37143E+02   -0.36844E+02 18900   0.556E+01    0.288E+00
DAV:   3    -0.190143189865E+04   -0.19835E+01   -0.20180E+01 20220   0.156E+01    0.205E+00
DAV:   4    -0.190149646629E+04   -0.64568E-01   -0.69976E-01 19545   0.291E+00    0.176E+00
DAV:   5    -0.190149509144E+04    0.13749E-02   -0.70605E-02 20505   0.106E+00    0.131E+00
DAV:   6    -0.190149412755E+04    0.96389E-03   -0.42678E-02 19950   0.123E+00    0.427E-01
DAV:   7    -0.190149627365E+04   -0.21461E-02   -0.14191E-02 20265   0.599E-01    0.240E-01
DAV:   8    -0.190149643882E+04   -0.16517E-03   -0.18869E-03 18555   0.300E-01    0.170E-01
DAV:   9    -0.190149668081E+04   -0.24199E-03   -0.11374E-03 18555   0.219E-01    0.743E-02
DAV:  10    -0.190149680897E+04   -0.12816E-03   -0.30093E-04 18465   0.107E-01    0.494E-02
DAV:  11    -0.190149693569E+04   -0.12673E-03   -0.58147E-05 12720   0.477E-02    0.279E-02
DAV:  12    -0.190149707670E+04   -0.14101E-03   -0.54743E-05 13635   0.354E-02    0.112E-02
DAV:  13    -0.190149718717E+04   -0.11046E-03   -0.21414E-05 10260   0.267E-02    0.590E-03
DAV:  14    -0.190149728713E+04   -0.99964E-04   -0.15766E-05  9000   0.175E-02    0.484E-03
DAV:  15    -0.190149735993E+04   -0.72805E-04   -0.11603E-05  9480   0.153E-02    0.415E-03
DAV:  16    -0.190149743192E+04   -0.71984E-04   -0.12494E-05  9090   0.130E-02    0.252E-03
DAV:  17    -0.190149751210E+04   -0.80184E-04   -0.23281E-05  9720   0.150E-02    0.228E-03
DAV:  18    -0.190149753344E+04   -0.21335E-04   -0.44686E-06  9060   0.960E-03    0.176E-03
DAV:  19    -0.190149756010E+04   -0.26659E-04   -0.67932E-06  8445   0.104E-02    0.104E-03
DAV:  20    -0.190149756886E+04   -0.87633E-05   -0.32888E-06  8925   0.883E-03
   1 F= -.19014976E+04 E0= -.19014607E+04  d E =-.737700E-01

  FREE ENERGIE OF THE ION-ELECTRON SYSTEM (eV)
  ---------------------------------------------------
  free  energy   TOTEN  =     -1901.49756886 eV

  energy  without entropy=    -1901.42379888  energy(sigma->0) =    -1901.46068387

 dipolmoment           0.000000      0.000000      0.333086 electrons x Angstroem

 POSITION                                       TOTAL-FORCE (eV/Angst)
 -----------------------------------------------------------------------------------
      3.94442      8.65574     13.29426        -0.035676     -0.195224     -0.015493
      0.73712      8.59228     13.31966        -0.132843     -0.121464     -0.057694
      1.75813      2.06677     13.50266        -0.022953      0.010780     -0.103671
      4.99570      1.96145     13.55532        -0.016029     -0.160157     -0.031165
      2.33111      9.72874     14.27782         0.051644      0.149972      0.038919
     -0.89238      9.66383     14.29400         0.081473      0.101280      0.071424
      3.39134      3.06488     14.51603        -0.029586      0.236822      0.088930
      0.11377      3.06752     14.52083         0.108451      0.135772      0.087818
      0.71592      0.85088      7.09951         0.019621      0.027324      0.016439
     -0.42388      7.29983      7.89946        -0.023190      0.085887      0.070162
     -1.53730     12.78112     10.39485        -0.004762     -0.077330      0.002146
      2.45041      6.17499     10.61109         0.024380     -0.032849     -0.010182
      1.98969     12.16041     12.11252         0.116168      0.139946      0.075469
      1.98598     12.76460     15.77995        -0.010705     -0.036787     -0.009790
      4.51508      5.69381     17.37044        -0.007402     -0.012174     -0.033254
     -1.51614     12.13240     17.53566        -0.049107     -0.004042     -0.023956
     -2.12698     10.53330      7.55692         0.052629     -0.157174      0.019949
      1.11448     10.83677      7.61987        -0.027726     -0.178408      0.132073
      1.03955      4.15969      7.86508         0.144940     -0.032758      0.133998
      4.31868      4.51594      8.05646        -0.072456     -0.050813      0.101407
      4.45269      0.35832      8.99085        -0.026728      0.129880      0.119028
      4.07088      9.41907     10.51622        -0.018516     -0.010535     -0.047584
      0.81495      9.43491     10.61681         0.001159      0.032247     -0.158813
      1.42240      2.96783     10.85483         0.144389      0.147628     -0.126608
      4.71077      3.06979     10.93471        -0.154398      0.035655     -0.153194
     -0.98783     12.48840     13.85971        -0.238584     -0.044067      0.039791
      3.64232      5.89977     13.90012        -0.037354     -0.032242     -0.010565
      0.38986      5.84678     13.99948         0.114648     -0.108349     -0.102186
      2.61943      9.01123     16.96364         0.240469     -0.065380      0.021749
     -0.53932      8.88273     16.98925        -0.230437     -0.044267      0.108127
      3.26095      2.37328     17.26418         0.039863     -0.052467     -0.053633
      0.05438      2.46343     17.27966        -0.034677      0.002104      0.010794
      3.12522      8.54054     20.21827        -0.037291     -0.001344     -0.082541
     -0.13170      8.30241     20.17968         0.053230      0.135283     -0.140847
      3.50747     11.62554     20.61791         0.026012      0.015013     -0.034194
      3.16032      5.16842     20.53413         0.030063      0.029947     -0.010316
      3.26320      1.80011     20.43297        -0.007400      0.119439     -0.027039
      0.01667      1.91276     20.42475        -0.005814     -0.038760      0.002318
     -0.04486      5.19948     20.31948         0.010159      0.002135      0.023128
      0.36229     11.89064     20.20760        -0.035665     -0.080520      0.069055
 -----------------------------------------------------------------------------------
    total drift:                               -0.000792      0.002687     -0.002109
```

For each point the relaxation's driver returned the following. Its force is the largest on a free atom, after the crystal's are taken off.

| Point | Energy (eV) | Work added back (eV) | Largest force (eV/Å) | Surface energy (J/m²) | Expected further fall (J/m²) | Electronic cycles |
| --- | --- | --- | --- | --- | --- | --- |
| 1 | −1901.4301 | −0.0341 | 0.232 | 0.2420 | 0.0101 | 23 |
| 2 | −1901.4607 | −0.0691 | 0.132 | 0.2358 | 0.0041 | 20 |

At the lowest point, γ = (E_slab + W − N e_crystal)/2A = (−1901.4607 + (−0.0691) − 40 × (−47.60112))/(2 × 85.43) = 0.01472 eV/Å², or 0.236 J/m². PET-MAD gave 0.238. The largest force on a held atom is 0.25 eV/Å. The relaxation was stopped before it finished, and a further step is expected to gain 0.004 J/m², so this is an upper bound.

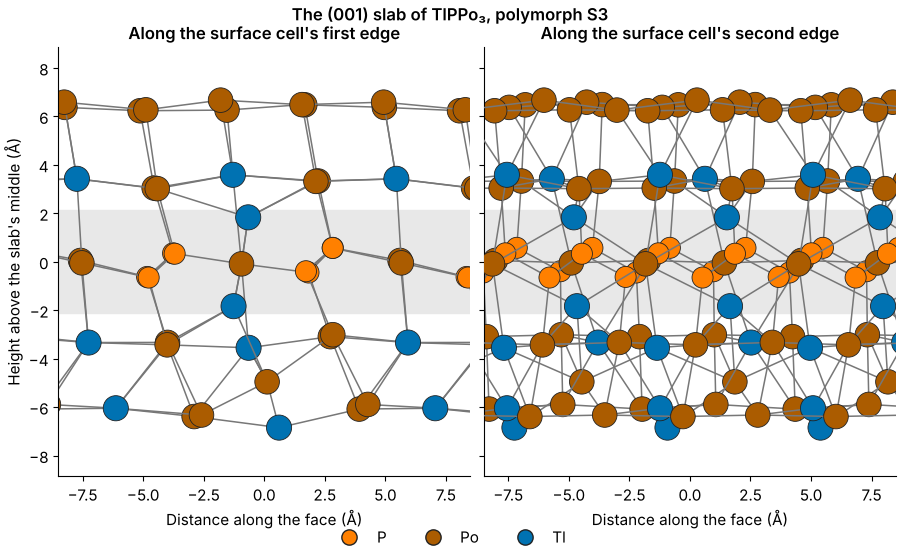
The (001) slab at its lowest point in DFT, seen edge on from two directions, with vacuum above and below. The grey band spans the atoms that were held where the crystal has them.

To test the thickness, the same cut is relaxed in PET-MAD with more repeats and a deeper skin of free atoms, in the cut's own symmetry. It returned:

| Atoms | Thickness (Å) | Energy (eV) | Crystal's energy per atom (eV) | γ (J/m²) |
| --- | --- | --- | --- | --- |
| 40 | 13.50 | −151.4296 | −3.849291 | 0.2384 |
| 80 | 29.81 | −305.4503 | −3.849291 | 0.2338 |
| 120 | 46.12 | −459.9258 | −3.849291 | 0.1865 |

The last repeat changes γ about as much as the one before, or more, so this test hasn't settled. The freed atoms may be relaxing as they would in the crystal, and not because of the face.

Once relaxed it has Po outermost on top and Tl and Po below. The atom that moved most is Tl 12, by 0.76 Å. The atoms are numbered in the order of VASP's output. In the table x and y lie in the face and z is the height above the slab's middle, all in Å. The move is from the atom's place in the crystal, and a positive outward move is away from the middle. Neighbours are counted out to the bonds' cutoffs.

| Atom | x | y | z | Move | Outward | Neighbours in the crystal, as cut and relaxed |
| --- | --- | --- | --- | --- | --- | --- |
| P 1 | 3.944 | 8.656 | −0.653 | held |  | 4, 4, 4 |
| P 2 | 0.737 | 8.592 | −0.628 | held |  | 4, 4, 4 |
| P 3 | 1.758 | 2.067 | −0.445 | held |  | 4, 4, 4 |
| P 4 | 4.996 | 1.961 | −0.392 | held |  | 3, 3, 3 |
| P 5 | 2.331 | 9.729 | 0.330 | held |  | 3, 3, 3 |
| P 6 | −0.892 | 9.664 | 0.346 | held |  | 4, 4, 4 |
| P 7 | 3.391 | 3.065 | 0.569 | held |  | 4, 4, 4 |
| P 8 | 0.114 | 3.068 | 0.573 | held |  | 4, 4, 4 |
| Tl 9 | 0.716 | 0.851 | −6.848 | 0.374 | +0.100 | 6, 4, 3 |
| Tl 10 | −0.424 | 7.300 | −6.048 | 0.630 | −0.528 | 7, 5, 6 |
| Tl 11 | −1.537 | 12.781 | −3.553 | 0.144 | −0.033 | 6, 6, 6 |
| Tl 12 | 2.450 | 6.175 | −3.336 | 0.759 | −0.216 | 7, 7, 8 |
| Tl 13 | 1.990 | 12.160 | −1.835 | held |  | 5, 5, 5 |
| Tl 14 | 1.986 | 12.765 | 1.832 | held |  | 5, 5, 5 |
| Tl 15 | 4.515 | 5.694 | 3.423 | 0.151 | −0.007 | 7, 7, 7 |
| Tl 16 | −1.516 | 12.132 | 3.588 | 0.238 | −0.016 | 6, 6, 7 |
| Po 17 | −2.127 | 10.533 | −6.391 | 0.189 | −0.036 | 7, 6, 6 |
| Po 18 | 1.114 | 10.837 | −6.328 | 0.198 | −0.003 | 6, 5, 5 |
| Po 19 | 1.040 | 4.160 | −6.082 | 0.566 | −0.067 | 7, 6, 6 |
| Po 20 | 4.319 | 4.516 | −5.891 | 0.594 | −0.248 | 6, 5, 5 |
| Po 21 | 4.453 | 0.358 | −4.957 | 0.156 | −0.065 | 7, 7, 6 |
| Po 22 | 4.071 | 9.419 | −3.431 | 0.191 | +0.018 | 7, 7, 8 |
| Po 23 | 0.815 | 9.435 | −3.331 | 0.210 | −0.062 | 7, 7, 7 |
| Po 24 | 1.422 | 2.968 | −3.093 | 0.228 | −0.091 | 6, 6, 6 |
| Po 25 | 4.711 | 3.070 | −3.013 | 0.220 | −0.157 | 6, 6, 6 |
| Po 26 | −0.988 | 12.488 | −0.088 | held |  | 8, 8, 8 |
| Po 27 | 3.642 | 5.900 | −0.047 | held |  | 6, 6, 6 |
| Po 28 | 0.390 | 5.847 | 0.052 | held |  | 4, 4, 5 |
| Po 29 | 2.619 | 9.011 | 3.016 | 0.138 | −0.061 | 6, 6, 7 |
| Po 30 | −0.539 | 8.883 | 3.042 | 0.156 | −0.088 | 6, 6, 6 |
| Po 31 | 3.261 | 2.373 | 3.317 | 0.093 | +0.002 | 7, 7, 7 |
| Po 32 | 0.054 | 2.463 | 3.332 | 0.135 | −0.019 | 7, 7, 7 |
| Po 33 | 3.125 | 8.541 | 6.271 | 0.397 | −0.070 | 6, 5, 5 |
| Po 34 | −0.132 | 8.302 | 6.232 | 0.433 | −0.135 | 6, 5, 5 |
| Po 35 | 3.507 | 11.626 | 6.670 | 0.520 | +0.184 | 6, 5, 5 |
| Po 36 | 3.160 | 5.168 | 6.587 | 0.459 | +0.038 | 6, 5, 5 |
| Po 37 | 3.263 | 1.800 | 6.485 | 0.400 | −0.068 | 6, 5, 5 |
| Po 38 | 0.017 | 1.913 | 6.477 | 0.451 | −0.079 | 6, 5, 5 |
| Po 39 | −0.045 | 5.199 | 6.372 | 0.565 | −0.307 | 6, 5, 5 |
| Po 40 | 0.362 | 11.891 | 6.260 | 0.753 | −0.487 | 6, 5, 5 |

These are the cut slab's bonds that have an atom within 2 Å of the outermost ones, with the same pairs of atoms after relaxing.

| Bond | Count | Mean and range as cut (Å) | Relaxed (Å) |
| --- | --- | --- | --- |
| Po–Po | 30 | 3.259 (3.02 to 3.67) | 3.265 (3.06 to 3.62) |
| Tl–Po | 19 | 3.599 (3.40 to 3.91) | 3.571 (3.28 to 4.22) |

The surface stress f is the face's pull on the crystal along it. VASP printed these stresses for the slab's lowest point and then for the crystal, where a negative one is tension. x and y are those of the coordinates above, in which the surface cell's edges are (6.478, 0.000) and (−2.981, 13.187) Å.

```
  Direction    XX          YY          ZZ          XY          YZ          ZX
  in kB       1.78153    -1.44378    -2.84927     0.14076     1.27149    -0.25353

  Direction    XX          YY          ZZ          XY          YZ          ZX
  in kB       5.09811    -4.25538    -7.79464     0.29477     1.50944    -0.05354
```

With the slab's cell of 2383.0 Å³, and the 1393.8 Å³ that its atoms fill in the crystal, f = −0.01 (σ_slab V_slab − σ_crystal V_crystal)/2A in N/m. So f_xx = −0.01 × (1.782 × 2383.0 − (5.098) × 1393.8)/(2 × 85.43) = 0.17 N/m, and likewise f_yy = −0.15 and f_xy = 0.00. Its principal values are −0.15 and 0.17 N/m. A positive value means that the face would shrink, and each is the mean of the slab's two sides.

At point 1, one step from the lowest, the slab's stress was:

```
  Direction    XX          YY          ZZ          XY          YZ          ZX
  in kB       2.53572    -0.99273     0.65528     0.00117     0.46460    -0.08162
```

That step changes a principal value by at most 0.10 N/m.

The error bar of this face's principal stresses, in N/m, is 0.103 for the last step. It leaves out the mesh, the thickness and the held atoms.

By Tersoff and Hamann's rule, an STM's current follows the density of the states between the Fermi level and the bias, at the tip. The tip is set to follow the density that those states have on average 2.5 Å above the outermost atom, or 8 times their largest near 5 Å if that is more. From VASP's partial densities the program returned:

| States | Window on the slab's zero (eV) | Levels in it | Density followed (e/Å³) | Lowest and highest tip (Å) | Corrugation (Å) |
| --- | --- | --- | --- | --- | --- |
| filled | −0.97 to −0.47 | 84 | 2.30e−04 | 1.45 and 3.16 | 1.71 |
| empty | −0.47 to 0.03 | 29 | 9.52e−05 | 1.67 and 3.22 | 1.55 |

The tip is kept between −2.0 and 5 Å. An image that rests on few levels depends on the k-mesh.

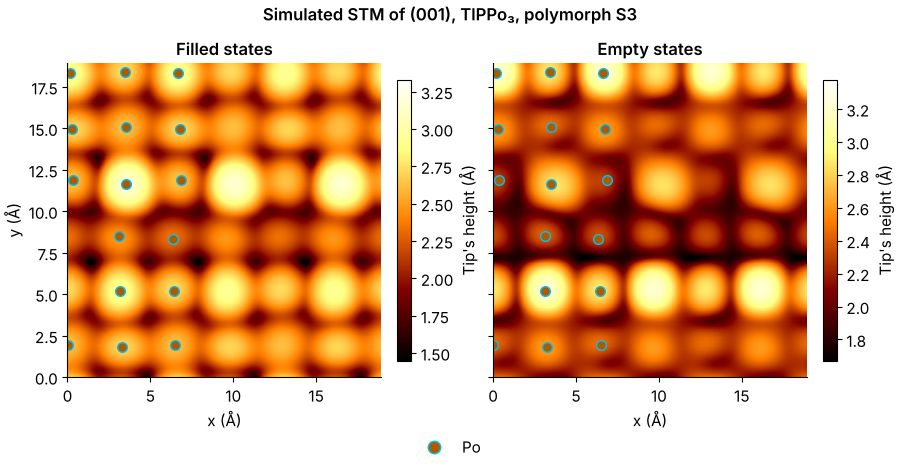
The (001) slab's upper side in a simulated constant-current STM, from its filled and empty states within 0.5 eV of the Fermi level. Heights are from the outermost atom, and the atoms within 1.2 Å of that are marked in the left half.

#### The (010) face

The slab has 40 atoms in 1 repeat of the crystal, and as cut is 11.4 Å thick between its outermost atoms, with 14.4 Å of vacuum. Its surface cell is 6.478 by 16.587 Å at 81.0°, with an area of 106.14 Å², and its k-mesh is 8×3×1. The cut breaks 2 P–Po bonds, 2 Po–Po bonds and 7 Tl–Po bonds in each surface cell. Its two sides differ, so a dipole correction is applied, and the energy is the mean of the two. The 19 atoms nearest the middle are held.

The crystal itself is calculated first, in a cell with the same surface vectors and a 8×3×4 mesh, so that errors of the mesh cancel. VASP printed:

```
  FREE ENERGIE OF THE ION-ELECTRON SYSTEM (eV)
  ---------------------------------------------------
  free  energy   TOTEN  =     -1904.07781749 eV

  energy  without entropy=    -1904.01185368  energy(sigma->0) =    -1904.04483559

 POSITION                                       TOTAL-FORCE (eV/Angst)
 -----------------------------------------------------------------------------------
      2.29597     16.56176     11.46081         0.111635     -0.028615      0.047081
      3.31888      0.66303      3.71978        -0.071999     -0.039309     -0.096552
      4.27113     16.17721      4.87696         0.101453     -0.066063      0.015179
      1.35858      1.09777     10.37008        -0.047036      0.197279      0.136648
      5.57354     16.56629     11.45774         0.023590      0.039375      0.174320
      0.04813      0.69420      3.78062        -0.017648     -0.089089     -0.030368
      7.49461     16.19934      4.94009         0.017160      0.062658      0.046100
     -1.88190      1.03558     10.27009        -0.016015      0.075405     -0.013357
      2.49655      6.47136      1.94351         0.005924      0.018109      0.000314
      4.57144      2.19542      7.16079         0.115347      0.011792     -0.006579
      0.67589      7.26216      8.59093         0.063550     -0.015061      0.068356
      0.67144     14.98481      8.10202         0.024707      0.002096      0.049962
      5.75775      3.35578      1.09382        -0.031016     -0.027327     -0.031203
      3.11889     12.75115      1.33533         0.018114      0.022715     -0.029659
      1.08511      4.00849      7.74976         0.005767     -0.038009     -0.075748
      3.76478     13.18084      7.84211        -0.038686      0.036714      0.020631
      5.17003     10.51586     11.03334        -0.079803      0.016048      0.282794
      4.73691      9.48494      1.29904         0.067897     -0.059187     -0.001499
      2.16112     13.74989     11.22631        -0.028817     -0.051574     -0.035688
      3.54668      3.48206      4.16945         0.012101      0.049330      0.094166
      1.17999      6.98617     12.08177        -0.003584     -0.199207     -0.187670
      5.55336     16.11699      1.04904         0.108168      0.008424     -0.049368
      4.74683     10.08400      4.37413         0.032642      0.184874      0.212327
      1.82210     10.27409      7.71211         0.018352      0.097143      0.009839
      4.56352     13.34402      4.47023        -0.233919     -0.094159     -0.020217
      1.16923      3.92186     11.16288         0.206168      0.156523      0.143795
      3.85205      6.53775      5.30425         0.014342     -0.138837     -0.075028
      4.12888      5.48535      8.12602        -0.065723     -0.088936      0.139539
      1.91731     10.52918     11.20719         0.008628      0.011893     -0.092688
      1.49583      9.61266      1.26928        -0.053966      0.022674      0.026424
      5.38011     13.77380     11.09213         0.037164      0.006740     -0.086838
      0.32864      3.52337      4.39667        -0.016196      0.142023      0.076746
      4.41452      6.97471     12.06813         0.004256     -0.216433     -0.101804
      2.32778     16.22083      1.09260        -0.061965      0.002974     -0.044023
      1.52174     10.12906      4.57552        -0.043110      0.072053      0.024823
      5.07022     10.04226      8.03457         0.014712     -0.084260     -0.355846
      1.24630     13.40786      4.58887         0.255321     -0.013985     -0.068306
     -2.01285      3.90246     11.10174        -0.176589      0.146812     -0.020775
      0.62728      6.61043      5.04804        -0.009959     -0.062699     -0.102893
      4.17568     16.87122      7.64918        -0.270967     -0.070904     -0.042934
 -----------------------------------------------------------------------------------
    total drift:                                0.001973      0.009958      0.001436
```

Its 40 atoms have −1904.0448 eV, or −47.60112 eV each, and its largest force is 0.366 eV/Å. Those leftover forces are taken off the slab's, and the work that they do is added back to its energy, so that only the face moves the atoms.

The slab's point 1:

```
       N       E                     dE             d eps       ncg     rms          rms(c)
DAV:   1    -0.189982507370E+04   -0.18998E+04   -0.88169E+00 11955   0.158E+01    0.246E+00
DAV:   2    -0.189979797819E+04    0.27096E-01   -0.10230E+00 14685   0.513E+00    0.267E+00
DAV:   3    -0.189980370291E+04   -0.57247E-02   -0.13886E-01 13995   0.158E+00    0.264E+00
DAV:   4    -0.189980121303E+04    0.24899E-02   -0.32260E-02 15315   0.735E-01    0.222E+00
DAV:   5    -0.189980139178E+04   -0.17874E-03   -0.58078E-02 13665   0.122E+00    0.181E-01
DAV:   6    -0.189980260917E+04   -0.12174E-02   -0.17752E-02 14235   0.564E-01    0.157E-01
DAV:   7    -0.189980309495E+04   -0.48579E-03   -0.15576E-03 13260   0.214E-01    0.128E-01
DAV:   8    -0.189980352407E+04   -0.42911E-03   -0.55787E-04 13590   0.127E-01    0.730E-02
DAV:   9    -0.189980416248E+04   -0.63841E-03   -0.25887E-04 12480   0.840E-02    0.349E-02
DAV:  10    -0.189980483800E+04   -0.67552E-03   -0.19472E-04 12405   0.515E-02    0.178E-02
DAV:  11    -0.189980534476E+04   -0.50676E-03   -0.11680E-04  7485   0.462E-02    0.129E-02
DAV:  12    -0.189980568172E+04   -0.33696E-03   -0.85126E-05  8205   0.301E-02    0.111E-02
DAV:  13    -0.189980605963E+04   -0.37791E-03   -0.14723E-04  7365   0.289E-02    0.719E-03
DAV:  14    -0.189980621349E+04   -0.15387E-03   -0.70922E-05  7785   0.248E-02    0.459E-03
DAV:  15    -0.189980631465E+04   -0.10115E-03   -0.73498E-05  7275   0.212E-02    0.375E-03
DAV:  16    -0.189980633892E+04   -0.24268E-04   -0.12179E-05  7155   0.143E-02    0.327E-03
DAV:  17    -0.189980636812E+04   -0.29206E-04   -0.16608E-05  6450   0.135E-02    0.250E-03
DAV:  18    -0.189980638271E+04   -0.14584E-04   -0.42771E-06  6510   0.114E-02    0.189E-03
DAV:  19    -0.189980640636E+04   -0.23653E-04   -0.36065E-06  5880   0.994E-03    0.144E-03
DAV:  20    -0.189980642908E+04   -0.22718E-04   -0.73939E-06  6510   0.924E-03    0.162E-03
DAV:  21    -0.189980645017E+04   -0.21091E-04   -0.33054E-06  5865   0.831E-03    0.882E-04
DAV:  22    -0.189980646860E+04   -0.18430E-04   -0.29792E-06  5985   0.710E-03    0.672E-04
DAV:  23    -0.189980647683E+04   -0.82300E-05   -0.23576E-06  6135   0.726E-03
   1 F= -.18998065E+04 E0= -.18997658E+04  d E =-.813044E-01

  FREE ENERGIE OF THE ION-ELECTRON SYSTEM (eV)
  ---------------------------------------------------
  free  energy   TOTEN  =     -1899.80647683 eV

  energy  without entropy=    -1899.72517248  energy(sigma->0) =    -1899.76582465

 dipolmoment           0.000000      0.000000     -0.687037 electrons x Angstroem

 POSITION                                       TOTAL-FORCE (eV/Angst)
 -----------------------------------------------------------------------------------
      3.33113      0.78011      7.32528        -0.026022      0.020143     -0.337215
      6.51563      0.79378      7.36465        -0.056031      0.039815     -0.377496
      4.26324     16.35053      8.47639         0.116553     -0.230360      0.178461
      4.91049      0.01787      8.59649        -0.060144      0.067111      0.030225
      4.59615      1.03558     13.75030        -0.021973      0.328556      0.322383
      1.35858      1.09777     13.85030        -0.116805      0.592347      0.657955
      2.99179      0.18118     14.93796        -0.096857     -0.178558     -0.111518
      6.19227      0.17665     14.94103         0.109418     -0.143639      0.029819
      4.57144      2.19542     10.64101         0.043596      0.344906     -0.135745
      1.08511      4.00849     11.22998        -0.000702     -0.052726     -0.310420
      3.76478     13.18084     11.32233        -0.024686     -0.077252     -0.133977
      7.14949     14.98481     11.58224         0.001646     -0.073449     -0.028112
      7.15393      7.26216     12.07115         0.047168      0.032673      0.043298
      3.02762      4.44795     17.55183        -0.063178     -0.099411     -0.179506
      7.06863     13.60472     17.77376        -0.012640      0.047955     -0.054817
      5.72728      7.46927     18.42595         0.017306      0.038334     -0.089295
      3.34049      3.51309      7.75329         0.096802     -0.113585      0.117643
      4.27474     10.40231      7.52822        -0.040248     -0.150388      0.146364
      6.61066      3.49503      7.87079        -0.105117      0.158422      0.153698
      4.23065     13.48449      7.82581        -0.116433      0.036951      0.155087
      7.25070     10.34627      8.07221         0.257064     -0.095941      0.065162
      7.40460     13.45743      8.21931         0.054858      0.003193      0.122940
      7.06902      6.81414      8.68863         0.059392      0.045059     -0.087382
      3.77089      6.73552      8.91165        -0.048232     -0.197574      0.067794
      1.59393      0.48612     11.12939        -0.156415     -0.232781     -0.342998
      1.82210     10.27409     11.19233         0.128616      0.194899      0.194658
      5.07022     10.04226     11.51478        -0.181646     -0.015231     -0.230626
      4.12888      5.48535     11.60624        -0.099905      0.053837     -0.076038
      5.17003     10.51586     14.51356        -0.015881      0.172635      0.222424
      5.38011     13.77380     14.57235         0.012759     -0.223585      0.108339
      4.46520      3.90246     14.58196        -0.071901      0.108834      0.051074
      1.16923      3.92186     14.64309         0.249960      0.064188      0.418579
      1.91731     10.52918     14.68741         0.123021      0.177596     -0.433046
      8.63917     13.74989     14.70653         0.038347     -0.241761     -0.086044
      4.42857      7.01257     15.37784        -0.028245     -0.264411     -0.018715
      1.19465      6.93482     15.69868        -0.019844     -0.222819     -0.104573
      6.14447      0.86284     17.46867         0.164783      0.055265     -0.061621
      2.94233      0.80416     17.48467        -0.147853      0.085058     -0.016800
      5.25799     10.64781     17.82667         0.071719      0.004246      0.107930
      2.08435     10.42283     17.75000        -0.082249     -0.058553      0.022110
 -----------------------------------------------------------------------------------
    total drift:                               -0.003350      0.003343      0.005041
```

The slab's point 2:

```
       N       E                     dE             d eps       ncg     rms          rms(c)
DAV:   1    -0.179928696305E+04   -0.17993E+04   -0.14428E+04 13440   0.600E+02    0.169E+01
DAV:   2    -0.188896241290E+04   -0.89675E+02   -0.89837E+02 13620   0.766E+01    0.648E+00
DAV:   3    -0.189938406278E+04   -0.10422E+02   -0.10763E+02 14355   0.242E+01    0.417E+00
DAV:   4    -0.190008139226E+04   -0.69733E+00   -0.76208E+00 13875   0.656E+00    0.361E+00
DAV:   5    -0.190009023959E+04   -0.88473E-02   -0.52928E-01 14565   0.163E+00    0.289E+00
DAV:   6    -0.190005713142E+04    0.33108E-01   -0.78075E-02 14250   0.870E-01    0.193E+00
DAV:   7    -0.190003574493E+04    0.21386E-01   -0.14478E-01 14145   0.145E+00    0.558E-01
DAV:   8    -0.190003931451E+04   -0.35696E-02   -0.20641E-02 14475   0.597E-01    0.524E-01
DAV:   9    -0.190003925515E+04    0.59359E-04   -0.60161E-03 13740   0.368E-01    0.254E-01
DAV:  10    -0.190003945852E+04   -0.20337E-03   -0.12560E-03 13920   0.157E-01    0.221E-01
DAV:  11    -0.190003942049E+04    0.38031E-04   -0.52935E-04 13455   0.108E-01    0.111E-01
DAV:  12    -0.190003946138E+04   -0.40893E-04   -0.16517E-04 12810   0.491E-02    0.514E-02
DAV:  13    -0.190003951252E+04   -0.51136E-04   -0.34468E-05  8655   0.246E-02    0.189E-02
DAV:  14    -0.190003954782E+04   -0.35304E-04   -0.27601E-05  9255   0.221E-02    0.142E-02
DAV:  15    -0.190003955934E+04   -0.11516E-04   -0.80491E-06  6630   0.179E-02
   1 F= -.19000396E+04 E0= -.19000078E+04  d E =-.635258E-01

  FREE ENERGIE OF THE ION-ELECTRON SYSTEM (eV)
  ---------------------------------------------------
  free  energy   TOTEN  =     -1900.03955934 eV

  energy  without entropy=    -1899.97603357  energy(sigma->0) =    -1900.00779645

 dipolmoment           0.000000      0.000000     -0.662382 electrons x Angstroem
```

The slab's point 3, which is its lowest:

```
       N       E                     dE             d eps       ncg     rms          rms(c)
DAV:   1    -0.185696689921E+04   -0.18570E+04   -0.64377E+03 13500   0.335E+02    0.109E+01
DAV:   2    -0.189677500753E+04   -0.39808E+02   -0.39528E+02 13590   0.458E+01    0.288E+00
DAV:   3    -0.190001467233E+04   -0.32397E+01   -0.32917E+01 14370   0.125E+01    0.229E+00
DAV:   4    -0.190013973625E+04   -0.12506E+00   -0.14988E+00 14025   0.290E+00    0.193E+00
DAV:   5    -0.190013989333E+04   -0.15708E-03   -0.10502E-01 14445   0.738E-01    0.156E+00
DAV:   6    -0.190013040973E+04    0.94836E-02   -0.37838E-02 14220   0.753E-01    0.698E-01
DAV:   7    -0.190013145105E+04   -0.10413E-02   -0.22386E-02 14355   0.603E-01    0.288E-01
DAV:   8    -0.190013178133E+04   -0.33028E-03   -0.33369E-03 14040   0.287E-01    0.165E-01
DAV:   9    -0.190013201070E+04   -0.22937E-03   -0.77010E-04 13275   0.111E-01    0.867E-02
DAV:  10    -0.190013203999E+04   -0.29282E-04   -0.17430E-04 12870   0.911E-02    0.674E-02
DAV:  11    -0.190013211073E+04   -0.70746E-04   -0.11566E-04  9945   0.496E-02    0.266E-02
DAV:  12    -0.190013213907E+04   -0.28342E-04   -0.21887E-05  8385   0.230E-02    0.141E-02
DAV:  13    -0.190013218596E+04   -0.46891E-04   -0.18019E-05  7125   0.169E-02    0.554E-03
DAV:  14    -0.190013221469E+04   -0.28725E-04   -0.71196E-06  6705   0.132E-02    0.574E-03
DAV:  15    -0.190013223867E+04   -0.23982E-04   -0.55409E-06  6180   0.110E-02    0.332E-03
DAV:  16    -0.190013227708E+04   -0.38413E-04   -0.10889E-05  6630   0.116E-02    0.221E-03
DAV:  17    -0.190013231059E+04   -0.33510E-04   -0.78444E-06  6390   0.112E-02    0.182E-03
DAV:  18    -0.190013232507E+04   -0.14473E-04   -0.34865E-06  6390   0.863E-03    0.145E-03
DAV:  19    -0.190013234614E+04   -0.21078E-04   -0.79602E-06  6405   0.815E-03    0.128E-03
DAV:  20    -0.190013235507E+04   -0.89276E-05   -0.25862E-06  6315   0.753E-03
   1 F= -.19001324E+04 E0= -.19001038E+04  d E =-.571589E-01

  FREE ENERGIE OF THE ION-ELECTRON SYSTEM (eV)
  ---------------------------------------------------
  free  energy   TOTEN  =     -1900.13235507 eV

  energy  without entropy=    -1900.07519613  energy(sigma->0) =    -1900.10377560

 dipolmoment           0.000000      0.000000     -0.626180 electrons x Angstroem

 POSITION                                       TOTAL-FORCE (eV/Angst)
 -----------------------------------------------------------------------------------
      3.32091      0.58398      7.20912        -0.078893     -0.062329     -0.122152
      6.53545      0.65723      7.25089        -0.015362     -0.083098     -0.063749
      4.25902     16.23139      8.45652         0.125317     -0.090582      0.010128
      7.50219     16.30366      8.52937         0.031228      0.032266      0.074972
      4.59615      1.03558     13.75030        -0.051868      0.329408      0.309409
      1.35858      1.09777     13.85030        -0.069401      0.592693      0.542777
      2.99179      0.18118     14.93796        -0.037791     -0.197716     -0.193775
      6.19227      0.17665     14.94103         0.053427     -0.124043      0.068633
      4.57144      2.19542     10.64101         0.076603      0.177040     -0.091935
      1.08511      4.00849     11.22998         0.007514     -0.029382     -0.319246
      3.76478     13.18084     11.32233        -0.022839     -0.013857     -0.030732
      7.14949     14.98481     11.58224         0.026021     -0.042232     -0.019995
      7.15393      7.26216     12.07115         0.041773      0.016380      0.076485
      2.92557      4.26775     17.49005        -0.028497     -0.022587     -0.007482
      7.01078     13.59535     17.73448        -0.000147      0.014537     -0.012500
      5.73400      7.46596     18.43155         0.002023      0.004249     -0.011985
      3.34919      3.25761      7.68059         0.001038      0.056363      0.071059
      4.43896     10.12088      7.92822         0.159719      0.116239      0.236570
      6.60014      3.31569      7.90585        -0.032826      0.049435      0.084020
      4.35966     13.36011      8.00711        -0.156858     -0.036308     -0.021190
      7.65070     10.20755      8.16564        -0.002351      0.023093      0.053525
      7.55759     13.45162      8.30258         0.137778     -0.000908      0.012085
      7.17899      6.73356      8.69640         0.039692     -0.038387     -0.096346
      3.80791      6.59708      8.87685         0.003920     -0.124902     -0.077269
      1.59393      0.48612     11.12939        -0.232835     -0.326508     -0.367453
      1.82210     10.27409     11.19233        -0.012439      0.126061      0.268952
      5.07022     10.04226     11.51478        -0.164681     -0.017296     -0.482674
      4.12888      5.48535     11.60624        -0.030183      0.000613     -0.057048
      5.17003     10.51586     14.51356         0.007500      0.188370      0.377820
      5.38011     13.77380     14.57235         0.003226     -0.272106      0.107034
      4.46520      3.90246     14.58196        -0.083599      0.106585      0.070697
      1.16923      3.92186     14.64309         0.177241      0.084596      0.298076
      1.91731     10.52918     14.68741         0.089523      0.194358     -0.357217
      8.63917     13.74989     14.70653         0.031209     -0.262112     -0.044389
      4.37837      6.99442     15.42718         0.009421     -0.218230     -0.094141
      1.15297      6.91620     15.71226        -0.010442     -0.183770     -0.156358
      6.12840      0.93500     17.44903         0.249052      0.023220     -0.050996
      2.94199      0.79093     17.48508        -0.228154      0.009587      0.000146
      5.21728     10.65402     17.91315         0.144425     -0.006687     -0.041646
      2.09536     10.36715     17.74905        -0.158486      0.007949      0.057893
 -----------------------------------------------------------------------------------
    total drift:                                0.005354      0.004331      0.004967
```

For each point the relaxation's driver returned the following. Its force is the largest on a free atom, after the crystal's are taken off.

| Point | Energy (eV) | Work added back (eV) | Largest force (eV/Å) | Surface energy (J/m²) | Expected further fall (J/m²) | Electronic cycles |
| --- | --- | --- | --- | --- | --- | --- |
| 1 | −1899.7658 | −0.0892 | 0.375 | 0.3162 | 0.0133 | 23 |
| 2 | −1900.0078 | −0.0433 | 0.251 | 0.3014 | 0.0076 | 15 |
| 3 | −1900.1038 | −0.0233 | 0.210 | 0.2957 | 0.0045 | 20 |

At the lowest point, γ = (E_slab + W − N e_crystal)/2A = (−1900.1038 + (−0.0233) − 40 × (−47.60112))/(2 × 106.14) = 0.01845 eV/Å², or 0.296 J/m². PET-MAD gave 0.293. The largest force on a held atom is 0.81 eV/Å. The relaxation was stopped before it finished, and a further step is expected to gain 0.004 J/m², so this is an upper bound.

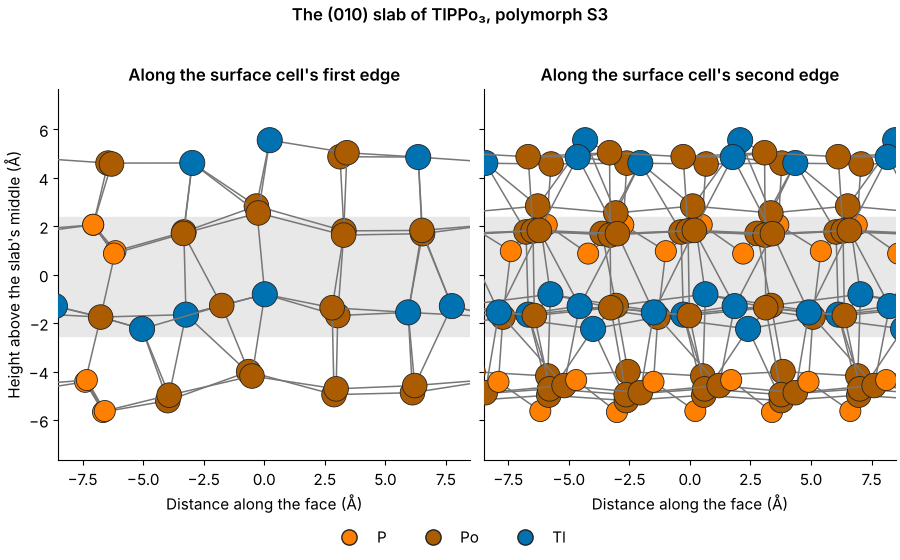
The (010) slab at its lowest point in DFT, seen edge on from two directions, with vacuum above and below. The grey band spans the atoms that were held where the crystal has them.

To test the thickness, the same cut is relaxed in PET-MAD with more repeats and a deeper skin of free atoms, in the cut's own symmetry. It returned:

| Atoms | Thickness (Å) | Energy (eV) | Crystal's energy per atom (eV) | γ (J/m²) |
| --- | --- | --- | --- | --- |
| 40 | 11.35 | −150.0165 | −3.847613 | 0.2934 |
| 80 | 24.49 | −304.5729 | −3.847613 | 0.2442 |
| 120 | 37.62 | −458.8213 | −3.847613 | 0.2183 |

Once relaxed it has Tl and Po outermost on top and P and Po below. The atom that moved most is Tl 15, by 0.59 Å. The atoms are numbered in the order of VASP's output. In the table x and y lie in the face and z is the height above the slab's middle, all in Å. The move is from the atom's place in the crystal, and a positive outward move is away from the middle. Neighbours are counted out to the bonds' cutoffs.

| Atom | x | y | z | Move | Outward | Neighbours in the crystal, as cut and relaxed |
| --- | --- | --- | --- | --- | --- | --- |
| P 1 | 3.321 | 0.584 | −5.668 | 0.080 | −0.009 | 4, 3, 3 |
| P 2 | 6.535 | 0.657 | −5.626 | 0.039 | +0.010 | 4, 3, 3 |
| P 3 | 4.259 | 16.231 | −4.421 | 0.114 | −0.099 | 4, 4, 4 |
| P 4 | 7.502 | 16.304 | −4.348 | 0.151 | −0.109 | 3, 3, 3 |
| P 5 | 4.596 | 1.036 | 0.873 | held |  | 3, 3, 3 |
| P 6 | 1.359 | 1.098 | 0.973 | held |  | 4, 4, 4 |
| P 7 | 2.992 | 0.181 | 2.061 | held |  | 4, 4, 4 |
| P 8 | 6.192 | 0.177 | 2.064 | held |  | 4, 4, 4 |
| Tl 9 | 4.571 | 2.195 | −2.236 | held |  | 5, 5, 5 |
| Tl 10 | 1.085 | 4.008 | −1.647 | held |  | 6, 6, 6 |
| Tl 11 | 3.765 | 13.181 | −1.555 | held |  | 6, 6, 7 |
| Tl 12 | 7.149 | 14.985 | −1.295 | held |  | 5, 5, 5 |
| Tl 13 | 7.154 | 7.262 | −0.806 | held |  | 6, 6, 6 |
| Tl 14 | 2.926 | 4.268 | 4.613 | 0.405 | −0.215 | 7, 5, 5 |
| Tl 15 | 7.011 | 13.595 | 4.857 | 0.586 | −0.212 | 7, 5, 5 |
| Tl 16 | 5.734 | 7.466 | 5.554 | 0.366 | −0.123 | 7, 4, 3 |
| Po 17 | 3.349 | 3.258 | −5.197 | 0.301 | −0.031 | 7, 5, 5 |
| Po 18 | 4.439 | 10.121 | −4.949 | 0.319 | −0.074 | 6, 5, 5 |
| Po 19 | 6.600 | 3.316 | −4.971 | 0.294 | −0.029 | 7, 6, 6 |
| Po 20 | 4.360 | 13.360 | −4.870 | 0.212 | −0.057 | 6, 5, 5 |
| Po 21 | 7.651 | 10.208 | −4.712 | 0.374 | −0.110 | 6, 5, 5 |
| Po 22 | 7.558 | 13.452 | −4.575 | 0.290 | −0.233 | 6, 5, 6 |
| Po 23 | 7.179 | 6.734 | −4.181 | 0.221 | −0.168 | 7, 6, 6 |
| Po 24 | 3.808 | 6.597 | −4.000 | 0.118 | −0.092 | 6, 5, 5 |
| Po 25 | 1.594 | 0.486 | −1.748 | held |  | 8, 8, 8 |
| Po 26 | 1.822 | 10.274 | −1.685 | held |  | 6, 6, 6 |
| Po 27 | 5.070 | 10.042 | −1.362 | held |  | 6, 6, 6 |
| Po 28 | 4.129 | 5.485 | −1.271 | held |  | 7, 7, 7 |
| Po 29 | 5.170 | 10.516 | 1.636 | held |  | 6, 6, 6 |
| Po 30 | 5.380 | 13.774 | 1.695 | held |  | 7, 7, 7 |
| Po 31 | 4.465 | 3.902 | 1.705 | held |  | 6, 6, 6 |
| Po 32 | 1.169 | 3.922 | 1.766 | held |  | 6, 6, 6 |
| Po 33 | 1.917 | 10.529 | 1.810 | held |  | 6, 6, 6 |
| Po 34 | 8.639 | 13.750 | 1.829 | held |  | 7, 7, 7 |
| Po 35 | 4.378 | 6.994 | 2.550 | 0.128 | −0.121 | 6, 6, 6 |
| Po 36 | 1.153 | 6.916 | 2.835 | 0.168 | +0.150 | 7, 7, 7 |
| Po 37 | 6.128 | 0.935 | 4.572 | 0.401 | −0.211 | 4, 3, 3 |
| Po 38 | 2.942 | 0.791 | 4.608 | 0.457 | −0.219 | 6, 5, 5 |
| Po 39 | 5.217 | 10.654 | 5.036 | 0.290 | +0.033 | 6, 5, 5 |
| Po 40 | 2.095 | 10.367 | 4.872 | 0.506 | −0.161 | 6, 5, 4 |

These are the cut slab's bonds that have an atom within 2 Å of the outermost ones, with the same pairs of atoms after relaxing.

| Bond | Count | Mean and range as cut (Å) | Relaxed (Å) |
| --- | --- | --- | --- |
| P–P | 4 | 2.176 (2.17 to 2.18) | 2.183 (2.18 to 2.19) |
| P–Po | 7 | 2.869 (2.82 to 2.91) | 2.745 (2.62 to 2.91) |
| Po–Po | 23 | 3.297 (3.02 to 3.77) | 3.306 (2.96 to 3.70) |
| Tl–Po | 21 | 3.602 (3.37 to 3.89) | 3.532 (3.27 to 4.12) |

No surface stress is taken from this slab, since a held atom is under more than 0.5 eV/Å or has lost a neighbour.

By Tersoff and Hamann's rule, an STM's current follows the density of the states between the Fermi level and the bias, at the tip. The tip is set to follow the density that those states have on average 2.5 Å above the outermost atom, or 8 times their largest near 5 Å if that is more. From VASP's partial densities the program returned:

| States | Window on the slab's zero (eV) | Levels in it | Density followed (e/Å³) | Lowest and highest tip (Å) | Corrugation (Å) |
| --- | --- | --- | --- | --- | --- |
| filled | −1.37 to −0.87 | 52 | 3.58e−05 | 0.81 and 3.10 | 2.29 |
| empty | −0.87 to −0.37 | 37 | 7.94e−05 | −0.94 and 3.09 | 4.03 |

The tip is kept between −2.0 and 5 Å. An image that rests on few levels depends on the k-mesh.

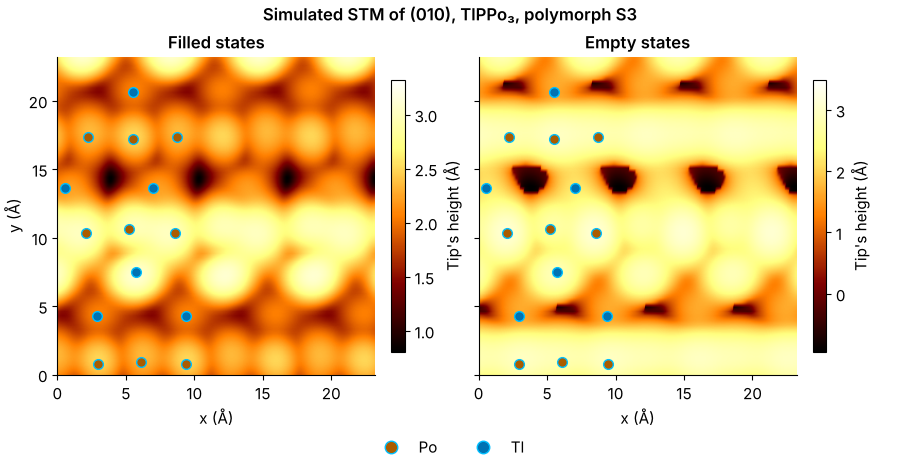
The (010) slab's upper side in a simulated constant-current STM, from its filled and empty states within 0.5 eV of the Fermi level. Heights are from the outermost atom, and the atoms within 1.2 Å of that are marked in the left half.

#### The (0 1 −1) face

The slab has 80 atoms in 2 repeats of the crystal, and as cut is 20.8 Å thick between its outermost atoms, with 14.4 Å of vacuum. Its surface cell is 6.478 by 20.080 Å at 92.6°, with an area of 129.94 Å², and its k-mesh is 5×2×1. The cut breaks 4 Po–Po bonds, 8 Tl–Po bonds and 3 P–Po bonds in each surface cell. For speed the projectors are applied in real space, here and in the crystal's run. Its two sides differ, so a dipole correction is applied, and the energy is the mean of the two. The 36 atoms nearest the middle are held.

The crystal itself is calculated first, in a cell with the same surface vectors and a 5×2×3 mesh, so that errors of the mesh cancel. VASP printed:

```
  FREE ENERGIE OF THE ION-ELECTRON SYSTEM (eV)
  ---------------------------------------------------
  free  energy   TOTEN  =     -1903.96109664 eV

  energy  without entropy=    -1903.89971325  energy(sigma->0) =    -1903.93040494

 POSITION                                       TOTAL-FORCE (eV/Angst)
 -----------------------------------------------------------------------------------
      5.27728      8.51899      6.33728         0.120541     -0.109266      0.034555
      2.40389     13.95405      0.80372        -0.066757      0.061311     -0.139425
      0.77439     12.53816      1.10839         0.098209     -0.095383     -0.060212
      6.92164      9.92933      6.11569        -0.048914      0.048796      0.228408
      2.07680      8.52443      6.33792         0.024493     -0.118104      0.169390
      5.61118     13.93779      0.87011        -0.014711     -0.030774     -0.121516
      3.99787     12.51355      1.17060         0.020585     -0.015293      0.032674
      3.68116      9.94777      5.99939        -0.020396      0.081477      0.053624
      2.49655     -0.55121      3.26312         0.002259      0.031197      0.019630
      3.65646     12.85996      4.40812         0.107415     -0.002221     -0.006196
      7.15393     -4.30488      8.80600         0.068264     -0.023021      0.058326
      3.65275      9.52558      2.76586         0.034327     -0.065463      0.028918
      4.84276     17.70866      0.58128        -0.031549     -0.045102     -0.052757
      3.11889      4.59421      6.91418         0.014352      0.049134      0.016779
      6.64816     13.84502      6.04021         0.001983      0.016062     -0.089672
      0.26804      8.33198      1.38847        -0.050380      0.017855      0.033692
      1.67328      4.22833      2.05640        -0.045470     -0.154398      0.273390
      4.73691      2.14883      4.74865         0.095049     -0.079021     -0.044152
      5.14243      6.54683      4.31932        -0.032772      0.021773     -0.031884
      2.63169     15.79078      2.98902         0.001748     -0.016449      0.092859
      4.16129      0.87369      0.53840        -0.009489     -0.041106     -0.294065
      5.55336      7.32608      8.90108         0.119353      0.053177     -0.027826
      4.74683      0.58870      7.46546         0.058632      0.027959      0.298029
      8.30014     -1.45268     10.11329         0.022922     -0.024610      0.147440
      4.56352      2.99026      9.67216        -0.271531     -0.055452     -0.061120
      6.73229     11.54527      8.56370         0.173097      0.020852      0.248696
      3.85205     -2.70101      5.84718        -0.039820     -0.130522     -0.131326
      3.21390     14.71518      7.29143        -0.068411     -0.159389      0.023145
      4.89862      4.12459      2.19655        -0.015415      0.138616     -0.078656
      1.49583      2.26486      4.80976        -0.075667     -0.009397      0.067716
      1.88337      6.65274      4.23353         0.044903      0.068679     -0.050263
      5.89170     15.67326      3.18784        -0.007362      0.056616      0.163267
      0.91778      0.87396      0.52059         0.004078     -0.098499     -0.234409
      2.32778      7.37606      9.00197        -0.080153      0.016259     -0.036377
      7.99979      0.49094      7.64720        -0.064666      0.150294      0.028321
      5.07022     -1.83901     10.20530         0.008798      0.175853     -0.352728
      7.72435      2.96086      9.80364         0.299898      0.048193     -0.034366
      3.55021     11.57062      8.50479        -0.142334      0.149502      0.079335
      7.10532     -2.47835      5.70107         0.038669      0.045589     -0.168579
      0.67894     11.24808      3.65839        -0.273778     -0.005723     -0.082661
 -----------------------------------------------------------------------------------
    total drift:                               -0.013415      0.012141      0.014711
```

Its 40 atoms have −1903.9304 eV, or −47.59826 eV each, and its largest force is 0.394 eV/Å. Those leftover forces are taken off the slab's, and the work that they do is added back to its energy, so that only the face moves the atoms.

The slab's point 1:

```
       N       E                     dE             d eps       ncg     rms          rms(c)
DAV:   1    -0.380233326242E+04   -0.38023E+04   -0.17081E+01 10335   0.160E+01    0.356E+00
DAV:   2    -0.380239284191E+04   -0.59579E-01   -0.26596E+00 13815   0.585E+00    0.374E+00
DAV:   3    -0.380233504442E+04    0.57797E-01   -0.75310E-01 12600   0.300E+00    0.365E+00
DAV:   4    -0.380233677439E+04   -0.17300E-02   -0.15118E-01 13185   0.116E+00    0.366E+00
DAV:   5    -0.380234977136E+04   -0.12997E-01   -0.52676E-02 12810   0.826E-01    0.298E+00
DAV:   6    -0.380234862776E+04    0.11436E-02   -0.14411E-01 12510   0.152E+00    0.124E+00
DAV:   7    -0.380235090177E+04   -0.22740E-02   -0.41552E-02 12810   0.879E-01    0.257E-01
DAV:   8    -0.380235128486E+04   -0.38309E-03   -0.46084E-03 12840   0.233E-01    0.197E-01
DAV:   9    -0.380235133429E+04   -0.49432E-04   -0.60524E-04 11820   0.887E-02    0.173E-01
DAV:  10    -0.380235158126E+04   -0.24696E-03   -0.12565E-03 12045   0.171E-01    0.174E-01
DAV:  11    -0.380235190081E+04   -0.31955E-03   -0.76527E-04 11985   0.896E-02    0.137E-01
DAV:  12    -0.380235206663E+04   -0.16582E-03   -0.73426E-05  7995   0.385E-02    0.978E-02
DAV:  13    -0.380235249658E+04   -0.42995E-03   -0.13389E-04  7710   0.544E-02    0.227E-02
DAV:  14    -0.380235286559E+04   -0.36902E-03   -0.15516E-04  9120   0.436E-02    0.507E-02
DAV:  15    -0.380235296816E+04   -0.10257E-03   -0.28611E-05  6135   0.329E-02    0.408E-02
DAV:  16    -0.380235308672E+04   -0.11856E-03   -0.38941E-05  6150   0.204E-02    0.245E-02
DAV:  17    -0.380235325537E+04   -0.16865E-03   -0.55269E-05  6495   0.227E-02    0.541E-03
DAV:  18    -0.380235340857E+04   -0.15320E-03   -0.71496E-05  6540   0.176E-02    0.110E-02
DAV:  19    -0.380235345961E+04   -0.51044E-04   -0.19805E-05  6255   0.176E-02    0.435E-03
DAV:  20    -0.380235350092E+04   -0.41305E-04   -0.16093E-05  5670   0.114E-02    0.416E-03
DAV:  21    -0.380235353741E+04   -0.36495E-04   -0.27209E-05  6375   0.114E-02    0.351E-03
DAV:  22    -0.380235355226E+04   -0.14850E-04   -0.63006E-06  5745   0.885E-03
   1 F= -.38023536E+04 E0= -.38022714E+04  d E =-.164214E+00

  FREE ENERGIE OF THE ION-ELECTRON SYSTEM (eV)
  ---------------------------------------------------
  free  energy   TOTEN  =     -3802.35355226 eV

  energy  without entropy=    -3802.18933824  energy(sigma->0) =    -3802.27144525

 dipolmoment           0.000000      0.000000      0.245267 electrons x Angstroem

 POSITION                                       TOTAL-FORCE (eV/Angst)
 -----------------------------------------------------------------------------------
      3.57691      9.88615     11.14352        -0.032738      0.034058     -0.042017
      0.33862      9.83744     11.40062        -0.026316     -0.035314      0.125269
      5.15271      8.43277     11.50366         0.089407     -0.022009      0.207270
      1.99454      8.43068     11.47097         0.042964     -0.068398      0.345270
      5.90063      6.28170     16.67320        -0.050135      0.012851     -0.236905
      2.62988      6.26544     16.73959         0.066137     -0.126606     -0.256709
      4.27113      4.86580     16.97787         0.060390     -0.105077     -0.138436
      1.01657      4.84120     17.04008         0.095704     -0.251132     -0.032003
      0.69985      2.27542     21.86887         0.000365     -0.224885     -0.299337
      3.94033      2.25698     21.98517        -0.006639     -0.096597     -0.089098
      2.29597      0.84664     22.20676         0.081161      0.016720     -0.005782
      5.57354      0.85207     22.20740         0.019196     -0.065602      0.058077
      1.92348     18.59258     27.51814        -0.137952      0.210470     -0.049323
      5.13022     18.58522     27.54533        -0.069813      0.224632     -0.012273
      0.28422     17.21417     27.80582         0.109374     -0.230548      0.076630
      3.52280     17.15938     27.73036         0.022204     -0.246215      0.173780
      3.58536      9.41039      8.10269         0.013221     -0.057114      0.120635
      2.58020     19.58849      8.30082        -0.002149      0.073855      0.069303
      3.43847     12.84177      9.30039         0.061208      0.081189      0.024498
      0.21160     13.97090     11.09760         0.061113     -0.088628     -0.181475
      3.10293      4.56208     12.10791        -0.001488      0.046719      0.000836
     -0.23910     15.75404     13.94960         0.057282     -0.004077      0.049668
      1.86145     10.03631     16.45077        -0.127908     -0.067039      0.102863
      3.76478      0.65963     17.25795        -0.079053      0.014759      0.024771
      0.67144      1.85323     18.63534         0.032343     -0.061313      0.079935
      5.07830     11.83536     19.13260        -0.026055     -0.020910     -0.031244
      0.67515      5.18760     20.27760         0.101572     -0.069983      0.013861
      3.66686      6.17267     21.90970        -0.013141      0.028748     -0.048616
      5.69624     16.95017     22.86426         0.007522      0.068227      0.058338
      3.13505      7.98086     24.76642         0.052468     -0.035563      0.129839
      4.27866      1.76037     27.19522        -0.021204      0.034484     -0.092749
     -0.07768     12.89094     27.89847        -0.096531      0.066919     -0.015035
      1.86845      4.34650      7.14997        -0.039202     -0.031055      0.127036
      5.08115      4.14662      7.35213        -0.009022      0.055571      0.130947
      4.61554     15.90328      8.29313        -0.055961      0.061209     -0.024112
      1.35679     15.76037      8.33736         0.099185     -0.027253      0.108940
      0.34859     11.04166      9.16163        -0.107008      0.143257     -0.187352
      1.86846      6.53006      9.34963         0.028482      0.008265     -0.222616
      5.13266      6.51830      9.50880        -0.028988     -0.139078     -0.264483
      4.98069      2.29308      9.93057         0.085410     -0.043280     -0.042179
      1.74302      2.16231      9.89575        -0.055218      0.015873     -0.082913
      1.11225     17.72815     10.70080        -0.054797      0.038745     -0.042727
      4.34730     17.66038     10.74022         0.046902     -0.070729      0.055968
      3.42949     14.23983     12.30024        -0.067913      0.007218     -0.093355
      4.91780      0.47212     12.51525         0.045304      0.051319      0.398542
      1.69055      0.43655     12.55246        -0.069430     -0.037103      0.024255
      3.55021     11.57062     13.64838        -0.209981      0.263006      0.001661
      0.25424     11.54527     13.70730         0.166092      0.057284      0.372799
      5.55336      7.32608     14.04467         0.039183      0.109690      0.008080
      2.32778      7.37606     14.14557        -0.173351      0.131131     -0.120344
      4.56352      2.99026     14.81576        -0.211577     -0.045651      0.063345
      1.24630      2.96086     14.94723         0.236020      0.189473      0.116769
      0.90711     18.60625     15.25689         0.060475      0.053344      0.162999
      4.15523     18.21991     15.34890         0.039628      0.129695     -0.416068
      3.49954     13.26053     16.39007         0.004277     -0.140038     -0.137686
      0.26500     13.26026     16.40788         0.037508      0.085108     -0.262781
      4.25504     16.61490     17.92589        -0.078955     -0.204589      0.210116
      1.00232     16.51116     18.06603         0.034206      0.149746     -0.148652
     -0.34961      8.11843     18.85850        -0.010180      0.071530      0.159787
      2.91040      8.00091     19.05732         0.017558      0.087729      0.238517
      4.17568      3.57572     19.52787        -0.266035     -0.062048      0.065445
      4.46512     19.03931     20.10302         0.065403      0.090267      0.050411
      1.24614     18.93339     20.18880        -0.025216      0.001262      0.059430
      0.84062     14.53540     20.61813         0.019741     -0.063804     -0.013317
      4.07758     14.65143     20.67924        -0.025988     -0.025562      0.085976
      3.20903      9.90822     21.57055         0.087628      0.027380     -0.189847
     -0.04425      9.68556     21.71666         0.060686     -0.239516     -0.047840
      0.21467      6.97041     23.16213        -0.020286     -0.205812      0.030851
      0.79534     12.86223     23.19415        -0.018151     -0.086125      0.251805
      4.05977     12.84678     23.38744        -0.127610      0.148128     -0.219392
      0.41737      3.78302     24.33378        -0.101874      0.272212      0.130416
      3.62207      3.78554     24.39942         0.090272      0.092575      0.270408
      1.71664     19.53617     24.98982         0.177280      0.051221     -0.153405
      4.99233     19.65996     25.05930        -0.024131      0.070033     -0.137829
      0.46568     15.42865     25.77467        -0.312444     -0.172913     -0.224632
      3.61309     15.40520     25.69797         0.301476      0.040509     -0.080345
      4.23195     10.99085     25.87931         0.060621      0.054316      0.095769
      1.29003     10.45727     26.19758         0.031103     -0.045108     -0.082948
      0.32093      4.73723     27.21827        -0.205833     -0.045137      0.029152
      3.31525      5.27290     27.13592         0.182204      0.091086     -0.184442
 -----------------------------------------------------------------------------------
    total drift:                               -0.010155      0.012697      0.021999
```

The slab's point 2, which is its lowest:

```
       N       E                     dE             d eps       ncg     rms          rms(c)
DAV:   1    -0.340227329863E+04   -0.34023E+04   -0.47655E+04 12525   0.884E+02    0.359E+01
DAV:   2    -0.375480073019E+04   -0.35253E+03   -0.35398E+03 14115   0.143E+02    0.136E+01
DAV:   3    -0.379886420302E+04   -0.44063E+02   -0.45957E+02 12480   0.533E+01    0.875E+00
DAV:   4    -0.380297315735E+04   -0.41090E+01   -0.46961E+01 12510   0.218E+01    0.783E+00
DAV:   5    -0.380289835802E+04    0.74799E-01   -0.50136E+00 13110   0.739E+00    0.688E+00
DAV:   6    -0.380285873016E+04    0.39628E-01   -0.70694E-01 12885   0.265E+00    0.603E+00
DAV:   7    -0.380267234021E+04    0.18639E+00   -0.26796E-01 13425   0.191E+00    0.392E+00
DAV:   8    -0.380255807784E+04    0.11426E+00   -0.46429E-01 13410   0.231E+00    0.125E+00
DAV:   9    -0.380256465755E+04   -0.65797E-02   -0.96984E-02 13230   0.105E+00    0.944E-01
DAV:  10    -0.380256523793E+04   -0.58038E-03   -0.25217E-02 13260   0.680E-01    0.509E-01
DAV:  11    -0.380256720509E+04   -0.19672E-02   -0.21805E-02 13215   0.509E-01    0.525E-01
DAV:  12    -0.380256738982E+04   -0.18473E-03   -0.69229E-03 12915   0.327E-01    0.281E-01
DAV:  13    -0.380256716430E+04    0.22552E-03   -0.32413E-03 12795   0.248E-01    0.146E-01
DAV:  14    -0.380256751568E+04   -0.35138E-03   -0.75160E-04 12360   0.113E-01    0.940E-02
DAV:  15    -0.380256781316E+04   -0.29749E-03   -0.22622E-04  9765   0.504E-02    0.526E-02
DAV:  16    -0.380256818313E+04   -0.36997E-03   -0.16687E-04  8985   0.430E-02    0.188E-02
DAV:  17    -0.380256839344E+04   -0.21031E-03   -0.56910E-05  6705   0.341E-02    0.137E-02
DAV:  18    -0.380256859986E+04   -0.20642E-03   -0.52393E-05  6315   0.222E-02    0.927E-03
DAV:  19    -0.380256878865E+04   -0.18878E-03   -0.44406E-05  6360   0.191E-02    0.717E-03
DAV:  20    -0.380256891823E+04   -0.12959E-03   -0.27018E-05  5925   0.137E-02    0.499E-03
DAV:  21    -0.380256907271E+04   -0.15447E-03   -0.46381E-05  6270   0.131E-02    0.372E-03
DAV:  22    -0.380256915913E+04   -0.86422E-04   -0.28181E-05  6225   0.108E-02    0.285E-03
DAV:  23    -0.380256921897E+04   -0.59841E-04   -0.19652E-05  5775   0.104E-02    0.233E-03
DAV:  24    -0.380256925166E+04   -0.32693E-04   -0.12525E-05  6045   0.930E-03    0.184E-03
DAV:  25    -0.380256927125E+04   -0.19584E-04   -0.55222E-06  5505   0.841E-03
   1 F= -.38025693E+04 E0= -.38024894E+04  d E =-.159809E+00

  FREE ENERGIE OF THE ION-ELECTRON SYSTEM (eV)
  ---------------------------------------------------
  free  energy   TOTEN  =     -3802.56927125 eV

  energy  without entropy=    -3802.40946244  energy(sigma->0) =    -3802.48936684

 dipolmoment           0.000000      0.000000      0.251898 electrons x Angstroem

 POSITION                                       TOTAL-FORCE (eV/Angst)
 -----------------------------------------------------------------------------------
      3.57189      9.87941     11.15101        -0.020187      0.074429      0.118833
      0.33502      9.82808     11.36337        -0.048795      0.113530      0.298280
      5.15007      8.42650     11.49288         0.121184     -0.157466     -0.077024
      1.98939      8.42714     11.49165         0.058250     -0.113779      0.100531
      5.90063      6.28170     16.67320        -0.077437      0.017654     -0.213466
      2.62988      6.26544     16.73959         0.072580     -0.119343     -0.191732
      4.27113      4.86580     16.97787         0.065410     -0.054276     -0.087675
      1.01657      4.84120     17.04008         0.120384     -0.284751     -0.072307
      0.69985      2.27542     21.86887         0.035485     -0.214116     -0.155152
      3.94033      2.25698     21.98517        -0.053262     -0.065642      0.009118
      2.29597      0.84664     22.20676         0.022161      0.129271     -0.062343
      5.57354      0.85207     22.20740         0.076207     -0.024367      0.100322
      1.86293     18.52395     27.48063        -0.086687      0.051530     -0.141713
      5.07729     18.54650     27.55528        -0.033040     -0.059655     -0.141663
      0.22466     17.13959     27.74872         0.085917     -0.116663     -0.071216
      3.47532     17.08678     27.70063         0.030920     -0.033958     -0.003815
      3.54677      9.47969      8.14712         0.021465     -0.095447      0.042651
      2.39873     19.71335      8.37189        -0.041851      0.026785      0.002645
      3.50152     12.96656      9.28024         0.034039     -0.021780     -0.008752
      0.33651     13.87174     11.11041         0.018275     -0.008940     -0.081715
      2.98772      4.56349     12.07074        -0.010788      0.071748     -0.013300
     -0.23910     15.75404     13.94960         0.128000     -0.062154      0.043246
      1.86145     10.03631     16.45077        -0.093519     -0.058683      0.048457
      3.76478      0.65963     17.25795        -0.076740      0.031737      0.043253
      0.67144      1.85323     18.63534         0.033727     -0.059768      0.088129
      5.07830     11.83536     19.13260        -0.013679     -0.053565     -0.037953
      0.67515      5.18760     20.27760         0.097659     -0.062816      0.008866
      3.66686      6.17267     21.90970         0.031473      0.075131     -0.047810
      5.67130     17.00808     22.86639        -0.005707      0.031119      0.005822
      3.20527      7.92233     24.81303         0.040122     -0.006562      0.081317
      4.09426      1.75182     27.10399        -0.000780      0.055221     -0.018487
     -0.18580     12.85483     27.76590        -0.034848     -0.047261     -0.001483
      2.06845      4.54650      6.94997        -0.245210     -0.054130      0.040807
      4.94307      4.00777      7.45134         0.273755      0.085073     -0.027246
      4.50575     16.10328      8.27651        -0.009814      0.153209     -0.054771
      1.31172     15.71091      8.37859         0.016365     -0.098252      0.012009
      0.38246     11.06922      9.12419        -0.068685      0.015415     -0.053293
      1.88258      6.58195      9.24566         0.101480     -0.011865     -0.013317
      5.14363      6.43682      9.46560        -0.105327      0.059301      0.029445
      4.84151      2.20524     10.08015        -0.033918     -0.030552     -0.070964
      1.59533      2.11635      9.94185         0.017548     -0.012436      0.022270
      1.00505     17.71567     10.72524         0.001922      0.014163     -0.040357
      4.23124     17.46038     10.92516        -0.043614     -0.082696      0.058288
      3.52783     14.35375     12.25041        -0.018063     -0.026409      0.042692
      4.82757      0.45943     12.70390         0.102130      0.021992      0.256770
      1.60203      0.32076     12.60358        -0.091054      0.174618     -0.055132
      3.55021     11.57062     13.64838        -0.223330      0.273174     -0.067699
      0.25424     11.54527     13.70730         0.179944      0.006074      0.291022
      5.55336      7.32608     14.04467         0.030585      0.129898     -0.032068
      2.32778      7.37606     14.14557        -0.180360      0.159368     -0.083252
      4.56352      2.99026     14.81576        -0.269672     -0.056563      0.034991
      1.24630      2.96086     14.94723         0.222094      0.209165      0.184737
      0.90711     18.60625     15.25689         0.065620      0.057578      0.205199
      4.15523     18.21991     15.34890         0.019329      0.084980     -0.340864
      3.49954     13.26053     16.39007        -0.009823     -0.131973     -0.218175
      0.26500     13.26026     16.40788         0.023159      0.090278     -0.266174
      4.25504     16.61490     17.92589        -0.079484     -0.161858      0.132950
      1.00232     16.51116     18.06603         0.045381      0.019695      0.016063
     -0.34961      8.11843     18.85850         0.006199      0.082518      0.148709
      2.91040      8.00091     19.05732        -0.012703      0.078428      0.125947
      4.17568      3.57572     19.52787        -0.268684     -0.069547      0.008591
      4.46512     19.03931     20.10302         0.051506      0.115652      0.005290
      1.24614     18.93339     20.18880        -0.018467     -0.039033      0.033757
      0.84062     14.53540     20.61813        -0.022897     -0.039723     -0.052395
      4.07758     14.65143     20.67924        -0.078774      0.129133     -0.081372
      3.20903      9.90822     21.57055         0.099070     -0.023458     -0.164874
     -0.04425      9.68556     21.71666         0.064526     -0.276956     -0.008975
      0.26587      6.86380     23.21355        -0.041329      0.003991     -0.037355
      0.59534     12.76420     23.14682         0.040174     -0.047469      0.250727
      3.85977     12.82823     23.22602        -0.116535      0.003332      0.148884
      0.40103      3.89535     24.41405        -0.281188      0.067343      0.058916
      3.60242      3.82508     24.40219         0.288500     -0.059374      0.259003
      1.71646     19.46106     24.89643         0.132218     -0.007299     -0.035600
      4.98797     19.68566     25.05526        -0.069592      0.083666      0.001020
      0.37440     15.34498     25.63068        -0.165911      0.002159     -0.020727
      3.56128     15.40509     25.58240         0.176392      0.067368     -0.028661
      4.21143     10.98250     25.78158         0.158465      0.001532      0.055936
      1.41692     10.25727     26.39758        -0.129987      0.124783     -0.069761
      0.12093      4.76723     27.28756         0.066266     -0.089233      0.023531
      3.51525      5.33361     27.15273        -0.094145      0.047779     -0.188387
 -----------------------------------------------------------------------------------
    total drift:                               -0.008703      0.010947      0.000930
```

For each point the relaxation's driver returned the following. Its force is the largest on a free atom, after the crystal's are taken off.

| Point | Energy (eV) | Work added back (eV) | Largest force (eV/Å) | Surface energy (J/m²) | Expected further fall (J/m²) | Electronic cycles |
| --- | --- | --- | --- | --- | --- | --- |
| 1 | −3802.2714 | −0.2027 | 0.289 | 0.3321 | 0.0234 | 22 |
| 2 | −3802.4894 | −0.2265 | 0.342 | 0.3172 | 0.0206 | 25 |

At the lowest point, γ = (E_slab + W − N e_crystal)/2A = (−3802.4894 + (−0.2265) − 80 × (−47.59826))/(2 × 129.94) = 0.01980 eV/Å², or 0.317 J/m². PET-MAD gave 0.297. The largest force on a held atom is 0.36 eV/Å. The relaxation was stopped before it finished, and a further step is expected to gain 0.021 J/m², so this is an upper bound.

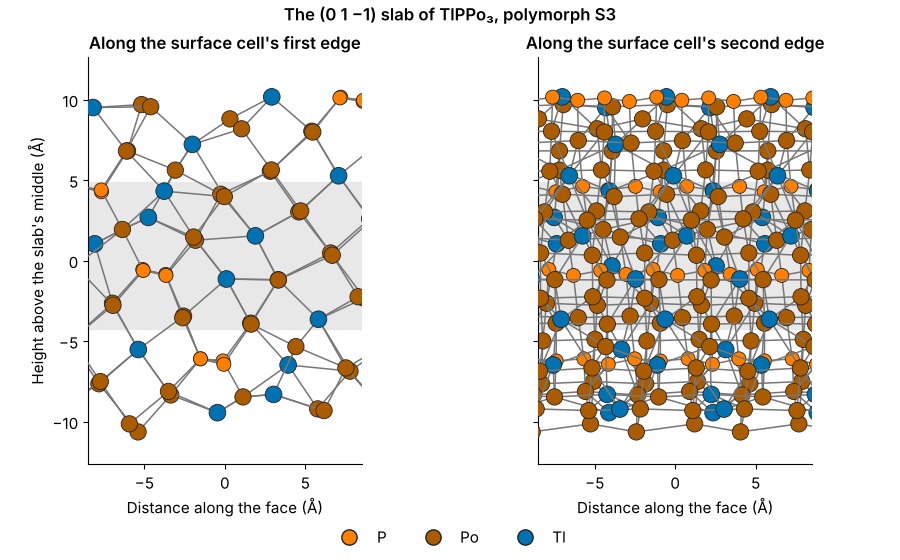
The (0 1 −1) slab at its lowest point in DFT, seen edge on from two directions, with vacuum above and below. The grey band spans the atoms that were held where the crystal has them.

To test the thickness, the same cut is relaxed in PET-MAD with more repeats and a deeper skin of free atoms, in the cut's own symmetry. It returned:

| Atoms | Thickness (Å) | Energy (eV) | Crystal's energy per atom (eV) | γ (J/m²) |
| --- | --- | --- | --- | --- |
| 80 | 20.78 | −303.0595 | −3.848523 | 0.2973 |
| 120 | 31.51 | −457.2814 | −3.848523 | 0.2800 |

Once relaxed it has Tl, P and Po outermost on top and Po below. The atom that moved most is Po 35, by 1.91 Å. The atoms are numbered in the order of VASP's output. In the table x and y lie in the face and z is the height above the slab's middle, all in Å. The move is from the atom's place in the crystal, and a positive outward move is away from the middle. Neighbours are counted out to the bonds' cutoffs.

| Atom | x | y | z | Move | Outward | Neighbours in the crystal, as cut and relaxed |
| --- | --- | --- | --- | --- | --- | --- |
| P 1 | 3.572 | 9.879 | −6.441 | 0.129 | −0.008 | 3, 3, 3 |
| P 2 | 0.335 | 9.828 | −6.229 | 0.181 | −0.104 | 4, 4, 4 |
| P 3 | 5.150 | 8.427 | −6.099 | 0.158 | −0.012 | 4, 4, 4 |
| P 4 | 1.989 | 8.427 | −6.100 | 0.131 | −0.010 | 4, 4, 4 |
| P 5 | 5.901 | 6.282 | −0.919 | held |  | 4, 4, 4 |
| P 6 | 2.630 | 6.265 | −0.852 | held |  | 4, 4, 4 |
| P 7 | 4.271 | 4.866 | −0.614 | held |  | 4, 4, 4 |
| P 8 | 1.017 | 4.841 | −0.552 | held |  | 3, 3, 3 |
| P 9 | 0.700 | 2.275 | 4.277 | held |  | 3, 3, 3 |
| P 10 | 3.940 | 2.257 | 4.393 | held |  | 4, 4, 4 |
| P 11 | 2.296 | 0.847 | 4.615 | held |  | 4, 4, 4 |
| P 12 | 5.574 | 0.852 | 4.615 | held |  | 4, 4, 4 |
| P 13 | 1.863 | 18.524 | 9.889 | 0.218 | +0.082 | 4, 3, 3 |
| P 14 | 5.077 | 18.547 | 9.963 | 0.193 | +0.090 | 4, 3, 3 |
| P 15 | 0.225 | 17.140 | 10.157 | 0.193 | +0.045 | 4, 3, 3 |
| P 16 | 3.475 | 17.087 | 10.109 | 0.198 | −0.065 | 3, 3, 3 |
| Tl 17 | 3.547 | 9.480 | −9.445 | 0.264 | −0.238 | 5, 4, 4 |
| Tl 18 | 2.399 | 19.713 | −9.220 | 0.843 | +0.035 | 7, 5, 4 |
| Tl 19 | 3.502 | 12.967 | −8.312 | 0.330 | +0.271 | 5, 5, 5 |
| Tl 20 | 0.337 | 13.872 | −6.482 | 0.184 | +0.073 | 6, 6, 6 |
| Tl 21 | 2.988 | 4.563 | −5.521 | 0.135 | −0.013 | 7, 7, 7 |
| Tl 22 | −0.239 | 15.754 | −3.642 | held |  | 6, 6, 6 |
| Tl 23 | 1.861 | 10.036 | −1.141 | held |  | 7, 7, 7 |
| Tl 24 | 3.765 | 0.660 | −0.334 | held |  | 6, 6, 6 |
| Tl 25 | 0.671 | 1.853 | 1.043 | held |  | 5, 5, 5 |
| Tl 26 | 5.078 | 11.835 | 1.541 | held |  | 7, 7, 7 |
| Tl 27 | 0.675 | 5.188 | 2.686 | held |  | 5, 5, 5 |
| Tl 28 | 3.667 | 6.173 | 4.318 | held |  | 6, 6, 6 |
| Tl 29 | 5.671 | 17.008 | 5.274 | 0.092 | +0.083 | 7, 7, 7 |
| Tl 30 | 3.205 | 7.922 | 7.221 | 0.217 | +0.138 | 6, 6, 6 |
| Tl 31 | 4.094 | 1.752 | 9.512 | 1.406 | −0.073 | 7, 5, 5 |
| Tl 32 | −0.186 | 12.855 | 10.174 | 0.295 | −0.218 | 6, 3, 3 |
| Po 33 | 2.068 | 4.546 | −10.642 | 0.566 | +0.250 | 6, 4, 4 |
| Po 34 | 4.943 | 4.008 | −10.141 | 0.167 | −0.111 | 6, 4, 4 |
| Po 35 | 4.506 | 16.103 | −9.315 | 1.905 | −0.144 | 7, 5, 4 |
| Po 36 | 1.312 | 15.711 | −9.213 | 1.899 | −0.047 | 7, 5, 5 |
| Po 37 | 0.382 | 11.069 | −8.468 | 0.473 | −0.322 | 8, 6, 6 |
| Po 38 | 1.883 | 6.582 | −8.346 | 0.149 | +0.131 | 7, 6, 6 |
| Po 39 | 5.144 | 6.437 | −8.126 | 0.110 | −0.003 | 7, 6, 6 |
| Po 40 | 4.842 | 2.205 | −7.512 | 0.222 | −0.188 | 6, 6, 6 |
| Po 41 | 1.595 | 2.116 | −7.650 | 0.179 | +0.012 | 6, 6, 6 |
| Po 42 | 1.005 | 17.716 | −6.867 | 1.305 | +0.119 | 7, 7, 7 |
| Po 43 | 4.231 | 17.460 | −6.667 | 1.300 | +0.066 | 6, 6, 7 |
| Po 44 | 3.528 | 14.354 | −5.342 | 0.513 | +0.185 | 7, 7, 6 |
| Po 45 | 4.828 | 0.459 | −4.888 | 0.180 | −0.095 | 6, 6, 6 |
| Po 46 | 1.602 | 0.321 | −4.988 | 0.265 | +0.187 | 6, 6, 6 |
| Po 47 | 3.550 | 11.571 | −3.944 | held |  | 6, 6, 6 |
| Po 48 | 0.254 | 11.545 | −3.885 | held |  | 6, 6, 6 |
| Po 49 | 5.553 | 7.326 | −3.547 | held |  | 4, 4, 4 |
| Po 50 | 2.328 | 7.376 | −3.446 | held |  | 6, 6, 6 |
| Po 51 | 4.564 | 2.990 | −2.776 | held |  | 6, 6, 6 |
| Po 52 | 1.246 | 2.961 | −2.645 | held |  | 6, 6, 6 |
| Po 53 | 0.907 | 18.606 | −2.335 | held |  | 6, 6, 6 |
| Po 54 | 4.155 | 18.220 | −2.243 | held |  | 6, 6, 6 |
| Po 55 | 3.500 | 13.261 | −1.202 | held |  | 6, 6, 6 |
| Po 56 | 0.265 | 13.260 | −1.184 | held |  | 7, 7, 7 |
| Po 57 | 4.255 | 16.615 | 0.334 | held |  | 6, 6, 6 |
| Po 58 | 1.002 | 16.511 | 0.474 | held |  | 6, 6, 6 |
| Po 59 | −0.350 | 8.118 | 1.267 | held |  | 7, 7, 7 |
| Po 60 | 2.910 | 8.001 | 1.465 | held |  | 7, 7, 7 |
| Po 61 | 4.176 | 3.576 | 1.936 | held |  | 8, 8, 8 |
| Po 62 | 4.465 | 19.039 | 2.511 | held |  | 7, 7, 7 |
| Po 63 | 1.246 | 18.933 | 2.597 | held |  | 7, 7, 7 |
| Po 64 | 0.841 | 14.535 | 3.026 | held |  | 6, 6, 6 |
| Po 65 | 4.078 | 14.651 | 3.087 | held |  | 6, 6, 6 |
| Po 66 | 3.209 | 9.908 | 3.979 | held |  | 7, 7, 7 |
| Po 67 | −0.044 | 9.686 | 4.125 | held |  | 6, 6, 6 |
| Po 68 | 0.266 | 6.864 | 5.622 | 0.190 | +0.053 | 7, 7, 7 |
| Po 69 | 0.595 | 12.764 | 5.555 | 0.381 | −0.188 | 6, 6, 5 |
| Po 70 | 3.860 | 12.828 | 5.634 | 0.383 | −0.291 | 6, 6, 6 |
| Po 71 | 0.401 | 3.895 | 6.822 | 0.173 | +0.040 | 6, 6, 5 |
| Po 72 | 3.602 | 3.825 | 6.810 | 0.159 | −0.031 | 6, 6, 6 |
| Po 73 | 1.716 | 19.461 | 7.305 | 0.288 | +0.126 | 4, 4, 5 |
| Po 74 | 4.988 | 19.686 | 7.463 | 0.214 | +0.184 | 6, 6, 6 |
| Po 75 | 0.374 | 15.345 | 8.039 | 0.308 | +0.089 | 6, 6, 6 |
| Po 76 | 3.561 | 15.405 | 7.990 | 0.288 | −0.091 | 6, 5, 5 |
| Po 77 | 4.211 | 10.982 | 8.190 | 0.283 | −0.201 | 6, 5, 5 |
| Po 78 | 1.417 | 10.257 | 8.806 | 0.498 | +0.323 | 6, 5, 4 |
| Po 79 | 0.121 | 4.767 | 9.696 | 0.928 | +0.172 | 6, 4, 4 |
| Po 80 | 3.515 | 5.334 | 9.561 | 0.355 | +0.019 | 7, 5, 5 |

These are the cut slab's bonds that have an atom within 2 Å of the outermost ones, with the same pairs of atoms after relaxing.

| Bond | Count | Mean and range as cut (Å) | Relaxed (Å) |
| --- | --- | --- | --- |
| P–P | 4 | 2.176 (2.17 to 2.18) | 2.166 (2.16 to 2.17) |
| P–Po | 4 | 2.847 (2.82 to 2.88) | 2.747 (2.71 to 2.78) |
| Po–Po | 18 | 3.266 (3.15 to 3.67) | 3.301 (2.95 to 4.19) |
| Tl–Po | 23 | 3.589 (3.34 to 4.01) | 3.659 (3.33 to 5.17) |

The surface stress f is the face's pull on the crystal along it. VASP printed these stresses for the slab's lowest point and then for the crystal, where a negative one is tension. x and y are those of the coordinates above, in which the surface cell's edges are (6.478, 0.000) and (−0.915, 20.059) Å.

```
  Direction    XX          YY          ZZ          XY          YZ          ZX
  in kB       2.53217    -5.55672    -2.76907     0.15574    -1.34698     0.16719

  Direction    XX          YY          ZZ          XY          YZ          ZX
  in kB       9.51775    -7.47874   -10.11593    -0.05521    -2.67417     0.31727
```

With the slab's cell of 4571.9 Å³, and the 2787.5 Å³ that its atoms fill in the crystal, f = −0.01 (σ_slab V_slab − σ_crystal V_crystal)/2A in N/m. So f_xx = −0.01 × (2.532 × 4571.9 − (9.518) × 2787.5)/(2 × 129.94) = 0.58 N/m, and likewise f_yy = 0.18 and f_xy = −0.03. Its principal values are 0.17 and 0.58 N/m. A positive value means that the face would shrink, and each is the mean of the slab's two sides.

At point 1, one step from the lowest, the slab's stress was:

```
  Direction    XX          YY          ZZ          XY          YZ          ZX
  in kB       3.17275    -5.56704    -2.81731     0.49450    -0.96175    -0.05081
```

That step changes a principal value by at most 0.09 N/m.

The error bar of this face's principal stresses, in N/m, is 0.088 for the last step. It leaves out the mesh, the thickness and the held atoms.

By Tersoff and Hamann's rule, an STM's current follows the density of the states between the Fermi level and the bias, at the tip. The tip is set to follow the density that those states have on average 2.5 Å above the outermost atom, or 8 times their largest near 5 Å if that is more. From VASP's partial densities the program returned:

| States | Window on the slab's zero (eV) | Levels in it | Density followed (e/Å³) | Lowest and highest tip (Å) | Corrugation (Å) |
| --- | --- | --- | --- | --- | --- |
| filled | −0.82 to −0.32 | 68 | 8.65e−05 | 0.84 and 3.31 | 2.47 |
| empty | −0.32 to 0.18 | 24 | 2.88e−05 | 0.43 and 3.23 | 2.80 |

The tip is kept between −2.0 and 5 Å. An image that rests on few levels depends on the k-mesh.

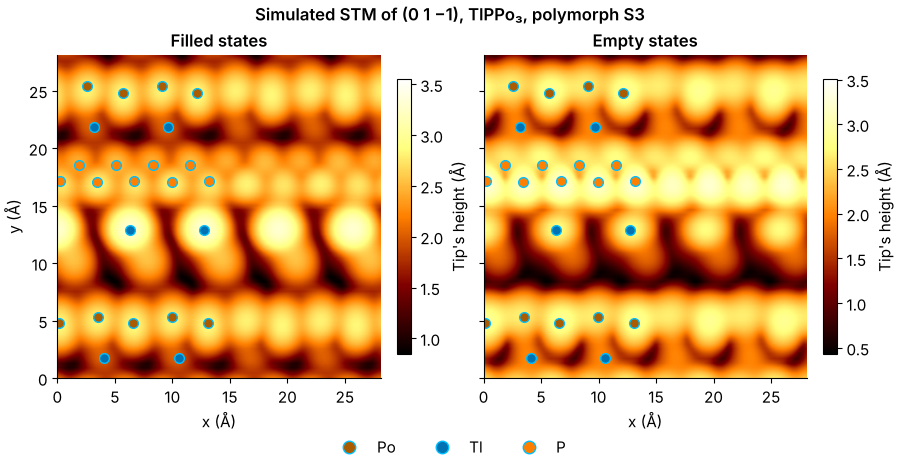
The (0 1 −1) slab's upper side in a simulated constant-current STM, from its filled and empty states within 0.5 eV of the Fermi level. Heights are from the outermost atom, and the atoms within 1.2 Å of that are marked in the left half.

### What the slabs give

| Face | DFT (J/m²) | PET-MAD (J/m²) | Ratio | 2γ in DFT (meV/Å²) |
| --- | --- | --- | --- | --- |
| (001) | 0.236 | 0.238 | 0.99 | 29.4 |
| (010) | 0.296 | 0.293 | 1.01 | 36.9 |
| (0 1 −1) | 0.317 | 0.297 | 1.07 | 39.6 |

The errors of (001) in J/m² are 0.004 for further relaxation and 0.052 for the thickness, which combine as √(0.004² + 0.052²) = 0.052. The errors of (010) in J/m² are 0.004 for further relaxation and 0.075 for the thickness, which combine as √(0.004² + 0.075²) = 0.075. The errors of (0 1 −1) in J/m² are 0.021 for further relaxation and 0.017 for the thickness, which combine as √(0.021² + 0.017²) = 0.027. The error bars cover further relaxation and the thickness. They don't cover the mesh or the functional's own error.

The least work that parts the crystal along (001) is that of making two faces, 2γ = 0.472 J/m², or less once the slab is fully relaxed.

### Result

Of the 3 faces calculated in r²SCAN+rVV10, the lowest is (001) at 0.24 ± 0.05 J/m², with Po outermost on top and Tl and Po below. Its cut breaks 4 Tl–Po bonds and 4 Po–Po bonds in each surface cell. Making two such faces takes at most 2γ = 0.47 J/m², or 29 meV/Å². Next come (010) at 0.30 ± 0.08 and (0 1 −1) at 0.32 ± 0.03 J/m². Within the error bars (001) ties with (010). PET-MAD gives 0.24, 0.29 and 0.30 for these. The error bars cover further relaxation and the thickness. They don't cover the mesh or the functional's own error. In PET-MAD the 11 faces run from 0.24 to 0.39 J/m².

By PET-MAD's energies the equilibrium crystal has the most area on (001) (31% of its area), (010) (15%) and (0 1 −1) (13%), with a mean of 0.31 J/m².

### Limits

The faces are clean, in vacuum and at 0 K, and have the crystal's own composition. A rearrangement that one shake missed, a reconstruction in a larger cell, another termination or adsorbed molecules could lower them. The relaxation of (001) ended with forces of up to 0.13 eV/Å. Its next step was expected to gain 0.004 J/m², and later ones could gain more. The relaxation of (010) ended with forces of up to 0.21 eV/Å. Its next step was expected to gain 0.004 J/m², and later ones could gain more. The relaxation of (0 1 −1) ended with forces of up to 0.34 eV/Å. Its next step was expected to gain 0.021 J/m², and later ones could gain more. The two sides of (001) differ, so its energy is their mean. The two sides of (010) differ, so its energy is their mean. The two sides of (0 1 −1) differ, so its energy is their mean. In PET-MAD an atom moves over 2 Å on (1 −1 0) and (100), which may be a reaction. DFT didn't check that, and the ranking depends on it. Spin–orbit coupling is left out, though it is strong in Tl and Po. PET-MAD's test of the thickness didn't settle on (001), so that part of its error bar is unsure.

## Adsorption of small molecules on TlPPo₃, polymorph S3

### Set-up

The slabs are cut from polymorph S3, as DFT relaxed it. Its indices are those of the surface energies.

The adsorption energy is E = E_both − E_slab − E_molecule, which is negative where the molecule binds. It bears on how the crystal takes to air, and on its use as a sensor or a catalyst.

The face is (001), on its best cut. It is the upper side of the (001) slab, whose other side differs and isn't searched. It is in a slab of 80 atoms whose surface cell is 12.96 by 13.52 Å at 102.7°, with one molecule in it. The sites are searched in PET-MAD, an open machine-learned potential trained on r²SCAN, with the D3 dispersion correction added. In each try the molecule is turned at random, lowered at a random place until it touches, and relaxed together with 28 of the slab's atoms. Those over 4 Å under the top are held. Water is also started split, as OH and H. A molecule counts as split if its own bonds have changed. After each try the molecule is taken away and the face relaxed again. If that lies over 0.05 eV under the clean face, the molecule has also set off a change of the face, and E_slab is the changed face's energy. A try doesn't count if it gains over 6 eV, if it only swaps an H with the slab, or if the molecule or a piece of it ends over 4.5 Å from the slab.

### The search

PET-MAD returned −302.8886 eV for the clean slab, and the following for the molecules alone.

| Molecule | Energy (eV) | Bonds (Å) |
| --- | --- | --- |
| H₂O | −15.3019 | O–H 0.96, O–H 0.96 |
| CO₂ | −24.7570 | C–O 1.16, C–O 1.16 |
| CO | −16.0395 | O–C 1.13 |
| NH₃ | −20.7768 | N–H 1.01, N–H 1.01, N–H 1.01 |

#### H₂O

The contacts are the shortest distance from each of the molecule's elements to the slab, and name the molecule's atom first. The height is its mean above the face's outermost atom.

| Started | Ended | Energy (eV) | E_slab (eV) | Adsorption energy (eV) | Its bonds (Å) | Closest contacts (Å) | Height (Å) | Face's largest move (Å) | Counts |
| --- | --- | --- | --- | --- | --- | --- | --- | --- | --- |
| whole | whole | −318.5031 | −302.8886 | −0.313 | O–H 0.96, O–H 0.96 | H–Po 3.14, O–Po 3.17 | 2.42 | 0.16 | yes |
| whole | whole | −318.4884 | −302.8886 | −0.298 | O–H 0.96, O–H 0.96 | H–Po 3.03, O–Po 3.77 | 2.77 | 0.12 | yes |
| whole | whole | −318.4682 | −302.8886 | −0.278 | O–H 0.96, O–H 0.96 | H–Po 3.00, O–Po 3.79 | 2.65 | 0.14 | yes |
| whole | whole | −318.4682 | −302.8886 | −0.278 | O–H 0.96, O–H 0.97 | H–Po 3.13, O–Po 3.30 | 2.60 | 0.18 | yes |
| whole | whole | −318.4652 | −302.8886 | −0.275 | O–H 0.96, O–H 0.97 | H–Po 3.00, O–Po 3.46 | 2.62 | 0.19 | yes |
| whole | whole | −318.4617 | −302.8886 | −0.271 | O–H 0.96, O–H 0.96 | H–Po 3.05, O–Po 3.47 | 2.79 | 0.09 | yes |
| whole | whole | −318.4616 | −302.8886 | −0.271 | O–H 0.96, O–H 0.96 | H–Po 3.07, O–Po 3.49 | 2.80 | 0.10 | yes |
| whole | whole | −318.4615 | −302.8886 | −0.271 | O–H 0.96, O–H 0.96 | H–Po 3.02, O–Po 3.71 | 2.63 | 0.13 | yes |
| whole | whole | −318.4561 | −302.8886 | −0.266 | O–H 0.96, O–H 0.97 | H–Po 2.87, O–Po 3.27 | 2.77 | 0.10 | yes |
| whole | whole | −318.4411 | −302.8886 | −0.251 | O–H 0.96, O–H 0.96 | H–Po 2.99, O–Po 3.43 | 2.94 | 0.12 | yes |
| whole | whole | −318.4396 | −302.8886 | −0.249 | O–H 0.96, O–H 0.96 | H–Po 3.03, O–Po 3.25 | 2.74 | 0.10 | yes |
| whole | whole | −318.4309 | −302.8886 | −0.240 | O–H 0.96, O–H 0.96 | H–Po 3.14, O–Po 3.20 | 2.79 | 0.14 | yes |
| whole | whole | −318.4084 | −302.8886 | −0.218 | O–H 0.96, O–H 0.96 | O–Po 3.09, H–Po 3.28 | 2.85 | 0.13 | yes |
| whole | whole | −318.3579 | −302.8886 | −0.167 | O–H 0.96, O–H 0.96 | H–Po 2.81, O–Po 3.77 | 3.13 | 0.26 | yes |
| split | split | −316.8012 | −302.8886 | 1.389 | O–H 0.97 | H–Po 1.75, O–Po 2.32 | 1.36 | 0.57 | yes |
| split | split | −316.6763 | −302.8886 | 1.514 | O–H 0.97 | H–Po 1.75, O–Po 2.12 | 1.80 | 0.45 | yes |
| split | split | −316.5751 | −302.8886 | 1.615 | O–H 0.97 | H–Po 1.78, O–Po 2.29 | 0.99 | 1.29 | yes |
| split | split | −316.5533 | −302.8886 | 1.637 | O–H 0.97 | H–Po 1.76, O–Po 2.25 | 1.41 | 0.86 | yes |
| split | split | −316.5216 | −302.8886 | 1.669 | O–H 0.97 | H–Po 1.95, O–Po 2.28 | 0.68 | 0.91 | yes |
| split | split | −316.5081 | −302.8886 | 1.682 | O–H 0.97 | H–Po 1.77, O–Po 2.26 | 1.16 | 0.87 | yes |
| split | split | −316.4565 | −302.8886 | 1.734 | O–H 0.97 | H–Po 1.77, O–Po 2.34 | 1.49 | 0.63 | yes |
| split | split | −316.4502 | −302.8886 | 1.740 | O–H 0.97 | H–Po 1.77, O–Po 2.30 | 1.41 | 0.51 | yes |
| split | split | −316.3088 | −302.8886 | 1.882 | O–H 0.97 | H–Po 1.77, O–Po 2.12 | 1.72 | 0.37 | yes |
| split | split | −316.3045 | −302.8886 | 1.886 | O–H 0.97 | H–Po 1.76, O–Po 2.31 | 1.45 | 0.71 | yes |
| split | split | −316.2442 | −302.8886 | 1.946 | O–H 0.97 | H–Po 1.77, O–Po 2.11 | 1.83 | 0.28 | yes |
| split | split | −316.1963 | −302.8886 | 1.994 | O–H 0.97 | H–Po 1.93, O–Po 2.12 | 0.04 | 0.32 | yes |
| split | split | −316.0682 | −302.8886 | 2.122 | O–H 0.97 | H–Po 1.86, O–Po 2.15 | 0.53 | 0.53 | yes, though still falling |
| split | split | −316.0598 | −302.8886 | 2.131 | O–H 0.97 | H–Po 1.81, O–Po 2.11 | 0.27 | 0.45 | yes |

#### CO₂

| Started | Ended | Energy (eV) | E_slab (eV) | Adsorption energy (eV) | Its bonds (Å) | Closest contacts (Å) | Height (Å) | Face's largest move (Å) | Counts |
| --- | --- | --- | --- | --- | --- | --- | --- | --- | --- |
| whole | whole | −327.9634 | −302.8886 | −0.318 | C–O 1.16, C–O 1.16 | C–Po 3.66, O–Po 3.83 | 3.27 | 0.13 | yes |
| whole | whole | −327.9561 | −302.8886 | −0.310 | C–O 1.16, C–O 1.16 | C–Po 3.72, O–Po 3.85 | 3.27 | 0.24 | yes |
| whole | whole | −327.9526 | −302.8886 | −0.307 | C–O 1.16, C–O 1.16 | O–Po 3.71, C–Po 3.76 | 3.22 | 0.10 | yes |
| whole | whole | −327.9498 | −302.8886 | −0.304 | C–O 1.16, C–O 1.16 | C–Po 3.78, O–Po 3.84 | 3.15 | 0.20 | yes |
| whole | whole | −327.9461 | −302.8886 | −0.300 | C–O 1.16, C–O 1.16 | O–Po 3.80, C–Po 3.82 | 3.24 | 0.13 | yes |
| whole | whole | −327.9406 | −302.8886 | −0.295 | C–O 1.16, C–O 1.16 | O–Po 3.73, C–Po 3.80 | 3.25 | 0.09 | yes |
| whole | whole | −327.9361 | −302.8886 | −0.290 | C–O 1.16, C–O 1.16 | O–Po 3.62, C–Po 3.82 | 3.39 | 0.08 | yes |
| whole | whole | −327.9342 | −302.8886 | −0.289 | C–O 1.16, C–O 1.16 | O–Po 3.62, C–Po 3.74 | 3.25 | 0.15 | yes |
| whole | whole | −327.9301 | −302.8886 | −0.284 | C–O 1.16, C–O 1.16 | O–Po 3.57, C–Po 3.87 | 3.26 | 0.08 | yes |
| whole | whole | −327.9240 | −302.8886 | −0.278 | C–O 1.16, C–O 1.16 | C–Po 3.71, O–Po 3.86 | 3.44 | 0.10 | yes |
| whole | whole | −327.9171 | −302.8886 | −0.272 | C–O 1.16, C–O 1.16 | O–Po 3.56, C–Po 3.65 | 3.37 | 0.11 | yes |
| whole | whole | −327.9158 | −302.8886 | −0.270 | C–O 1.16, C–O 1.16 | O–Po 3.62, C–Po 3.77 | 3.31 | 0.11 | yes |
| whole | whole | −327.9092 | −302.8886 | −0.264 | C–O 1.16, C–O 1.16 | O–Po 3.61, C–Po 3.74 | 3.46 | 0.09 | yes |
| whole | whole | −327.8429 | −302.8886 | −0.197 | C–O 1.16, C–O 1.16 | O–Po 3.54, C–Po 4.12 | 3.91 | 0.06 | yes |

#### CO

| Started | Ended | Energy (eV) | E_slab (eV) | Adsorption energy (eV) | Its bonds (Å) | Closest contacts (Å) | Height (Å) | Face's largest move (Å) | Counts |
| --- | --- | --- | --- | --- | --- | --- | --- | --- | --- |
| whole | whole | −319.0141 | −302.8886 | −0.086 | O–C 1.13 | C–Po 3.72, O–Po 4.03 | 3.30 | 0.16 | yes |
| whole | whole | −319.0128 | −302.8886 | −0.085 | O–C 1.13 | C–Po 3.75, O–Po 3.97 | 3.27 | 0.11 | yes |
| whole | whole | −319.0100 | −302.8886 | −0.082 | O–C 1.13 | O–Po 3.95, C–Po 4.03 | 3.39 | 0.11 | yes |
| whole | whole | −319.0086 | −302.8886 | −0.081 | O–C 1.13 | C–Po 3.94, O–Po 4.12 | 3.39 | 0.08 | yes |
| whole | whole | −319.0078 | −302.8886 | −0.080 | O–C 1.13 | C–Po 3.84, O–Po 4.12 | 3.56 | 0.09 | yes |
| whole | whole | −319.0070 | −302.8886 | −0.079 | O–C 1.13 | C–Po 3.79, O–Po 3.94 | 3.24 | 0.09 | yes |
| whole | whole | −319.0069 | −302.8886 | −0.079 | O–C 1.13 | C–Po 3.57, O–Po 3.95 | 3.35 | 0.10 | yes |
| whole | whole | −319.0047 | −302.8886 | −0.077 | O–C 1.13 | C–Po 3.90, O–Po 4.12 | 3.65 | 0.06 | yes |
| whole | whole | −319.0020 | −302.8886 | −0.074 | O–C 1.13 | O–Po 3.90, C–Po 4.02 | 3.34 | 0.18 | yes |
| whole | whole | −319.0000 | −302.8886 | −0.072 | O–C 1.13 | C–Po 3.76, O–Po 4.02 | 3.43 | 0.09 | yes |
| whole | whole | −318.9904 | −302.8886 | −0.062 | O–C 1.13 | O–Po 3.99, C–Po 4.01 | 3.48 | 0.12 | yes |
| whole | whole | −318.9891 | −302.8886 | −0.061 | O–C 1.13 | C–Po 3.69, O–Po 3.93 | 3.36 | 0.24 | yes |
| whole | whole | −318.9858 | −302.8886 | −0.058 | O–C 1.13 | C–Po 3.70, O–Po 3.90 | 3.45 | 0.09 | yes |
| whole | whole | −318.9817 | −302.8886 | −0.054 | O–C 1.13 | C–Po 3.66, O–Po 3.86 | 3.54 | 0.16 | yes |

#### NH₃

| Started | Ended | Energy (eV) | E_slab (eV) | Adsorption energy (eV) | Its bonds (Å) | Closest contacts (Å) | Height (Å) | Face's largest move (Å) | Counts |
| --- | --- | --- | --- | --- | --- | --- | --- | --- | --- |
| whole | whole | −324.0581 | −302.8886 | −0.393 | N–H 1.01, N–H 1.01, N–H 1.01 | N–Po 2.90, H–Po 3.31 | 2.69 | 0.19 | yes |
| whole | whole | −323.9977 | −302.8886 | −0.332 | N–H 1.01, N–H 1.01, N–H 1.01 | N–Po 2.97, H–Po 3.30 | 2.85 | 0.16 | yes |
| whole | whole | −323.9945 | −302.8886 | −0.329 | N–H 1.01, N–H 1.01, N–H 1.01 | N–Po 3.04, H–Po 3.32 | 2.95 | 0.19 | yes |
| whole | whole | −323.9860 | −302.8886 | −0.321 | N–H 1.01, N–H 1.01, N–H 1.01 | N–Po 3.03, H–Po 3.37 | 2.86 | 0.16 | yes |
| whole | whole | −323.9776 | −302.8886 | −0.312 | N–H 1.01, N–H 1.01, N–H 1.01 | N–Po 2.96, H–Po 3.29 | 2.96 | 0.18 | yes |
| whole | whole | −323.9726 | −302.8886 | −0.307 | N–H 1.01, N–H 1.01, N–H 1.01 | N–Po 3.17, H–Po 3.20 | 2.93 | 0.13 | yes |
| whole | whole | −323.9720 | −302.8886 | −0.307 | N–H 1.01, N–H 1.01, N–H 1.01 | N–Po 2.98, H–Po 3.32 | 3.01 | 0.16 | yes |
| whole | whole | −323.8326 | −302.8886 | −0.167 | N–H 1.01, N–H 1.01, N–H 1.01 | H–Po 3.11, N–Po 3.96 | 2.93 | 0.13 | yes |
| whole | whole | −323.8052 | −302.8886 | −0.140 | N–H 1.01, N–H 1.01, N–H 1.01 | H–Po 3.33, N–Po 3.96 | 3.17 | 0.13 | yes |
| whole | whole | −323.7936 | −302.8886 | −0.128 | N–H 1.01, N–H 1.01, N–H 1.01 | H–Po 3.35, N–Po 3.73 | 3.18 | 0.12 | yes |
| whole | whole | −323.7868 | −302.8886 | −0.121 | N–H 1.01, N–H 1.01, N–H 1.01 | H–Po 3.36, N–Po 3.63 | 3.29 | 0.31 | yes |
| whole | whole | −323.7858 | −302.8886 | −0.120 | N–H 1.01, N–H 1.01, N–H 1.01 | H–Po 2.97, N–Po 3.96 | 3.18 | 0.23 | yes |
| whole | whole | −323.7680 | −302.8886 | −0.103 | N–H 1.01, N–H 1.01, N–H 1.01 | H–Po 3.39, N–Po 3.66 | 3.43 | 0.11 | yes |
| whole | whole | −323.7607 | −302.8886 | −0.095 | N–H 1.01, N–H 1.01, N–H 1.01 | H–Po 3.24, N–Po 3.81 | 3.61 | 0.15 | yes |

For the most strongly bound try, NH₃, E = −324.0581 − (−302.8886) − (−20.7768) = −0.393 eV.

### The check in DFT

These lowest tries are run as they are in r²SCAN+rVV10, with a dipole correction, a 600 eV cutoff and a 3×3×1 mesh. Forces remain, since DFT relaxes nothing here and the held atoms never moved. For the clean slab VASP printed:

```
       N       E                     dE             d eps       ncg     rms          rms(c)
DAV:   1     0.273080858734E+05    0.27308E+05   -0.58724E+05 10320   0.354E+03
DAV:   2     0.475653323068E+04   -0.22552E+05   -0.22183E+05  6975   0.128E+03
DAV:   3    -0.206706425657E+04   -0.68236E+04   -0.66427E+04  8880   0.600E+02
DAV:   4    -0.379100730672E+04   -0.17239E+04   -0.16518E+04 10890   0.383E+02
DAV:   5    -0.404842939955E+04   -0.25742E+03   -0.25064E+03 10665   0.193E+02
DAV:   6    -0.407296365128E+04   -0.24534E+02   -0.24187E+02 10965   0.544E+01    0.205E+01
DAV:   7    -0.380267018082E+04    0.27029E+03   -0.12098E+02  9180   0.638E+01    0.119E+01
DAV:   8    -0.381348462777E+04   -0.10814E+02   -0.65896E+01  9855   0.297E+01    0.114E+01
DAV:   9    -0.380456453439E+04    0.89201E+01   -0.10974E+02 10995   0.189E+01    0.731E+00
DAV:  10    -0.380289130174E+04    0.16732E+01   -0.15552E+01 10320   0.103E+01    0.287E+00
DAV:  11    -0.380273486033E+04    0.15644E+00   -0.24314E+00 10650   0.645E+00    0.174E+00
DAV:  12    -0.380273520615E+04   -0.34582E-03   -0.86347E-01 10485   0.345E+00    0.121E+00
DAV:  13    -0.380272911483E+04    0.60913E-02   -0.23251E-01 10275   0.188E+00    0.702E-01
DAV:  14    -0.380273781647E+04   -0.87016E-02   -0.10000E-01 10245   0.112E+00    0.375E-01
DAV:  15    -0.380273766324E+04    0.15323E-03   -0.34100E-02 10110   0.663E-01    0.214E-01
DAV:  16    -0.380273910866E+04   -0.14454E-02   -0.82102E-03  9870   0.374E-01    0.141E-01
DAV:  17    -0.380274100867E+04   -0.19000E-02   -0.26942E-03  9255   0.187E-01    0.830E-02
DAV:  18    -0.380274340511E+04   -0.23964E-02   -0.84249E-04  7290   0.113E-01    0.507E-02
DAV:  19    -0.380274519006E+04   -0.17850E-02   -0.33096E-04  5775   0.698E-02    0.326E-02
DAV:  20    -0.380274871388E+04   -0.35238E-02   -0.64509E-04  5445   0.505E-02    0.287E-02
DAV:  21    -0.380275006232E+04   -0.13484E-02   -0.20148E-04  5475   0.399E-02    0.196E-02
DAV:  22    -0.380275163355E+04   -0.15712E-02   -0.36189E-04  5025   0.432E-02    0.114E-02
DAV:  23    -0.380275213117E+04   -0.49763E-03   -0.15480E-04  5400   0.308E-02    0.647E-03
DAV:  24    -0.380275224335E+04   -0.11218E-03   -0.29153E-05  4695   0.275E-02    0.357E-03
DAV:  25    -0.380275234877E+04   -0.10541E-03   -0.16794E-05  4320   0.194E-02    0.220E-03
DAV:  26    -0.380275242415E+04   -0.75385E-04   -0.16903E-05  4410   0.187E-02
   1 F= -.38027524E+04 E0= -.38026426E+04  d E =-.219610E+00

  FREE ENERGIE OF THE ION-ELECTRON SYSTEM (eV)
  ---------------------------------------------------
  free  energy   TOTEN  =     -3802.75242415 eV

  energy  without entropy=    -3802.53281366  energy(sigma->0) =    -3802.64261890

 dipolmoment           0.000000      0.000000      0.629796 electrons x Angstroem
```

With NH₃:

```
       N       E                     dE             d eps       ncg     rms          rms(c)
DAV:   1    -0.382316647204E+04   -0.38232E+04   -0.18053E+01  9150   0.166E+01    0.350E+00
DAV:   2    -0.382322304425E+04   -0.56572E-01   -0.37324E+00 11295   0.724E+00    0.321E+00
DAV:   3    -0.382361117926E+04   -0.38814E+00   -0.45936E+00 10710   0.430E+00    0.316E+00
DAV:   4    -0.382324838570E+04    0.36279E+00   -0.41449E+00 10695   0.429E+00    0.254E+00
DAV:   5    -0.382322292710E+04    0.25459E-01   -0.66070E-01 10305   0.215E+00    0.613E-01
DAV:   6    -0.382322855514E+04   -0.56280E-02   -0.17947E-01 10740   0.168E+00    0.468E-01
DAV:   7    -0.382322762644E+04    0.92870E-03   -0.34882E-02 10050   0.703E-01    0.344E-01
DAV:   8    -0.382322882742E+04   -0.12010E-02   -0.87961E-03 10215   0.308E-01    0.110E-01
DAV:   9    -0.382322901931E+04   -0.19189E-03   -0.27634E-03  9330   0.218E-01    0.906E-02
DAV:  10    -0.382322916032E+04   -0.14100E-03   -0.10740E-03  6825   0.109E-01    0.402E-02
DAV:  11    -0.382322921467E+04   -0.54352E-04   -0.14661E-04  4875   0.551E-02
   1 F= -.38232292E+04 E0= -.38231175E+04  d E =-.223340E+00

  FREE ENERGIE OF THE ION-ELECTRON SYSTEM (eV)
  ---------------------------------------------------
  free  energy   TOTEN  =     -3823.22921467 eV

  energy  without entropy=    -3823.00587508  energy(sigma->0) =    -3823.11754488

 dipolmoment           0.000000      0.000000      0.247097 electrons x Angstroem

 POSITION                                       TOTAL-FORCE (eV/Angst)
 -----------------------------------------------------------------------------------
     -0.19860      7.63654     23.71422        -0.046891     -0.021228      0.055230
      1.36759      7.68160     23.26106         0.050698     -0.013529      0.036828
      0.69964      8.97774     24.02206         0.042435      0.060630      0.085062
      0.52723      8.24150     23.35079        -0.030561     -0.021754      0.010180
      3.94442      8.65574     13.65132        -0.020847     -0.023673      0.136622
      0.73712      8.59228     13.67672        -0.261404      0.177088      0.023917
      1.75813      2.06677     13.85972         0.001998      0.117782     -0.093818
      4.99570      1.96145     13.91238        -0.030372     -0.071105     -0.063975
      2.33111      9.72874     14.63488        -0.033225      0.110066     -0.144288
     -0.89238      9.66383     14.65106         0.047034     -0.059460      0.005384
      3.39134      3.06488     14.87309         0.021790      0.139561     -0.006004
      0.11377      3.06752     14.87789         0.095599     -0.023631      0.026706
     10.42247      8.65574     13.65132         0.101790      0.087869      0.046806
      7.21517      8.59228     13.67672        -0.150975      0.073046      0.027740
      8.23618      2.06677     13.85972         0.005429      0.058230     -0.089837
     11.47375      1.96145     13.91238        -0.037069     -0.068133     -0.064545
      8.80916      9.72874     14.63488        -0.002934      0.110792     -0.111146
      5.58567      9.66383     14.65106         0.103130      0.069211     -0.022782
      9.86939      3.06488     14.87309         0.041630      0.128970     -0.008114
      6.59182      3.06752     14.87789         0.074207     -0.016938      0.015876
      0.87436      0.83877      7.57258         0.041417      0.084499      0.026335
     -0.52426      7.46975      8.41508        -0.004116     -0.070963     -0.049899
     -1.49225     12.75227     10.75596        -0.026960     -0.107368      0.060997
      2.37940      6.19984     11.05925         0.013299      0.002515     -0.094907
      1.98969     12.16041     12.46958         0.105103      0.111754      0.086921
      1.98598     12.76460     16.13701        -0.081162      0.052570      0.017651
      4.65318      5.80946     17.70356        -0.017780      0.030565      0.043001
     -1.53461     12.34800     17.83517         0.077492      0.001256      0.088944
      7.35241      0.83877      7.57258         0.038347      0.091157      0.029145
      5.95379      7.46975      8.41508        -0.003695     -0.083294     -0.050856
      4.98579     12.75227     10.75596        -0.029144     -0.100458      0.056419
      8.85745      6.19984     11.05925         0.021398      0.001374     -0.095120
      8.46774     12.16041     12.46958         0.119126      0.107726      0.087782
      8.46403     12.76460     16.13701        -0.055049      0.038437      0.034008
     11.08846      5.79963     17.69089         0.013621      0.039900      0.019098
      4.90887     12.39324     17.82514         0.062493      0.018049      0.090604
     -2.15156     10.45681      7.88721        -0.048124      0.117739      0.019113
      1.09203     10.82613      8.02486         0.077491     -0.037415      0.003568
      1.09428      4.31866      8.32784        -0.142273     -0.126971     -0.079800
      4.27146      4.62234      8.51753         0.110929      0.018404     -0.095110
      4.47237      0.40401      9.33796        -0.067755      0.023394      0.097617
      4.07500      9.38528     10.96450        -0.060214      0.080729     -0.235225
      0.82148      9.41543     10.95336         0.046049      0.085535      0.039682
      1.38522      2.97398     11.21045         0.093326      0.074294     -0.051787
      4.66458      3.11802     11.26323        -0.018536     -0.113817     -0.005932
     -0.98783     12.48840     14.21677        -0.200106     -0.220918     -0.073174
      3.64232      5.89977     14.25718        -0.019831     -0.150727      0.032924
      0.38986      5.84678     14.35654         0.057598     -0.031298     -0.027660
      2.70447      9.17486     17.35767        -0.075200     -0.091709      0.095555
     -0.50052      9.07096     17.64411         0.085948     -0.055361     -0.123525
      3.16230      2.49975     17.63268        -0.058978     -0.045841     -0.008155
     -0.06816      2.59955     17.62556         0.062749      0.017001      0.056781
      3.02314      8.95985     20.54685         0.023798     -0.031800     -0.049539
     -0.21164      8.89086     20.61938         0.011754      0.071497      0.070109
      3.14653     12.18428     20.72541        -0.045512      0.007376      0.014223
      2.96376      5.73100     20.75685         0.018720     -0.019161     -0.028145
      2.97211      2.24335     20.75322        -0.020727      0.028615      0.125272
     -0.27110      2.40769     20.76498        -0.006823     -0.123066      0.097279
     -0.26564      5.56186     20.81966         0.017558      0.068075     -0.063728
     -0.07443     12.28651     20.89373         0.056408     -0.068856     -0.023675
      4.32649     10.45681      7.88721        -0.069481      0.084029      0.067757
      7.57007     10.82613      8.02486         0.112044     -0.063931      0.040352
      7.57232      4.31866      8.32784        -0.140277     -0.127963     -0.082545
     10.74951      4.62234      8.51753         0.111204      0.015590     -0.090682
     10.95042      0.40401      9.33796        -0.073245      0.030063      0.100841
     10.55305      9.38528     10.96450        -0.072418      0.031466     -0.193537
      7.29953      9.41543     10.95336         0.049668      0.140129      0.018048
      7.86326      2.97398     11.21045         0.092844      0.079487     -0.052440
     11.14263      3.11802     11.26323        -0.017397     -0.117879     -0.013915
      5.49022     12.48840     14.21677        -0.212748     -0.117339     -0.067366
     10.12037      5.89977     14.25718        -0.005590     -0.138086      0.012295
      6.86790      5.84678     14.35654         0.072167     -0.046102     -0.043168
      9.20957      9.14944     17.35626        -0.062043     -0.068989      0.020166
      5.96473      9.12554     17.44544         0.071689     -0.095963     -0.058861
      9.64218      2.48683     17.62326        -0.077121     -0.042782     -0.019300
      6.40707      2.61255     17.62347         0.078818     -0.019445      0.060663
      9.46745      8.91049     20.54212         0.021265      0.004064     -0.007662
      6.25958      8.90793     20.51816        -0.014051      0.039363      0.123876
      9.62911     12.16336     20.68203        -0.057171      0.007279      0.005038
      9.43711      5.71282     20.67962        -0.009768     -0.045930     -0.010252
      9.44416      2.22893     20.74241        -0.007364      0.010011      0.121873
      6.20906      2.41882     20.76610         0.001636     -0.070100      0.086376
      6.21189      5.59605     20.81233         0.043215      0.057023     -0.012678
      6.42061     12.25880     20.82056         0.020023     -0.051231     -0.007514
 -----------------------------------------------------------------------------------
    total drift:                                0.009771     -0.016370     -0.091006
```

For NH₃ alone:

```
  FREE ENERGIE OF THE ION-ELECTRON SYSTEM (eV)
  ---------------------------------------------------
  free  energy   TOTEN  =       -20.19720939 eV

  energy  without entropy=      -20.19720939  energy(sigma->0) =      -20.19720939
```

So E = −3823.1175 − (−3802.6426) − (−20.1972) = −0.278 eV, against PET-MAD's −0.393. The largest force on the molecule's atoms is 0.11 eV/Å.

With CO₂:

```
       N       E                     dE             d eps       ncg     rms          rms(c)
DAV:   1    -0.382880883569E+04   -0.38288E+04   -0.21749E+01  9315   0.173E+01    0.394E+00
DAV:   2    -0.384442074183E+04   -0.15612E+02   -0.70372E+01 11460   0.273E+01    0.114E+01
DAV:   3    -0.382689544952E+04    0.17525E+02   -0.25167E+01 11025   0.136E+01    0.259E+00
DAV:   4    -0.382808902482E+04   -0.11936E+01   -0.30929E+00 10905   0.378E+00    0.249E+00
DAV:   5    -0.382811516716E+04   -0.26142E-01   -0.41576E-01 11145   0.165E+00    0.209E+00
DAV:   6    -0.382812781871E+04   -0.12652E-01   -0.13712E-01 11370   0.111E+00    0.814E-01
DAV:   7    -0.382812002924E+04    0.77895E-02   -0.11010E-01 10545   0.974E-01    0.228E-01
DAV:   8    -0.382812026860E+04   -0.23936E-03   -0.18423E-02 10560   0.530E-01    0.219E-01
DAV:   9    -0.382812060294E+04   -0.33434E-03   -0.42999E-03  9585   0.213E-01    0.117E-01
DAV:  10    -0.382812060826E+04   -0.53189E-05   -0.17462E-03  7800   0.121E-01    0.602E-02
DAV:  11    -0.382812068068E+04   -0.72420E-04   -0.58389E-04  6435   0.887E-02
   1 F= -.38281207E+04 E0= -.38280122E+04  d E =-.217023E+00

  FREE ENERGIE OF THE ION-ELECTRON SYSTEM (eV)
  ---------------------------------------------------
  free  energy   TOTEN  =     -3828.12068068 eV

  energy  without entropy=    -3827.90365775  energy(sigma->0) =    -3828.01216921

 dipolmoment           0.000000      0.000000      0.630628 electrons x Angstroem

 POSITION                                       TOTAL-FORCE (eV/Angst)
 -----------------------------------------------------------------------------------
      1.42850     12.37782     24.03989         0.002349      0.062973     -0.118529
      4.53109      0.34257     23.95203        -0.000619      0.052506      0.080316
      1.30669     11.22699     24.12535         0.005093     -0.104037      0.072497
      3.94442      8.65574     13.65132        -0.061660     -0.025196      0.118289
      0.73712      8.59228     13.67672        -0.106294      0.095945      0.006594
      1.75813      2.06677     13.85972        -0.017407      0.079940     -0.097944
      4.99570      1.96145     13.91238        -0.009977     -0.062102     -0.078374
      2.33111      9.72874     14.63488        -0.024624      0.085842     -0.138928
     -0.89238      9.66383     14.65106         0.105659      0.089026      0.024178
      3.39134      3.06488     14.87309         0.037716      0.126231     -0.052248
      0.11377      3.06752     14.87789         0.080550     -0.018074      0.036162
     10.42247      8.65574     13.65132        -0.054483     -0.024239      0.114856
      7.21517      8.59228     13.67672        -0.107428      0.086947      0.003554
      8.23618      2.06677     13.85972        -0.025093      0.073356     -0.099824
     11.47375      1.96145     13.91238        -0.005269     -0.069456     -0.072678
      8.80916      9.72874     14.63488        -0.023602      0.093097     -0.150820
      5.58567      9.66383     14.65106         0.104450      0.098927      0.006379
      9.86939      3.06488     14.87309         0.041947      0.140437     -0.084142
      6.59182      3.06752     14.87789         0.077579     -0.020467      0.044317
      0.87436      0.83877      7.57258         0.041054      0.090927      0.031718
     -0.52426      7.46975      8.41508        -0.004132     -0.079159     -0.048903
     -1.49225     12.75227     10.75596        -0.025846     -0.103161      0.058177
      2.37940      6.19984     11.05925         0.017148     -0.001939     -0.093665
      1.98969     12.16041     12.46958         0.108919      0.100479      0.094877
      1.98598     12.76460     16.13701        -0.067665      0.042015      0.022869
      4.61379      5.80111     17.70098         0.021008      0.036590     -0.009369
     -1.57557     12.40641     17.78269         0.082421      0.012111      0.080011
      7.35241      0.83877      7.57258         0.041135      0.090969      0.031410
      5.95379      7.46975      8.41508        -0.004463     -0.079736     -0.048765
      4.98579     12.75227     10.75596        -0.025784     -0.103163      0.057757
      8.85745      6.19984     11.05925         0.016713     -0.002254     -0.093517
      8.46774     12.16041     12.46958         0.109004      0.101460      0.093535
      8.46403     12.76460     16.13701        -0.077787      0.045052      0.014437
     11.09872      5.81990     17.69955         0.019190      0.019378     -0.012836
      4.92195     12.40692     17.78625         0.074739      0.014480      0.083140
     -2.15156     10.45681      7.88721        -0.058412      0.085768      0.071654
      1.09203     10.82613      8.02486         0.093117     -0.059753      0.026848
      1.09428      4.31866      8.32784        -0.145262     -0.128079     -0.094755
      4.27146      4.62234      8.51753         0.112296      0.021033     -0.111900
      4.47237      0.40401      9.33796        -0.070750      0.043759      0.085506
      4.07500      9.38528     10.96450        -0.020984      0.076535     -0.232160
      0.82148      9.41543     10.95336         0.010211      0.131492      0.031194
      1.38522      2.97398     11.21045         0.099859      0.073438     -0.057432
      4.66458      3.11802     11.26323        -0.019800     -0.124151     -0.003240
     -0.98783     12.48840     14.21677        -0.215055     -0.127856     -0.097895
      3.64232      5.89977     14.25718        -0.020876     -0.136039      0.026417
      0.38986      5.84678     14.35654         0.069491     -0.072726     -0.047369
      2.70750      9.16989     17.38625        -0.052680     -0.061244      0.036276
     -0.52472      9.11982     17.45252         0.060445     -0.098375     -0.080418
      3.16073      2.50948     17.61351        -0.061780     -0.026830      0.028564
     -0.07037      2.61105     17.65007         0.051314      0.027844      0.025610
      3.00446      8.99697     20.52995         0.019932     -0.029141      0.018077
     -0.22772      8.86787     20.53780        -0.004776      0.051084      0.109386
      3.14895     12.20543     20.71694         0.020233      0.005305     -0.007706
      2.99164      5.58473     20.72229        -0.055731      0.037218      0.005162
      2.99112      2.37359     20.75150         0.040028     -0.049501      0.124790
     -0.24384      2.30404     20.74811        -0.062511     -0.040719      0.143744
     -0.24530      5.73829     20.76514         0.095546     -0.057438      0.005865
     -0.05306     12.27235     20.69722        -0.030100     -0.031544     -0.009174
      4.32649     10.45681      7.88721        -0.059510      0.085778      0.071936
      7.57007     10.82613      8.02486         0.093815     -0.060600      0.027324
      7.57232      4.31866      8.32784        -0.147019     -0.128254     -0.094263
     10.74951      4.62234      8.51753         0.113424      0.019445     -0.109402
     10.95042      0.40401      9.33796        -0.071540      0.041557      0.084918
     10.55305      9.38528     10.96450        -0.022285      0.075703     -0.232029
      7.29953      9.41543     10.95336         0.009585      0.134089      0.030496
      7.86326      2.97398     11.21045         0.099046      0.075616     -0.060100
     11.14263      3.11802     11.26323        -0.022836     -0.119488     -0.005834
      5.49022     12.48840     14.21677        -0.215695     -0.124153     -0.093100
     10.12037      5.89977     14.25718        -0.020746     -0.131399      0.027118
      6.86790      5.84678     14.35654         0.068417     -0.074967     -0.047415
      9.18643      9.16690     17.37739        -0.056605     -0.062040      0.045647
      5.95233      9.11624     17.44046         0.051988     -0.114076     -0.074538
      9.64149      2.51591     17.59893        -0.076551     -0.034199      0.064385
      6.40555      2.60470     17.65100         0.056881      0.011734      0.071647
      9.48549      8.99565     20.52397         0.011589      0.000480      0.019904
      6.25165      8.85144     20.52761        -0.007468      0.066452      0.110669
      9.62853     12.21918     20.71871        -0.031725     -0.011011      0.025932
      9.46504      5.58416     20.71294        -0.036680      0.043971      0.006117
      9.47066      2.38221     20.74710         0.008310     -0.083802      0.114926
      6.22923      2.28152     20.75846        -0.030755     -0.007775      0.103093
      6.23487      5.72629     20.76054         0.077101     -0.060328      0.004180
      6.42626     12.25769     20.71004         0.010962      0.001486      0.036817
 -----------------------------------------------------------------------------------
    total drift:                                0.007623     -0.020887      0.009966
```

For CO₂ alone:

```
  FREE ENERGIE OF THE ION-ELECTRON SYSTEM (eV)
  ---------------------------------------------------
  free  energy   TOTEN  =       -25.19075556 eV

  energy  without entropy=      -25.19075556  energy(sigma->0) =      -25.19075556
```

So E = −3828.0122 − (−3802.6426) − (−25.1908) = −0.179 eV, against PET-MAD's −0.318. The largest force on the molecule's atoms is 0.13 eV/Å.

With H₂O:

```
       N       E                     dE             d eps       ncg     rms          rms(c)
DAV:   1    -0.381832260190E+04   -0.38183E+04   -0.19017E+01  9120   0.168E+01    0.370E+00
DAV:   2    -0.382720300852E+04   -0.88804E+01   -0.52556E+01 11490   0.251E+01    0.823E+00
DAV:   3    -0.381732129298E+04    0.98817E+01   -0.44268E+01 11025   0.113E+01    0.265E+00
DAV:   4    -0.381799132607E+04   -0.67003E+00   -0.19188E+00 10950   0.327E+00    0.253E+00
DAV:   5    -0.381801352078E+04   -0.22195E-01   -0.32266E-01 10980   0.142E+00    0.195E+00
DAV:   6    -0.381802814482E+04   -0.14624E-01   -0.15236E-01 10815   0.119E+00    0.577E-01
DAV:   7    -0.381801881808E+04    0.93267E-02   -0.86986E-02 10725   0.100E+00    0.195E-01
DAV:   8    -0.381801995706E+04   -0.11390E-02   -0.11798E-02 10380   0.434E-01    0.205E-01
DAV:   9    -0.381802019922E+04   -0.24216E-03   -0.23662E-03  8895   0.131E-01    0.196E-01
DAV:  10    -0.381802023346E+04   -0.34242E-04   -0.34788E-04  6270   0.820E-02
   1 F= -.38180202E+04 E0= -.38179080E+04  d E =-.224428E+00

  FREE ENERGIE OF THE ION-ELECTRON SYSTEM (eV)
  ---------------------------------------------------
  free  energy   TOTEN  =     -3818.02023346 eV

  energy  without entropy=    -3817.79580526  energy(sigma->0) =    -3817.90801936

 dipolmoment           0.000000      0.000000      0.695633 electrons x Angstroem

 POSITION                                       TOTAL-FORCE (eV/Angst)
 -----------------------------------------------------------------------------------
      0.26172      7.20974     23.41672        -0.013021      0.004143      0.041813
      1.71101      7.48334     23.09592         0.018465      0.002614      0.028455
      0.90338      7.92822     23.38142         0.007304     -0.014967      0.074403
      3.94442      8.65574     13.65132        -0.026410     -0.007324      0.135951
      0.73712      8.59228     13.67672        -0.194385      0.144273      0.022803
      1.75813      2.06677     13.85972         0.006094      0.105922     -0.085660
      4.99570      1.96145     13.91238        -0.029985     -0.067429     -0.064964
      2.33111      9.72874     14.63488        -0.033430      0.098667     -0.171809
     -0.89238      9.66383     14.65106         0.076087     -0.018198      0.064386
      3.39134      3.06488     14.87309         0.028227      0.146312      0.000529
      0.11377      3.06752     14.87789         0.090819     -0.018081      0.015496
     10.42247      8.65574     13.65132         0.038610      0.058987      0.087826
      7.21517      8.59228     13.67672        -0.145707      0.082731      0.022954
      8.23618      2.06677     13.85972         0.001186      0.064800     -0.089856
     11.47375      1.96145     13.91238        -0.031474     -0.071003     -0.067162
      8.80916      9.72874     14.63488        -0.010248      0.103949     -0.148688
      5.58567      9.66383     14.65106         0.104258      0.073639     -0.010562
      9.86939      3.06488     14.87309         0.042760      0.134872     -0.037110
      6.59182      3.06752     14.87789         0.075219     -0.013111     -0.002167
      0.87436      0.83877      7.57258         0.041756      0.085662      0.028634
     -0.52426      7.46975      8.41508        -0.004674     -0.074342     -0.049343
     -1.49225     12.75227     10.75596        -0.026561     -0.104801      0.054447
      2.37940      6.19984     11.05925         0.015330     -0.000534     -0.094502
      1.98969     12.16041     12.46958         0.106865      0.108732      0.090801
      1.98598     12.76460     16.13701        -0.075738      0.052965      0.026340
      4.62619      5.83043     17.70221        -0.007784      0.032352      0.050898
     -1.52739     12.39742     17.83252         0.059757      0.012825      0.096509
      7.35241      0.83877      7.57258         0.040118      0.088113      0.029992
      5.95379      7.46975      8.41508        -0.005203     -0.080990     -0.049818
      4.98579     12.75227     10.75596        -0.027011     -0.101386      0.052271
      8.85745      6.19984     11.05925         0.020219     -0.000902     -0.096923
      8.46774     12.16041     12.46958         0.114491      0.107508      0.090158
      8.46403     12.76460     16.13701        -0.053560      0.035708      0.041369
     11.09889      5.82243     17.65843         0.013763      0.027429      0.041500
      4.91897     12.42803     17.81694         0.075878      0.004863      0.086855
     -2.15156     10.45681      7.88721        -0.044091      0.104702      0.040386
      1.09203     10.82613      8.02486         0.078265     -0.042957      0.010329
      1.09428      4.31866      8.32784        -0.142414     -0.127115     -0.086608
      4.27146      4.62234      8.51753         0.109783      0.020160     -0.097314
      4.47237      0.40401      9.33796        -0.070335      0.025900      0.089349
      4.07500      9.38528     10.96450        -0.045237      0.072609     -0.233207
      0.82148      9.41543     10.95336         0.033041      0.101385      0.036174
      1.38522      2.97398     11.21045         0.095108      0.078168     -0.049801
      4.66458      3.11802     11.26323        -0.018072     -0.112476     -0.000947
     -0.98783     12.48840     14.21677        -0.203848     -0.194444     -0.079353
      3.64232      5.89977     14.25718        -0.023794     -0.158331      0.026040
      0.38986      5.84678     14.35654         0.070825     -0.036471     -0.039126
      2.71138      9.18466     17.36711        -0.066180     -0.082672      0.073121
     -0.51240      9.11448     17.57966         0.100106     -0.062626     -0.090095
      3.15345      2.51651     17.63993        -0.068400     -0.046938     -0.019977
     -0.08164      2.60616     17.62457         0.074484      0.009307      0.061654
      2.99577      9.00295     20.53406         0.066471     -0.059139     -0.041033
     -0.22207      8.91273     20.58419        -0.031392      0.068954      0.060325
      3.14223     12.21308     20.69297        -0.073524      0.013279      0.030665
      2.92796      5.74418     20.74598         0.019229     -0.018603     -0.035222
      2.94716      2.26688     20.75517        -0.008114      0.030872      0.120514
     -0.29815      2.41160     20.75938        -0.006462     -0.082026      0.094467
     -0.31415      5.59053     20.79148         0.033786      0.031312     -0.047214
     -0.08215     12.30268     20.88201         0.046977     -0.056274     -0.034466
      4.32649     10.45681      7.88721        -0.060557      0.087705      0.065475
      7.57007     10.82613      8.02486         0.098872     -0.059222      0.035062
      7.57232      4.31866      8.32784        -0.142678     -0.127338     -0.085010
     10.74951      4.62234      8.51753         0.112081      0.019574     -0.093540
     10.95042      0.40401      9.33796        -0.074044      0.028425      0.090787
     10.55305      9.38528     10.96450        -0.053327      0.045527     -0.212505
      7.29953      9.41543     10.95336         0.032592      0.130483      0.020334
      7.86326      2.97398     11.21045         0.093940      0.083144     -0.054640
     11.14263      3.11802     11.26323        -0.019576     -0.110638     -0.004741
      5.49022     12.48840     14.21677        -0.211311     -0.131286     -0.082685
     10.12037      5.89977     14.25718        -0.024484     -0.137989      0.000618
      6.86790      5.84678     14.35654         0.069842     -0.045847     -0.038381
      9.20613      9.16210     17.36361        -0.087754     -0.069245      0.031259
      5.96663      9.14490     17.45747         0.060862     -0.106041     -0.059842
      9.63282      2.50767     17.61770        -0.083069     -0.037391      0.011868
      6.39684      2.62499     17.62309         0.068499     -0.013322      0.078481
      9.46676      8.92803     20.52915         0.013253      0.016340      0.015876
      6.24300      8.92633     20.52667        -0.009923      0.048874      0.116855
      9.61824     12.19226     20.68187        -0.042156     -0.017091      0.001428
      9.39725      5.71819     20.63246        -0.017470     -0.020226     -0.018083
      9.42042      2.27488     20.74333        -0.001493     -0.023155      0.114368
      6.18730      2.43100     20.76148        -0.012744     -0.035106      0.089692
      6.16756      5.63041     20.82101         0.067783      0.036313     -0.015781
      6.41414     12.28781     20.82092         0.004635     -0.043064     -0.011384
 -----------------------------------------------------------------------------------
    total drift:                                0.016123      0.011944     -0.007235
```

For H₂O alone:

```
  FREE ENERGIE OF THE ION-ELECTRON SYSTEM (eV)
  ---------------------------------------------------
  free  energy   TOTEN  =       -15.06444121 eV

  energy  without entropy=      -15.06444121  energy(sigma->0) =      -15.06444121
```

So E = −3817.9080 − (−3802.6426) − (−15.0644) = −0.201 eV, against PET-MAD's −0.313. The largest force on the molecule's atoms is 0.08 eV/Å.

### Result

| Molecule | PET-MAD (eV) | DFT at that geometry, where checked (eV) | Closest contacts (Å) |
| --- | --- | --- | --- |
| NH₃ | −0.39 | −0.28 | N–Po 2.90, H–Po 3.31 |
| CO₂ | −0.32 | −0.18 | C–Po 3.66, O–Po 3.83 |
| H₂O | −0.31 | −0.20 | H–Po 3.14, O–Po 3.17 |
| CO | −0.09 |  | C–Po 3.72, O–Po 4.03 |
| H₂O, split | 1.39 |  | H–Po 1.75, O–Po 2.32 |

DFT differs from PET-MAD by +0.11, +0.14 and +0.11 eV. The largest in size, 0.14 eV, is taken as PET-MAD's error bar for the molecules that were checked.

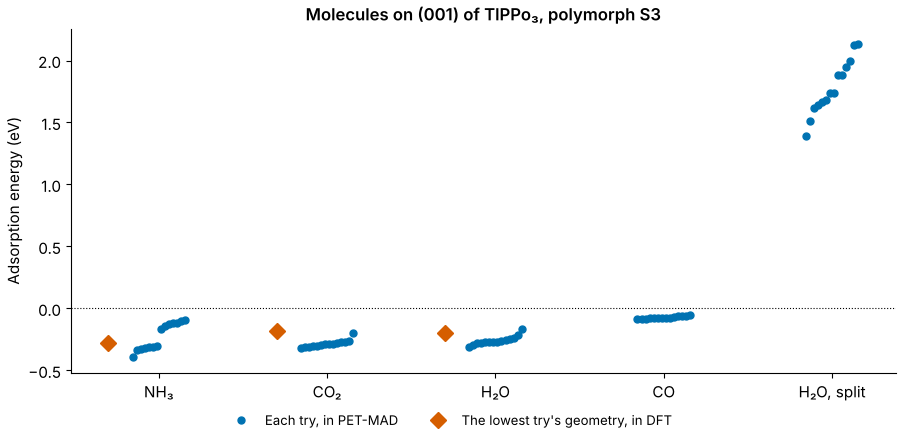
The adsorption energy at the end of each try that counts. Below zero the molecule is bound.

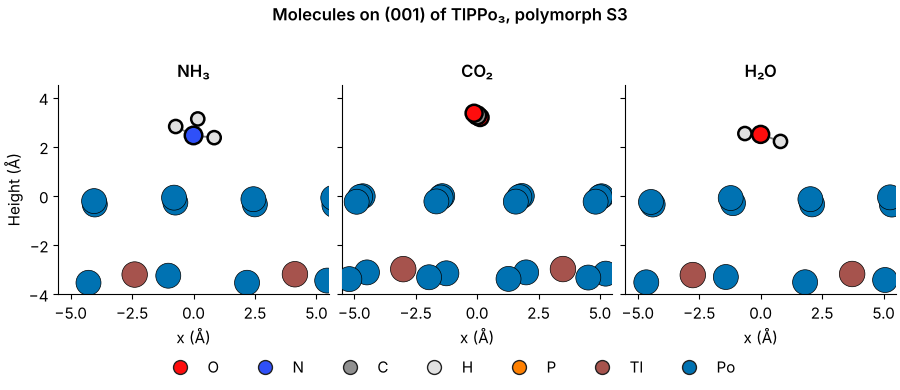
The geometries of the most strongly bound molecules in PET-MAD, seen along y, with a slice of the slab 7.2 Å deep. The molecule's atoms have heavy outlines and are drawn in front, and heights are from the face's outermost atom, which can lie outside the slice.

### Limits

These are static energies at 0 K for one molecule in each cell, with no zero-point energy or entropy. No barrier to splitting was calculated, and a search from random starts can miss the lowest site. Molecules with a spin, such as O₂, were left out, as PET-MAD has none. CO₂ was only started straight, and its lowest try stayed nearly so. Bent and bonded to the face, it might bind far more strongly. Spin–orbit coupling is left out, though it is strong in Tl and Po.

## Native point defects in polymorph S3 of TlPPo₃

### The set-up

The host is state S3. Its space group is P1, with 40 atoms in its smallest cell.

Each defect is put in a supercell of 80 atoms, whose edges are 12.96, 13.52 and 16.59 Å and whose angles are 93.1°, 99.0° and 102.7°. A defect lies 12.96 Å from its nearest image. The supercell's vectors are the rows (2, 0, 0), (0, 1, 0) and (0, 0, 1) in the small cell's. The cell is held at the perfect crystal's size and shape, as suits a dilute defect, and all the atoms move, with no symmetry imposed.

The energies are from VASP in r²SCAN+rVV10, with plane waves to 330 eV and lighter PAW datasets than the crystal's own relaxation had, as is usual for supercells. The supercell's k-mesh is 2×2×2, with a Gaussian smearing of 0.1 eV. The atoms are relaxed on it. A mesh with one more point along each axis then gives the energies that are used, and the difference measures their error. VASP's output for the small cell, with these settings, ended as follows.

```
       N       E                     dE             d eps       ncg     rms          rms(c)
...
DAV:   2    -0.191051035279E+04    0.43636E-01   -0.14055E+00 14140   0.444E+00    0.479E+00
DAV:   3    -0.191053863856E+04   -0.28286E-01   -0.71169E-01 15000   0.317E+00    0.253E+00
DAV:   4    -0.191050295072E+04    0.35688E-01   -0.33297E-01 14620   0.175E+00    0.935E-01
DAV:   5    -0.191050676321E+04   -0.38125E-02   -0.58771E-02 13760   0.745E-01    0.537E-01
DAV:   6    -0.191050671556E+04    0.47652E-04   -0.12786E-02 14170   0.342E-01    0.396E-01
DAV:   7    -0.191050679304E+04   -0.77483E-04   -0.33578E-03 15650   0.145E-01    0.157E-01
DAV:   8    -0.191050683004E+04   -0.37002E-04   -0.66834E-04 13290   0.936E-02    0.880E-02
DAV:   9    -0.191050684348E+04   -0.13441E-04   -0.19924E-04 11080   0.467E-02
   1 F= -.19105068E+04 E0= -.19104675E+04  d E =-.786077E-01

  free  energy   TOTEN  =     -1910.50684348 eV
  energy  without entropy=    -1910.42823580  energy(sigma->0) =    -1910.46753964
```

VASP's last iterations for it, and its energy in eV, were these.

```
       N       E                     dE             d eps       ncg     rms          rms(c)
...
DAV:   2    -0.382222688051E+04   -0.42554E-01   -0.13769E+00 12864   0.288E+00    0.777E+00
DAV:   3    -0.382221936429E+04    0.75162E-02   -0.29030E-01  9960   0.141E+00    0.172E+00
DAV:   4    -0.382222259762E+04   -0.32333E-02   -0.40237E-02 10720   0.501E-01    0.841E-01
DAV:   5    -0.382222158632E+04    0.10113E-02   -0.46487E-03 11288   0.181E-01    0.615E-01
DAV:   6    -0.382222157095E+04    0.15370E-04   -0.32423E-03 10288   0.170E-01    0.130E-01
DAV:   7    -0.382222160702E+04   -0.36068E-04   -0.61639E-04  7656   0.785E-02
   1 F= -.38222216E+04 E0= -.38221692E+04  d E =-.104790E+00

  free  energy   TOTEN  =     -3822.22160702 eV
  energy  without entropy=    -3822.11681662  energy(sigma->0) =    -3822.16921182
```

With the second sampling of k, which measures the error of the first, it gave this.

```
   1 F= -.38211991E+04 E0= -.38211209E+04  d E =-.156453E+00
```

With these settings the largest force in the small cell was 0.319 eV/Å, so its atoms were relaxed again, which left 0.220 eV/Å on a 6×3×2 mesh. The perfect supercell's energy is −3822.1692 eV, or −47.7771 eV per atom, against −1910.4675/40 = −47.7617 from the small cell on that mesh. On the denser mesh the supercell's is −3821.1209 eV, which is the one that the defects are compared with. The runs have no spin.

A defect's formation energy is

E_f = E_defect − E_perfect − Σ n_i μ_i,

where n_i atoms of element i are added from a reservoir at the chemical potential μ_i. With no gap to speak of in these runs, the electrons screen any charge, so only neutral cells are needed.

### The chemical potentials

The potentials must add up to the crystal's energy, and mustn't be so high that another phase would grow instead. From the competing phases that the structure search had relaxed in its learned potential, those that bound this region were picked, with the pure elements, and calculated with the supercells' settings. Each takes the form that that potential puts lowest at 0 K, or a nearly equal one, so molecular elements are solids or lone molecules with no thermal energy. A phase whose cell had already been relaxed in DFT, for the crystal's stability, keeps that cell, and only its atoms move. A large or difficult phase's cell was relaxed in the machine-learned potential that the table names, and only its atoms in DFT.

VASP's last line for each phase is this, with the cell that it's for.

```
P84             1 F= -.74743823E+03 E0= -.74743823E+03  d E =-.210086E-15
Po3             1 F= -.17708588E+03 E0= -.17708588E+03  d E =-.142558E-04
Tl8Po8          1 F= -.89810541E+03 E0= -.89809562E+03  d E =-.195847E-01
Tl10Po6         1 F= -.88634588E+03 E0= -.88633442E+03  d E =-.229216E-01
Tl1             1 F= -.52810473E+02 E0= -.52808545E+02  d E =-.385571E-02
```

A phase's energy is its E0 over its atoms, and its formation energy is that less the pure elements' in the same proportions. For the crystal that is −47.7617 − (0.2000 × (−52.8085) + 0.2000 × (−8.8981) + 0.6000 × (−59.0286)) = −0.003 eV per atom.

| Phase | Space group | Energy (eV/atom) | Formation energy (eV/atom) | In the learned potential | Source |
|---|---|---|---|---|---|
| P | P2/c | −8.8981 | 0.000 | 0.000 | DFT, in PET-MAD's cell |
| Po | P3_221 | −59.0286 | 0.000 | 0.000 | DFT |
| TlPo | I4/mcm | −56.1310 | −0.212 | −0.231 | DFT |
| Tl₅Po₃ | I4/mcm | −55.3959 | −0.255 | −0.276 | DFT |
| Tl | Im-3m | −52.8085 | 0.000 | 0.000 | DFT |
| TlPPo₃ | P1 | −47.7617 | −0.003 |  | DFT |

With these settings the crystal lies 82 meV per atom above a mixture of P, Po and TlPo, so no chemical potentials make it stable. A choice has to be made, and the one made here is to raise every other phase by those 82 meV per atom. The crystal then just touches that mixture, and the potentials can move only as far as the mixture's own can. This describes a metastable crystal that is kept from splitting, and a potential can exceed its pure element's by that much.

Writing Δμ for a potential less the pure element's, the crystal requires 0.2000 Δμ(Tl) + 0.2000 Δμ(P) + 0.6000 Δμ(Po) = −0.003 eV. The region's corners are these, in eV.

| Δμ(Tl) | Δμ(P) | Δμ(Po) | Phases that it touches |
|---|---|---|---|
| −0.34 | 0.08 | 0.08 | P, Po, TlPo |

So the neighbouring phases leave the potentials no room, and there is only one condition, fixed by those rival phases.

### Choosing each defect's site

The small cell has 40 distinct sites, and the widest corners of the atoms' Voronoi cells give 8 distinct voids. Its vectors are (6.478, −0.024, −0.021), (−2.933, 13.198, 0.033) and (−2.536, −1.537, 16.320) Å.

| Site | Fractional coordinates | In the small cell | Nearest atom (Å) |
|---|---|---|---|
| Tl1 | 0.538 0.633 0.652 | 1 |  |
| Tl2 | 0.157 0.031 0.943 | 1 |  |
| Tl3 | 0.486 0.140 0.642 | 1 |  |
| Tl4 | 0.279 0.102 0.168 | 1 |  |
| Tl5 | 0.086 0.569 0.838 | 1 |  |
| Tl6 | 0.459 0.587 0.266 | 1 |  |
| Tl7 | 0.597 0.075 0.836 | 1 |  |
| Tl8 | 0.791 0.082 0.276 | 1 |  |
| P1 | 0.617 0.358 0.090 | 1 |  |
| P2 | 0.873 0.769 0.017 | 1 |  |
| P3 | 0.686 0.857 0.077 | 1 |  |
| P4 | 0.808 0.275 0.028 | 1 |  |
| P5 | 0.123 0.358 0.090 | 1 |  |
| P6 | 0.369 0.773 0.015 | 1 |  |
| P7 | 0.185 0.861 0.076 | 1 |  |
| P8 | 0.305 0.267 0.031 | 1 |  |
| Po1 | 0.192 0.326 0.457 | 1 |  |
| Po2 | 0.787 0.584 0.465 | 1 |  |
| Po3 | 0.656 0.340 0.261 | 1 |  |
| Po4 | 0.856 0.803 0.847 | 1 |  |
| Po5 | 0.701 0.405 0.678 | 1 |  |
| Po6 | 0.742 0.565 0.058 | 1 |  |
| Po7 | 0.888 0.818 0.446 | 1 |  |
| Po8 | 0.557 0.073 0.453 | 1 |  |
| Po9 | 0.784 0.826 0.247 | 1 |  |
| Po10 | 0.739 0.335 0.860 | 1 |  |
| Po11 | 0.871 0.889 0.667 | 1 |  |
| Po12 | 0.045 0.104 0.748 | 1 |  |
| Po13 | 0.696 0.339 0.457 | 1 |  |
| Po14 | 0.282 0.582 0.457 | 1 |  |
| Po15 | 0.147 0.330 0.259 | 1 |  |
| Po16 | 0.367 0.820 0.846 | 1 |  |
| Po17 | 0.200 0.404 0.679 | 1 |  |
| Po18 | 0.243 0.568 0.052 | 1 |  |
| Po19 | 0.397 0.834 0.444 | 1 |  |
| Po20 | 0.076 0.097 0.469 | 1 |  |
| Po21 | 0.275 0.835 0.244 | 1 |  |
| Po22 | 0.246 0.331 0.861 | 1 |  |
| Po23 | 0.362 0.870 0.661 | 1 |  |
| Po24 | 0.757 0.068 0.050 | 1 |  |
| void 1 | 0.983 0.620 0.288 | 1 | 3.28 |
| void 2 | 0.586 0.550 0.860 | 1 | 3.27 |
| void 3 | 0.045 0.646 0.655 | 1 | 3.24 |
| void 4 | 0.565 0.615 0.891 | 1 | 3.01 |
| void 5 | 0.019 0.697 0.698 | 1 | 3.01 |
| void 6 | 0.980 0.514 0.215 | 1 | 3.01 |
| void 7 | 0.897 0.222 0.582 | 1 | 2.99 |
| void 8 | 0.986 0.696 0.625 | 1 | 2.95 |

Every vacancy, interstitial and antisite was first relaxed, shaken and neutral, in the potential PET-MAD, with the far atoms held, and the lowest site of each kind went on to DFT. The table gives the energy that it returned for each, in eV, with a star where the relaxation hadn't ended. The perfect supercell's was −294.573.

| Defect | Sites | Chosen |
|---|---|---|
| Tl vacancy | Tl1 −291.216; Tl2 −291.410; Tl3 −291.216; Tl4 −291.457; Tl5 −291.435; Tl6 −291.146; Tl7 −291.476; Tl8 −291.341 | Tl7 |
| Tl interstitial | void 1 −297.673; void 2 −297.466; void 3 −297.545; void 4 −297.464; void 5 −297.548; void 6 −297.670; void 7 −297.180; void 8 −297.544 | void 1 |
| Tl-on-P antisite | P1 −290.234; P2 −290.204; P3 −290.286; P4 −290.316; P5 −290.226; P6 −290.233; P7 −290.532; P8 −290.443 | P7 |
| Tl-on-Po antisite | Po1 −293.972; Po2 −294.015; Po3 −293.905; Po4 −293.973; Po5 −293.747; Po6 −294.310; Po7 −293.901; Po8 −293.904; Po9 −294.016; Po10 −294.022; Po11 −293.649; Po12 −294.191; Po13 −293.945; Po14 −293.850; Po15 −293.941; Po16 −293.843; Po17 −293.819; Po18 −294.100; Po19 −294.002; Po20 −294.073; Po21 −294.096; Po22 −293.921; Po23 −293.773; Po24 −293.343 | Po6 |
| P vacancy | P1 −287.588; P2 −287.528; P3 −287.658; P4 −287.662; P5 −287.697; P6 −287.850; P7 −287.867; P8 −287.879 | P8 |
| P interstitial | void 1 −298.923; void 2 −298.856; void 3 −298.993; void 4 −298.838; void 5 −298.939*; void 6 −298.719; void 7 −299.022; void 8 −299.030 | void 8 |
| P-on-Tl antisite | Tl1 −295.937*; Tl2 −296.142; Tl3 −295.967; Tl4 −296.018; Tl5 −295.874*; Tl6 −295.746*; Tl7 −296.185; Tl8 −295.960 | Tl7 |
| P-on-Po antisite | Po1 −296.228; Po2 −295.726; Po3 −296.208; Po4 −296.368; Po5 −295.928; Po6 −296.001; Po7 −296.205; Po8 −295.829; Po9 −295.931; Po10 −296.008; Po11 −296.353; Po12 −295.849; Po13 −296.211; Po14 −295.820; Po15 −296.177; Po16 −296.318; Po17 −295.843; Po18 −296.304; Po19 −296.106; Po20 −295.768; Po21 −295.940; Po22 −296.207; Po23 −295.827; Po24 −296.086 | Po4 |
| Po vacancy | Po1 −290.559; Po2 −290.825; Po3 −290.957; Po4 −290.987; Po5 −290.620; Po6 −291.164; Po7 −290.546; Po8 −290.882; Po9 −290.906; Po10 −291.006; Po11 −290.315; Po12 −291.171; Po13 −290.564; Po14 −290.747; Po15 −290.897; Po16 −290.989; Po17 −290.713; Po18 −290.957; Po19 −290.623; Po20 −290.830; Po21 −290.878; Po22 −290.810; Po23 −290.760; Po24 −290.732 | Po12 |
| Po interstitial | void 1 −297.062; void 2 −297.303*; void 3 −297.353*; void 4 −297.223*; void 5 −297.334*; void 6 −297.054; void 7 −297.035; void 8 −297.346* | void 3 |
| Po-on-Tl antisite | Tl1 −294.007; Tl2 −294.288*; Tl3 −294.107; Tl4 −293.821; Tl5 −294.145*; Tl6 −293.687; Tl7 −294.189; Tl8 −294.344 | Tl8 |
| Po-on-P antisite | P1 −290.667; P2 −290.706; P3 −290.767; P4 −290.712; P5 −290.714; P6 −290.618; P7 −290.967; P8 −291.153 | P8 |

Together these 144 relaxations took 4 min of wall time on 60 CPU cores.

### The defects, one by one

Each energy's error bar adds these in quadrature, in this order: its change with the second sampling of k, and the energy that the optimiser still expected to gain, or that of the last three steps where a large force was left. The sum goes up to the next 0.01 eV, unless it's within 0.003 eV of the one below, and is never under 0.01 eV. In VASP's lines F is the free energy and E0 the energy without smearing, which is the one used, and the count of steps starts again whenever the program did.

#### The Tl vacancy, on site Tl7

##### Charge 0

VASP printed this energy after each step of the relaxation, in eV, and then these last iterations.

```
   1 F= -.37686175E+04 E0= -.37685663E+04  d E =-.102483E+00
   1 F= -.37686648E+04 E0= -.37686149E+04  d E =-.376866E+04
   2 F= -.37686848E+04 E0= -.37686349E+04  d E =-.376868E+04
   3 F= -.37686938E+04 E0= -.37686440E+04  d E =-.376869E+04
   4 F= -.37686451E+04 E0= -.37685955E+04  d E =-.376865E+04
   5 F= -.37687007E+04 E0= -.37686511E+04  d E =-.376870E+04
   6 F= -.37687033E+04 E0= -.37686537E+04  d E =-.376870E+04
   7 F= -.37686711E+04 E0= -.37686224E+04  d E =-.376867E+04
   8 F= -.37687047E+04 E0= -.37686557E+04  d E =-.376870E+04
   9 F= -.37687067E+04 E0= -.37686578E+04  d E =-.376871E+04
  10 F= -.37687086E+04 E0= -.37686598E+04  d E =-.376871E+04
   1 F= -.37687093E+04 E0= -.37686609E+04  d E =-.969622E-01

       N       E                     dE             d eps       ncg     rms          rms(c)
...
DAV:   2    -0.376871003482E+04    0.17959E+00   -0.87920E-01 11535   0.216E+00    0.446E+00
DAV:   3    -0.376870403056E+04    0.60043E-02   -0.37960E-01 12225   0.139E+00    0.175E+00
DAV:   4    -0.376871058552E+04   -0.65550E-02   -0.62970E-02 12390   0.683E-01    0.684E-01
DAV:   5    -0.376870992626E+04    0.65926E-03   -0.59716E-03 11520   0.264E-01    0.335E-01
DAV:   6    -0.376870924416E+04    0.68210E-03   -0.35893E-03 11730   0.161E-01    0.885E-02
DAV:   7    -0.376870933126E+04   -0.87102E-04   -0.92110E-04  9270   0.763E-02
   1 F= -.37687093E+04 E0= -.37686609E+04  d E =-.969622E-01

  free  energy   TOTEN  =     -3768.70933126 eV
  energy  without entropy=    -3768.61236910  energy(sigma->0) =    -3768.66085018
```

It started from PET-MAD's structure, slightly shaken. In 12 steps F fell by 0.09 eV, E0 ended at −3768.6609 eV, and the largest force ended at 0.014 eV/Å.

Its atoms are P 1 to 16, Tl 17 to 31 and Po 32 to 79. These are the relaxed atoms nearest to the defect, and any others that moved far.

| Atom | From the defect (Å) | Offset x, y, z (Å) | Moved (Å) |
|---|---|---|---|
| Tl19 | 2.92 | −0.22 0.85 −2.78 | 0.52 |
| Tl18 | 3.04 | −2.59 −0.51 1.50 | 0.48 |
| Po67 | 3.26 | 2.89 0.58 −1.39 | 0.14 |
| Po41 | 3.27 | 0.07 3.25 0.34 | 0.22 |
| Po47 | 3.30 | −0.81 −3.20 0.08 | 0.14 |
| Po55 | 3.59 | 0.41 −0.35 3.55 | 0.07 |
| Tl25 | 3.85 | 3.40 −0.64 1.70 | 0.10 |
| Po43 | 3.89 | −3.49 0.64 −1.59 | 0.16 |
| P4 | 3.94 | 0.25 2.41 3.11 | 0.05 |
| Po54 | 3.96 | −0.55 −2.60 −2.94 | 0.19 |
| Po35 | 4.22 | 2.37 −3.49 0.16 | 0.04 |
| Po42 | 4.39 | 2.67 −2.12 −2.76 | 0.03 |
| Po53 | 4.67 | −3.14 3.43 0.36 | 0.05 |
| Po77 | 4.77 | 3.34 3.39 0.37 | 0.05 |

E_defect − E_perfect = −3768.6609 − (−3822.1692) = 53.508 eV.

With the second sampling of k the same atoms gave this.

```
   1 F= -.37676709E+04 E0= -.37675936E+04  d E =-.154659E+00
```

There the difference is −3767.5936 − (−3821.1209) = 53.527 eV, which is the one used, as that mesh is denser. The error bar is √(0.019² + 0.002²), which is rounded to 0.02 eV.

Against the pure elements, E_f = 53.527 + (−52.809) = 0.72 ± 0.02 eV. It becomes 0.72 + (−0.34) = 0.38 eV when fixed by the rival phases.

#### The Tl interstitial, from void 1

##### Charge 0

VASP printed this energy after each step of the relaxation, in eV, and then these last iterations.

```
   1 F= -.38758192E+04 E0= -.38757710E+04  d E =-.964174E-01
   1 F= -.38758774E+04 E0= -.38758281E+04  d E =-.387588E+04
   2 F= -.38758928E+04 E0= -.38758430E+04  d E =-.387589E+04
   3 F= -.38758995E+04 E0= -.38758494E+04  d E =-.387590E+04
   4 F= -.38758993E+04 E0= -.38758484E+04  d E =-.387590E+04
   5 F= -.38759004E+04 E0= -.38758492E+04  d E =-.387590E+04
   6 F= -.38759062E+04 E0= -.38758550E+04  d E =-.387591E+04
   7 F= -.38759054E+04 E0= -.38758544E+04  d E =-.387591E+04
   8 F= -.38759104E+04 E0= -.38758594E+04  d E =-.387591E+04
   9 F= -.38759115E+04 E0= -.38758604E+04  d E =-.387591E+04
   1 F= -.38759124E+04 E0= -.38758613E+04  d E =-.102322E+00

       N       E                     dE             d eps       ncg     rms          rms(c)
...
DAV:   2    -0.387592368742E+04    0.86158E-01   -0.40615E-01 11730   0.143E+00    0.298E+00
DAV:   3    -0.387590879352E+04    0.14894E-01   -0.19993E-01 12150   0.110E+00    0.125E+00
DAV:   4    -0.387591313458E+04   -0.43411E-02   -0.42200E-02 12375   0.491E-01    0.525E-01
DAV:   5    -0.387591293336E+04    0.20122E-03   -0.36401E-03 12150   0.196E-01    0.261E-01
DAV:   6    -0.387591234226E+04    0.59110E-03   -0.21544E-03 10410   0.143E-01    0.930E-02
DAV:   7    -0.387591243768E+04   -0.95419E-04   -0.10621E-03 10155   0.636E-02
   1 F= -.38759124E+04 E0= -.38758613E+04  d E =-.102322E+00

  free  energy   TOTEN  =     -3875.91243768 eV
  energy  without entropy=    -3875.81011549  energy(sigma->0) =    -3875.86127659
```

It started from PET-MAD's structure, slightly shaken. In 11 steps F fell by 0.09 eV, E0 ended at −3875.8613 eV, and the largest force ended at 0.016 eV/Å.

Its atoms are P 1 to 16, Tl 17 to 33 and Po 34 to 81. These are the relaxed atoms nearest to the defect, and any others that moved far.

| Atom | From the defect (Å) | Offset x, y, z (Å) | Moved (Å) |
|---|---|---|---|
| Tl33 (the defect's) | 0.00 | 0.00 0.00 0.00 |  |
| Po78 | 3.57 | 1.24 3.32 −0.39 | 0.06 |
| Po71 | 3.57 | 1.53 −0.49 3.19 | 0.09 |
| Po39 | 3.58 | −0.94 0.02 −3.46 | 0.09 |
| Po36 | 3.61 | −1.36 −3.35 −0.02 | 0.08 |
| Tl30 | 3.71 | 3.71 −0.22 0.06 | 0.63 |
| Po42 | 3.72 | −1.99 3.13 −0.32 | 0.04 |
| Po35 | 3.73 | −1.72 −0.35 3.29 | 0.06 |
| Tl22 | 3.74 | −3.74 −0.01 0.17 | 0.36 |
| Po72 | 3.92 | 1.88 −3.44 −0.07 | 0.05 |
| Po75 | 4.08 | 2.31 0.06 −3.37 | 0.05 |
| P1 | 4.13 | −1.22 −2.75 −2.83 | 0.04 |
| Po40 | 4.33 | −1.70 2.72 2.91 | 0.07 |
| P13 | 4.45 | 2.04 −2.76 −2.82 | 0.03 |

E_defect − E_perfect = −3875.8613 − (−3822.1692) = −53.692 eV.

With the second sampling of k the same atoms gave this.

```
   1 F= -.38748854E+04 E0= -.38748032E+04  d E =-.164383E+00
```

There the difference is −3874.8032 − (−3821.1209) = −53.682 eV, which is the one used, as that mesh is denser. The error bar is √(0.010² + 0.001²), which is rounded to 0.01 eV.

Against the pure elements, E_f = −53.682 − (−52.809) = −0.87 ± 0.01 eV. It becomes −0.87 − (−0.34) = −0.53 eV when fixed by the rival phases.

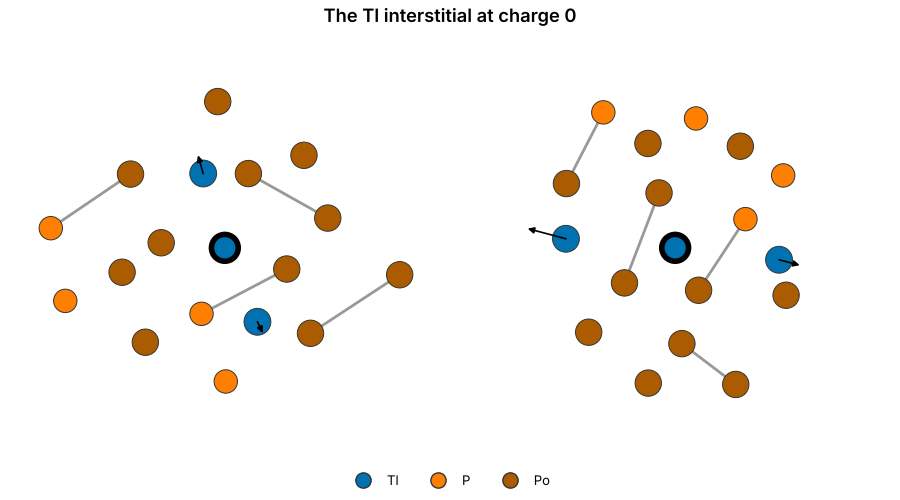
The relaxed atoms within 5.2 Å of the Tl interstitial at charge 0, in two views. The defect's own atom has a thick black ring. An arrow starts at an atom's new place and shows the move that brought it there, 2 times enlarged, where that is over 0.1 Å.

#### The Tl-on-P antisite, on site P7

##### Charge 0

VASP printed this energy after each step of the relaxation, in eV, and then these last iterations.

```
   1 F= -.38652042E+04 E0= -.38651548E+04  d E =-.987918E-01
   1 F= -.38654004E+04 E0= -.38653500E+04  d E =-.386540E+04
   2 F= -.38654636E+04 E0= -.38654127E+04  d E =-.386546E+04
   3 F= -.38654942E+04 E0= -.38654435E+04  d E =-.386549E+04
   4 F= -.38655134E+04 E0= -.38654628E+04  d E =-.386551E+04
   5 F= -.38655244E+04 E0= -.38654742E+04  d E =-.386552E+04
   6 F= -.38655229E+04 E0= -.38654732E+04  d E =-.386552E+04
   7 F= -.38655391E+04 E0= -.38654892E+04  d E =-.386554E+04
   8 F= -.38655176E+04 E0= -.38654675E+04  d E =-.386552E+04
   9 F= -.38655494E+04 E0= -.38654993E+04  d E =-.386555E+04
  10 F= -.38655527E+04 E0= -.38655027E+04  d E =-.386555E+04
  11 F= -.38655553E+04 E0= -.38655052E+04  d E =-.386556E+04
  12 F= -.38655570E+04 E0= -.38655068E+04  d E =-.386556E+04
  13 F= -.38655220E+04 E0= -.38654705E+04  d E =-.386552E+04
  14 F= -.38655573E+04 E0= -.38655068E+04  d E =-.386556E+04
  15 F= -.38655591E+04 E0= -.38655085E+04  d E =-.386556E+04
  16 F= -.38655328E+04 E0= -.38654824E+04  d E =-.386553E+04
  17 F= -.38655569E+04 E0= -.38655066E+04  d E =-.386556E+04
  18 F= -.38655607E+04 E0= -.38655103E+04  d E =-.386556E+04
   1 F= -.38655607E+04 E0= -.38655103E+04  d E =-.100825E+00

       N       E                     dE             d eps       ncg     rms          rms(c)
DAV:   1    -0.386556104318E+04   -0.38656E+04   -0.18908E-03  7980   0.154E-01    0.713E-02
DAV:   2    -0.386556069913E+04    0.34405E-03   -0.13786E-03  7335   0.136E-01    0.572E-02
DAV:   3    -0.386556070668E+04   -0.75527E-05   -0.14696E-04  5640   0.323E-02    0.338E-02
DAV:   4    -0.386556070262E+04    0.40576E-05   -0.43774E-05  4965   0.231E-02
   1 F= -.38655607E+04 E0= -.38655103E+04  d E =-.100825E+00

  free  energy   TOTEN  =     -3865.56070262 eV
  energy  without entropy=    -3865.45987759  energy(sigma->0) =    -3865.51029011
```

It started from PET-MAD's structure, slightly shaken. In 20 steps F fell by 0.36 eV, E0 ended at −3865.5103 eV, and the largest force ended at 0.013 eV/Å.

Its atoms are P 1 to 15, Tl 16 to 32 and Po 33 to 80. These are the relaxed atoms nearest to the defect, and any others that moved far.

| Atom | From the defect (Å) | Offset x, y, z (Å) | Moved (Å) |
|---|---|---|---|
| Tl16 (the defect's) | 0.00 | 0.00 0.00 0.00 | 0.94 |
| P6 | 2.80 | 1.54 −1.80 −1.48 | 0.14 |
| P9 | 2.83 | −1.65 −1.84 −1.37 | 0.18 |
| Tl20 | 3.13 | −0.83 2.66 1.44 | 0.66 |
| Po53 | 3.16 | 0.07 −2.02 2.43 | 0.63 |
| Tl18 | 3.31 | −0.46 1.85 −2.71 | 0.15 |
| P3 | 3.44 | 3.26 −0.90 −0.60 | 0.25 |
| P10 | 3.48 | −3.33 −0.88 −0.48 | 0.11 |
| Po56 | 3.76 | 3.05 1.95 −1.00 | 0.21 |
| Tl24 | 4.15 | 2.56 1.85 2.69 | 0.13 |
| Po80 | 4.17 | −3.53 2.05 −0.86 | 0.06 |
| Po65 | 4.18 | −3.13 −1.59 2.26 | 0.07 |
| Po41 | 4.22 | 3.29 −1.50 2.17 | 0.10 |
| Po60 | 4.43 | −1.57 −1.16 −3.98 | 0.21 |
| Po62 | 5.00 | −1.97 −4.49 −1.00 | 0.31 |
| Po55 | 7.79 | 2.15 0.02 −7.48 | 0.33 |

E_defect − E_perfect = −3865.5103 − (−3822.1692) = −43.341 eV.

With the second sampling of k the same atoms gave this.

```
   1 F= -.38645652E+04 E0= -.38644953E+04  d E =-.139876E+00
```

There the difference is −3864.4953 − (−3821.1209) = −43.374 eV, which is the one used, as that mesh is denser. The error bar is √(0.033² + 0.002²), which is rounded to 0.04 eV.

Against the pure elements, E_f = −43.374 − (−52.809) + (−8.898) = 0.54 ± 0.04 eV. It becomes 0.54 − (−0.34) + (0.08) = 0.96 eV when fixed by the rival phases.

#### The Tl-on-Po antisite, on site Po6

##### Charge 0

VASP printed this energy after each step of the relaxation, in eV, and then these last iterations.

```
   1 F= -.38161832E+04 E0= -.38161311E+04  d E =-.104183E+00
   1 F= -.38162447E+04 E0= -.38161921E+04  d E =-.381624E+04
   2 F= -.38162752E+04 E0= -.38162227E+04  d E =-.381628E+04
   3 F= -.38162928E+04 E0= -.38162404E+04  d E =-.381629E+04
   4 F= -.38163020E+04 E0= -.38162497E+04  d E =-.381630E+04
   5 F= -.38162944E+04 E0= -.38162423E+04  d E =-.381629E+04
   6 F= -.38163089E+04 E0= -.38162567E+04  d E =-.381631E+04
   7 F= -.38162914E+04 E0= -.38162393E+04  d E =-.381629E+04
   8 F= -.38163079E+04 E0= -.38162559E+04  d E =-.381631E+04
   9 F= -.38163040E+04 E0= -.38162522E+04  d E =-.381630E+04
  10 F= -.38163134E+04 E0= -.38162616E+04  d E =-.381631E+04
  11 F= -.38163043E+04 E0= -.38162523E+04  d E =-.381630E+04
  12 F= -.38163092E+04 E0= -.38162574E+04  d E =-.381631E+04
  13 F= -.38162977E+04 E0= -.38162460E+04  d E =-.381630E+04
   1 F= -.38162977E+04 E0= -.38162460E+04  d E =-.103323E+00
   1 F= -.38163134E+04 E0= -.38162616E+04  d E =-.103609E+00

       N       E                     dE             d eps       ncg     rms          rms(c)
...
DAV:   4    -0.381635573534E+04   -0.13397E+00   -0.15354E+00 12315   0.270E+00    0.328E+00
DAV:   5    -0.381631944777E+04    0.36288E-01   -0.14043E-01 11250   0.132E+00    0.184E+00
DAV:   6    -0.381631214085E+04    0.73069E-02   -0.10707E-01 12060   0.823E-01    0.446E-01
DAV:   7    -0.381631328762E+04   -0.11468E-02   -0.16268E-02 11115   0.396E-01    0.352E-01
DAV:   8    -0.381631345695E+04   -0.16933E-03   -0.24881E-03 10200   0.111E-01    0.171E-01
DAV:   9    -0.381631341910E+04    0.37856E-04   -0.43013E-04  7620   0.896E-02
   1 F= -.38163134E+04 E0= -.38162616E+04  d E =-.103609E+00

  free  energy   TOTEN  =     -3816.31341910 eV
  energy  without entropy=    -3816.20980993  energy(sigma->0) =    -3816.26161452
```

It started from PET-MAD's structure, slightly shaken. In 16 steps F fell by 0.13 eV, E0 ended at −3816.2616 eV, and the largest force ended at 0.059 eV/Å.

Its atoms are P 1 to 16, Tl 17 to 33 and Po 34 to 80. These are the relaxed atoms nearest to the defect, and any others that moved far.

| Atom | From the defect (Å) | Offset x, y, z (Å) | Moved (Å) |
|---|---|---|---|
| Tl25 (the defect's) | 0.00 | 0.00 0.00 0.00 | 1.83 |
| P2 | 3.22 | −0.08 2.31 −2.25 | 0.23 |
| P1 | 3.27 | −0.72 −2.89 −1.34 | 0.20 |
| Po74 | 3.47 | 2.92 −0.16 −1.87 | 0.15 |
| Po41 | 3.56 | −1.52 2.92 1.34 | 0.10 |
| Po77 | 3.66 | 1.73 2.97 1.26 | 0.04 |
| Tl22 | 3.77 | −3.28 −0.27 1.84 | 0.45 |
| Po36 | 3.86 | −0.84 −3.51 1.37 | 0.23 |
| Po50 | 4.00 | −3.57 −0.23 −1.80 | 0.10 |
| Tl31 | 4.15 | 3.76 −0.44 1.71 | 0.15 |
| P13 | 4.16 | 2.58 −3.01 −1.27 | 0.08 |
| P15 | 4.16 | 1.50 3.60 −1.47 | 0.01 |
| P3 | 4.18 | −1.68 3.55 −1.42 | 0.04 |
| Po71 | 4.64 | 2.38 −3.71 1.45 | 0.08 |

E_defect − E_perfect = −3816.2616 − (−3822.1692) = 5.908 eV.

With the second sampling of k the same atoms gave this.

```
   1 F= -.38154898E+04 E0= -.38154136E+04  d E =-.152260E+00
```

There the difference is −3815.4136 − (−3821.1209) = 5.707 eV, which is the one used, as that mesh is denser. The error bar is √(0.200² + 0.003²), which is rounded to 0.20 eV.

Against the pure elements, E_f = 5.707 − (−52.809) + (−59.029) = −0.51 ± 0.20 eV. It becomes −0.51 − (−0.34) + (0.08) = −0.09 eV when fixed by the rival phases.

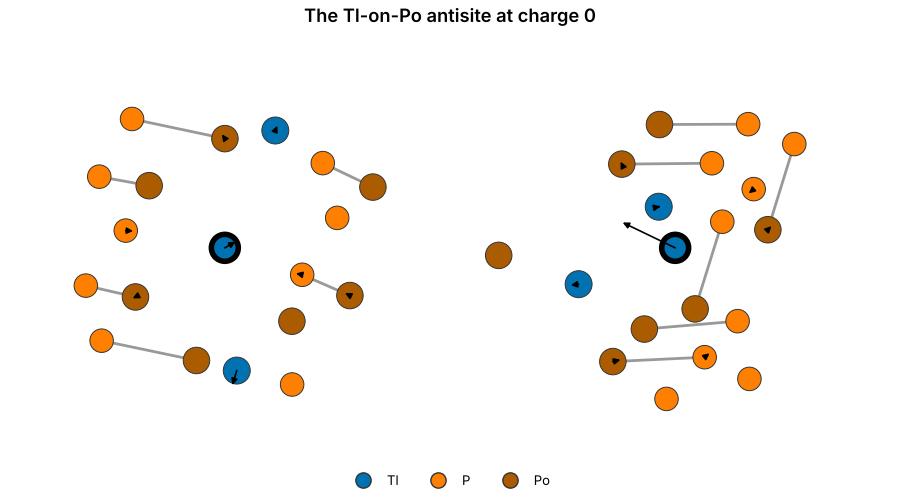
The relaxed atoms within 5.1 Å of the Tl-on-Po antisite at charge 0, in two views. The defect's own atom has a thick black ring. An arrow starts at an atom's new place and shows the move that brought it there, at true scale, where that is over 0.1 Å.

#### The P vacancy, on site P8

##### Charge 0

VASP printed this energy after each step of the relaxation, in eV, and then these last iterations.

```
   1 F= -.38121716E+04 E0= -.38121178E+04  d E =-.107626E+00
   1 F= -.38123094E+04 E0= -.38122597E+04  d E =-.381231E+04
   2 F= -.38123809E+04 E0= -.38123335E+04  d E =-.381238E+04
   3 F= -.38124162E+04 E0= -.38123688E+04  d E =-.381242E+04
   4 F= -.38124394E+04 E0= -.38123928E+04  d E =-.381244E+04
   5 F= -.38124549E+04 E0= -.38124089E+04  d E =-.381245E+04
   6 F= -.38124642E+04 E0= -.38124192E+04  d E =-.381246E+04
   7 F= -.38124511E+04 E0= -.38124075E+04  d E =-.381245E+04
   8 F= -.38124731E+04 E0= -.38124289E+04  d E =-.381247E+04
   9 F= -.38124691E+04 E0= -.38124235E+04  d E =-.381247E+04
  10 F= -.38124800E+04 E0= -.38124347E+04  d E =-.381248E+04
  11 F= -.38124296E+04 E0= -.38123857E+04  d E =-.381243E+04
  12 F= -.38124850E+04 E0= -.38124401E+04  d E =-.381248E+04
  13 F= -.38124868E+04 E0= -.38124421E+04  d E =-.381249E+04
  14 F= -.38124765E+04 E0= -.38124311E+04  d E =-.381248E+04
  15 F= -.38124910E+04 E0= -.38124460E+04  d E =-.381249E+04
  16 F= -.38124923E+04 E0= -.38124476E+04  d E =-.381249E+04
  17 F= -.38124323E+04 E0= -.38123885E+04  d E =-.381243E+04
  18 F= -.38124920E+04 E0= -.38124474E+04  d E =-.381249E+04
  19 F= -.38124956E+04 E0= -.38124510E+04  d E =-.381250E+04
  20 F= -.38124993E+04 E0= -.38124547E+04  d E =-.381250E+04
  21 F= -.38124985E+04 E0= -.38124539E+04  d E =-.381250E+04
  22 F= -.38124901E+04 E0= -.38124453E+04  d E =-.381249E+04
  23 F= -.38124999E+04 E0= -.38124552E+04  d E =-.381250E+04
  24 F= -.38124902E+04 E0= -.38124460E+04  d E =-.381249E+04
  25 F= -.38124969E+04 E0= -.38124525E+04  d E =-.381250E+04
  26 F= -.38124668E+04 E0= -.38124218E+04  d E =-.381247E+04
   1 F= -.38124970E+04 E0= -.38124526E+04  d E =-.887282E-01

       N       E                     dE             d eps       ncg     rms          rms(c)
...
DAV:   8    -0.381248421484E+04    0.47742E-01   -0.33004E-01 11730   0.132E+00    0.210E+00
DAV:   9    -0.381249663266E+04   -0.12418E-01   -0.13371E-01 11790   0.645E-01    0.132E+00
DAV:  10    -0.381249728935E+04   -0.65669E-03   -0.11229E-02 11370   0.256E-01    0.129E+00
DAV:  11    -0.381249694952E+04    0.33983E-03   -0.17515E-03 11100   0.131E-01    0.903E-01
DAV:  12    -0.381249691773E+04    0.31793E-04   -0.31515E-03 11265   0.247E-01    0.219E-01
DAV:  13    -0.381249700396E+04   -0.86238E-04   -0.97321E-04  8880   0.670E-02
   1 F= -.38124970E+04 E0= -.38124526E+04  d E =-.887282E-01

  free  energy   TOTEN  =     -3812.49700396 eV
  energy  without entropy=    -3812.40827573  energy(sigma->0) =    -3812.45263985
```

It started from PET-MAD's structure, slightly shaken. In 28 steps F fell by 0.33 eV, E0 ended at −3812.4526 eV, and the largest force ended at 0.024 eV/Å.

Its atoms are P 1 to 15, Tl 16 to 31 and Po 32 to 79. These are the relaxed atoms nearest to the defect, and any others that moved far.

| Atom | From the defect (Å) | Offset x, y, z (Å) | Moved (Å) |
|---|---|---|---|
| P5 | 1.90 | −1.47 0.83 0.86 | 0.32 |
| P1 | 1.92 | 1.49 0.94 0.76 | 0.28 |
| Tl17 | 2.88 | −0.02 −2.50 −1.42 | 0.44 |
| Po53 | 2.92 | −0.14 1.06 −2.71 | 0.09 |
| P4 | 3.27 | 3.26 0.14 −0.12 | 0.05 |
| Tl19 | 3.27 | 0.02 −2.42 2.20 | 0.06 |
| P11 | 3.27 | −3.26 0.13 −0.09 | 0.03 |
| Po34 | 3.78 | 1.51 0.54 3.42 | 0.33 |
| Po49 | 3.81 | −1.41 3.50 0.51 | 0.44 |
| Po46 | 3.92 | −1.79 0.44 3.46 | 0.25 |
| Po37 | 4.04 | 1.85 3.56 0.48 | 0.30 |
| Po79 | 4.10 | −3.14 −2.61 0.29 | 0.06 |
| Po55 | 4.27 | 3.40 −2.58 0.26 | 0.10 |
| Po41 | 4.32 | 3.06 1.06 −2.86 | 0.08 |
| Po43 | 5.15 | −0.39 −1.59 −4.88 | 0.30 |
| Tl20 | 5.63 | −2.48 4.23 −2.76 | 0.60 |
| Po48 | 6.12 | −0.09 1.87 −5.83 | 0.49 |
| Po32 | 7.56 | −2.21 0.20 7.22 | 0.32 |

E_defect − E_perfect = −3812.4526 − (−3822.1692) = 9.717 eV.

With the second sampling of k the same atoms gave this.

```
   1 F= -.38114748E+04 E0= -.38114105E+04  d E =-.128586E+00
```

There the difference is −3811.4105 − (−3821.1209) = 9.710 eV, which is the one used, as that mesh is denser. The error bar is √(0.006² + 0.009²), which is rounded to 0.01 eV.

Against the pure elements, E_f = 9.710 + (−8.898) = 0.81 ± 0.01 eV. It becomes 0.81 + (0.08) = 0.89 eV when fixed by the rival phases.

#### The P interstitial, from void 8

##### Charge 0

VASP printed this energy after each step of the relaxation, in eV, and then these last iterations.

```
   1 F= -.38297214E+04 E0= -.38296568E+04  d E =-.129272E+00
   1 F= -.38298783E+04 E0= -.38298165E+04  d E =-.382988E+04
   2 F= -.38299345E+04 E0= -.38298748E+04  d E =-.382993E+04
   3 F= -.38299806E+04 E0= -.38299242E+04  d E =-.382998E+04
   4 F= -.38300139E+04 E0= -.38299772E+04  d E =-.383001E+04
   5 F= -.38300876E+04 E0= -.38300487E+04  d E =-.383009E+04
   6 F= -.38301921E+04 E0= -.38301595E+04  d E =-.383019E+04
   7 F= -.38301615E+04 E0= -.38301329E+04  d E =-.383016E+04
   8 F= -.38302292E+04 E0= -.38301983E+04  d E =-.383023E+04
   9 F= -.38302453E+04 E0= -.38302155E+04  d E =-.383025E+04
  10 F= -.38302525E+04 E0= -.38302224E+04  d E =-.383025E+04
  11 F= -.38302594E+04 E0= -.38302290E+04  d E =-.383026E+04
  12 F= -.38302518E+04 E0= -.38302212E+04  d E =-.383025E+04
  13 F= -.38302652E+04 E0= -.38302345E+04  d E =-.383027E+04
  14 F= -.38302504E+04 E0= -.38302201E+04  d E =-.383025E+04
  15 F= -.38302727E+04 E0= -.38302425E+04  d E =-.383027E+04
  16 F= -.38302748E+04 E0= -.38302447E+04  d E =-.383027E+04
  17 F= -.38302523E+04 E0= -.38302227E+04  d E =-.383025E+04
  18 F= -.38302761E+04 E0= -.38302461E+04  d E =-.383028E+04
   1 F= -.38302776E+04 E0= -.38302477E+04  d E =-.599248E-01

       N       E                     dE             d eps       ncg     rms          rms(c)
...
DAV:   3    -0.383026878446E+04    0.23082E-02   -0.32484E-01 12780   0.137E+00    0.210E+00
DAV:   4    -0.383027760527E+04   -0.88208E-02   -0.65393E-02 12360   0.698E-01    0.772E-01
DAV:   5    -0.383027850989E+04   -0.90462E-03   -0.12844E-02 11910   0.301E-01    0.360E-01
DAV:   6    -0.383027791648E+04    0.59342E-03   -0.19138E-03 10455   0.163E-01    0.261E-01
DAV:   7    -0.383027759786E+04    0.31862E-03   -0.15515E-03  9210   0.160E-01    0.444E-02
DAV:   8    -0.383027764959E+04   -0.51732E-04   -0.67898E-04  8655   0.646E-02
   1 F= -.38302776E+04 E0= -.38302477E+04  d E =-.599248E-01

  free  energy   TOTEN  =     -3830.27764959 eV
  energy  without entropy=    -3830.21772483  energy(sigma->0) =    -3830.24768721
```

It started from PET-MAD's structure, slightly shaken. In 20 steps F fell by 0.56 eV, E0 ended at −3830.2477 eV, and the largest force ended at 0.025 eV/Å.

Its atoms are P 1 to 17, Tl 18 to 33 and Po 34 to 81. These are the relaxed atoms nearest to the defect, and any others that moved far.

| Atom | From the defect (Å) | Offset x, y, z (Å) | Moved (Å) |
|---|---|---|---|
| P17 (the defect's) | 0.00 | 0.00 0.00 0.00 |  |
| Po35 | 2.64 | 0.11 −0.89 −2.48 | 0.61 |
| Po44 | 2.68 | −1.31 2.34 0.11 | 0.49 |
| Po80 | 2.68 | 2.21 1.50 0.09 | 0.73 |
| Tl18 | 3.25 | −2.98 −1.12 0.66 | 1.05 |
| Tl30 | 3.53 | 0.17 −1.88 2.98 | 0.67 |
| Po37 | 3.83 | −1.41 1.33 3.30 | 0.22 |
| Po73 | 3.90 | 1.89 1.12 3.22 | 0.23 |
| Po40 | 4.09 | 0.26 2.22 −3.43 | 0.44 |
| Po38 | 4.15 | −1.02 −4.00 0.43 | 0.37 |
| Po74 | 4.28 | 2.24 −3.60 0.63 | 0.48 |
| Po47 | 4.39 | −3.11 −1.34 −2.79 | 0.34 |
| Po71 | 4.67 | 3.38 −1.33 −2.94 | 0.25 |
| Po56 | 4.87 | −4.38 2.13 0.16 | 0.25 |
| Tl26 | 4.90 | 4.81 −0.95 0.08 | 0.52 |
| Po50 | 5.98 | −4.31 −4.11 0.51 | 0.47 |
| Po79 | 6.67 | 2.44 −5.31 3.22 | 0.35 |
| Po62 | 6.95 | 5.44 −4.31 0.39 | 0.50 |
| Po64 | 7.34 | −6.22 2.00 −3.35 | 0.30 |
| Tl22 | 7.35 | −6.23 −2.05 3.32 | 0.63 |

E_defect − E_perfect = −3830.2477 − (−3822.1692) = −8.078 eV.

With the second sampling of k the same atoms gave this.

```
   1 F= -.38293618E+04 E0= -.38293072E+04  d E =-.109294E+00
```

There the difference is −3829.3072 − (−3821.1209) = −8.186 eV, which is the one used, as that mesh is denser. The error bar is √(0.108² + 0.001²), which is rounded to 0.11 eV.

Against the pure elements, E_f = −8.186 − (−8.898) = 0.71 ± 0.11 eV. It becomes 0.71 − (0.08) = 0.63 eV when fixed by the rival phases.

#### The P-on-Tl antisite, on site Tl7

##### Charge 0

VASP printed this energy after each step of the relaxation, in eV, and then these last iterations.

```
   1 F= -.37763804E+04 E0= -.37763175E+04  d E =-.125820E+00
   1 F= -.37764910E+04 E0= -.37764284E+04  d E =-.377649E+04
   2 F= -.37765321E+04 E0= -.37764702E+04  d E =-.377653E+04
   3 F= -.37765521E+04 E0= -.37764907E+04  d E =-.377655E+04
   4 F= -.37765511E+04 E0= -.37764909E+04  d E =-.377655E+04
   5 F= -.37765707E+04 E0= -.37765100E+04  d E =-.377657E+04
   6 F= -.37765734E+04 E0= -.37765127E+04  d E =-.377657E+04
   7 F= -.37765706E+04 E0= -.37765100E+04  d E =-.377657E+04
   8 F= -.37765842E+04 E0= -.37765248E+04  d E =-.377658E+04
   9 F= -.37765582E+04 E0= -.37765000E+04  d E =-.377656E+04
  10 F= -.37766088E+04 E0= -.37765498E+04  d E =-.377661E+04
  11 F= -.37766223E+04 E0= -.37765634E+04  d E =-.377662E+04
  12 F= -.37766296E+04 E0= -.37765707E+04  d E =-.377663E+04
  13 F= -.37766404E+04 E0= -.37765817E+04  d E =-.377664E+04
  14 F= -.37766522E+04 E0= -.37765939E+04  d E =-.377665E+04
  15 F= -.37766571E+04 E0= -.37765995E+04  d E =-.377666E+04
  16 F= -.37766719E+04 E0= -.37766137E+04  d E =-.377667E+04
  17 F= -.37766777E+04 E0= -.37766190E+04  d E =-.377668E+04
  18 F= -.37766761E+04 E0= -.37766170E+04  d E =-.377668E+04
  19 F= -.37766854E+04 E0= -.37766267E+04  d E =-.377669E+04
  20 F= -.37766696E+04 E0= -.37766121E+04  d E =-.377667E+04
  21 F= -.37766897E+04 E0= -.37766311E+04  d E =-.377669E+04
  22 F= -.37766918E+04 E0= -.37766332E+04  d E =-.377669E+04
   1 F= -.37766931E+04 E0= -.37766343E+04  d E =-.117633E+00

       N       E                     dE             d eps       ncg     rms          rms(c)
...
DAV:   3    -0.377668203795E+04    0.21328E-01   -0.92972E-01 11520   0.190E+00    0.298E+00
DAV:   4    -0.377669473731E+04   -0.12699E-01   -0.13907E-01 11775   0.115E+00    0.109E+00
DAV:   5    -0.377669440749E+04    0.32982E-03   -0.16660E-02 11025   0.398E-01    0.560E-01
DAV:   6    -0.377669291790E+04    0.14896E-02   -0.77937E-03 11670   0.239E-01    0.197E-01
DAV:   7    -0.377669311805E+04   -0.20014E-03   -0.21518E-03 10350   0.104E-01    0.994E-02
DAV:   8    -0.377669310554E+04    0.12502E-04   -0.11333E-04  5010   0.412E-02
   1 F= -.37766931E+04 E0= -.37766343E+04  d E =-.117633E+00

  free  energy   TOTEN  =     -3776.69310554 eV
  energy  without entropy=    -3776.57547302  energy(sigma->0) =    -3776.63428928
```

It started from PET-MAD's structure, slightly shaken. In 24 steps F fell by 0.31 eV, E0 ended at −3776.6343 eV, and the largest force ended at 0.018 eV/Å.

Its atoms are P 1 to 17, Tl 18 to 32 and Po 33 to 80. These are the relaxed atoms nearest to the defect, and any others that moved far.

| Atom | From the defect (Å) | Offset x, y, z (Å) | Moved (Å) |
|---|---|---|---|
| P9 (the defect's) | 0.00 | 0.00 0.00 0.00 | 0.98 |
| Po42 | 2.58 | −0.35 2.43 0.78 | 0.49 |
| Po68 | 2.66 | 1.85 0.36 −1.88 | 1.06 |
| Tl26 | 2.91 | 2.21 −0.74 1.73 | 0.93 |
| Tl20 | 3.18 | −1.66 0.55 −2.65 | 0.69 |
| Po43 | 3.98 | 1.77 −2.61 −2.43 | 0.32 |
| Tl19 | 4.02 | −3.28 −1.21 1.99 | 0.39 |
| P4 | 4.09 | −0.27 1.78 3.67 | 0.19 |
| Po48 | 4.15 | −1.53 −3.83 0.43 | 0.18 |
| Po55 | 4.18 | −1.43 −2.98 −2.55 | 0.28 |
| Po56 | 4.18 | −0.23 −1.02 4.05 | 0.16 |
| Po36 | 4.25 | 1.67 −3.86 0.58 | 0.22 |
| Po78 | 4.28 | 2.87 3.00 1.02 | 0.34 |
| Po37 | 4.51 | −0.51 3.96 −2.11 | 0.12 |
| Po44 | 4.62 | −4.52 −0.08 −0.93 | 0.43 |
| Tl31 | 5.52 | 5.45 −0.62 0.61 | 0.44 |

E_defect − E_perfect = −3776.6343 − (−3822.1692) = 45.535 eV.

With the second sampling of k the same atoms gave this.

```
   1 F= -.37757375E+04 E0= -.37756605E+04  d E =-.153921E+00
```

There the difference is −3775.6605 − (−3821.1209) = 45.460 eV, which is the one used, as that mesh is denser. The error bar is √(0.075² + 0.002²), which is rounded to 0.08 eV.

Against the pure elements, E_f = 45.460 + (−52.809) − (−8.898) = 1.55 ± 0.08 eV. It becomes 1.55 + (−0.34) − (0.08) = 1.12 eV when fixed by the rival phases.

#### The P-on-Po antisite, on site Po4

##### Charge 0

VASP printed this energy after each step of the relaxation, in eV, and then these last iterations.

```
   1 F= -.37711041E+04 E0= -.37710516E+04  d E =-.104833E+00
   1 F= -.37711831E+04 E0= -.37711320E+04  d E =-.377118E+04
   2 F= -.37712262E+04 E0= -.37711758E+04  d E =-.377123E+04
   3 F= -.37712470E+04 E0= -.37711977E+04  d E =-.377125E+04
   4 F= -.37712572E+04 E0= -.37712089E+04  d E =-.377126E+04
   5 F= -.37712664E+04 E0= -.37712187E+04  d E =-.377127E+04
   6 F= -.37712630E+04 E0= -.37712166E+04  d E =-.377126E+04
   7 F= -.37712762E+04 E0= -.37712293E+04  d E =-.377128E+04
   8 F= -.37712694E+04 E0= -.37712215E+04  d E =-.377127E+04
   9 F= -.37712776E+04 E0= -.37712302E+04  d E =-.377128E+04
  10 F= -.37712439E+04 E0= -.37711985E+04  d E =-.377124E+04
  11 F= -.37712805E+04 E0= -.37712340E+04  d E =-.377128E+04
  12 F= -.37712818E+04 E0= -.37712354E+04  d E =-.377128E+04
  13 F= -.37712286E+04 E0= -.37711811E+04  d E =-.377123E+04
  14 F= -.37712810E+04 E0= -.37712344E+04  d E =-.377128E+04
   1 F= -.37712827E+04 E0= -.37712363E+04  d E =-.929228E-01
   1 F= -.37712408E+04 E0= -.37711960E+04  d E =-.894669E-01
   1 F= -.37712827E+04 E0= -.37712363E+04  d E =-.929146E-01

       N       E                     dE             d eps       ncg     rms          rms(c)
...
DAV:   5    -0.377125196432E+04    0.37280E+00   -0.40178E+00 11595   0.476E+00    0.584E+00
DAV:   6    -0.377127293055E+04   -0.20966E-01   -0.72202E-01 11910   0.240E+00    0.246E+00
DAV:   7    -0.377128340237E+04   -0.10472E-01   -0.16337E-01 10890   0.981E-01    0.994E-01
DAV:   8    -0.377128215566E+04    0.12467E-02   -0.26320E-02 11925   0.459E-01    0.856E-01
DAV:   9    -0.377128268511E+04   -0.52944E-03   -0.59575E-03 11340   0.204E-01    0.305E-01
DAV:  10    -0.377128271593E+04   -0.30827E-04   -0.14390E-03  9840   0.123E-01
   1 F= -.37712827E+04 E0= -.37712363E+04  d E =-.929146E-01

  free  energy   TOTEN  =     -3771.28271593 eV
  energy  without entropy=    -3771.18980138  energy(sigma->0) =    -3771.23625866
```

It started from PET-MAD's structure, slightly shaken. In 18 steps F fell by 0.18 eV, E0 ended at −3771.2363 eV, and the largest force ended at 0.027 eV/Å.

Its atoms are P 1 to 17, Tl 18 to 33 and Po 34 to 80. These are the relaxed atoms nearest to the defect, and any others that moved far.

| Atom | From the defect (Å) | Offset x, y, z (Å) | Moved (Å) |
|---|---|---|---|
| P9 (the defect's) | 0.00 | 0.00 0.00 0.00 | 0.65 |
| P2 | 2.18 | −0.04 −0.67 2.08 | 0.12 |
| Po48 | 2.88 | −2.85 0.02 −0.43 | 0.32 |
| Tl27 | 3.02 | 1.22 2.68 0.69 | 0.33 |
| Tl30 | 3.17 | 1.25 −2.86 −0.56 | 1.10 |
| Po72 | 3.34 | 3.29 0.03 −0.61 | 0.22 |
| P16 | 3.47 | 1.63 0.40 3.04 | 0.04 |
| P3 | 3.61 | −1.64 0.36 3.20 | 0.11 |
| P15 | 3.90 | 3.21 −0.76 2.09 | 0.04 |
| Po43 | 3.91 | 0.83 1.42 −3.54 | 0.30 |
| P6 | 4.02 | −3.25 −0.75 2.25 | 0.14 |
| Tl24 | 4.02 | −2.02 3.37 −0.87 | 0.19 |
| Tl18 | 4.21 | −0.65 −1.96 −3.67 | 0.20 |
| Po55 | 4.35 | −2.40 1.05 −3.47 | 0.37 |

E_defect − E_perfect = −3771.2363 − (−3822.1692) = 50.933 eV.

With the second sampling of k the same atoms gave this.

```
   1 F= -.37702746E+04 E0= -.37702028E+04  d E =-.143537E+00
```

There the difference is −3770.2028 − (−3821.1209) = 50.918 eV, which is the one used, as that mesh is denser. The error bar is √(0.015² + 0.005²), which is rounded to 0.02 eV.

Against the pure elements, E_f = 50.918 − (−8.898) + (−59.029) = 0.79 ± 0.02 eV. It becomes 0.79 − (0.08) + (0.08) = 0.79 eV when fixed by the rival phases.

#### The Po interstitial, from void 3

##### Charge 0

VASP printed this energy after each step of the relaxation, in eV, and then these last iterations.

```
   1 F= -.38809422E+04 E0= -.38808917E+04  d E =-.101122E+00
   1 F= -.38811267E+04 E0= -.38810842E+04  d E =-.388113E+04
   2 F= -.38811860E+04 E0= -.38811475E+04  d E =-.388119E+04
   3 F= -.38812214E+04 E0= -.38811861E+04  d E =-.388122E+04
   4 F= -.38812286E+04 E0= -.38811946E+04  d E =-.388123E+04
   5 F= -.38812230E+04 E0= -.38811891E+04  d E =-.388122E+04
   6 F= -.38812168E+04 E0= -.38811829E+04  d E =-.388122E+04
   7 F= -.38811911E+04 E0= -.38811572E+04  d E =-.388119E+04
   8 F= -.38812154E+04 E0= -.38811814E+04  d E =-.388122E+04
   9 F= -.38812191E+04 E0= -.38811851E+04  d E =-.388122E+04
  10 F= -.38812243E+04 E0= -.38811906E+04  d E =-.388122E+04
  11 F= -.38811529E+04 E0= -.38811195E+04  d E =-.388115E+04
  12 F= -.38812294E+04 E0= -.38811959E+04  d E =-.388123E+04
   1 F= -.38812329E+04 E0= -.38811995E+04  d E =-.668602E-01

       N       E                     dE             d eps       ncg     rms          rms(c)
...
DAV:   3    -0.388122251761E+04    0.58640E-02   -0.44239E-01 12240   0.134E+00    0.258E+00
DAV:   4    -0.388123345622E+04   -0.10939E-01   -0.10121E-01 13155   0.777E-01    0.955E-01
DAV:   5    -0.388123370655E+04   -0.25034E-03   -0.19590E-02 11655   0.463E-01    0.410E-01
DAV:   6    -0.388123280278E+04    0.90378E-03   -0.46470E-03 11715   0.215E-01    0.222E-01
DAV:   7    -0.388123291561E+04   -0.11284E-03   -0.19757E-03 11295   0.102E-01    0.538E-02
DAV:   8    -0.388123291993E+04   -0.43114E-05   -0.12838E-04  5310   0.423E-02
   1 F= -.38812329E+04 E0= -.38811995E+04  d E =-.668602E-01

  free  energy   TOTEN  =     -3881.23291993 eV
  energy  without entropy=    -3881.16605974  energy(sigma->0) =    -3881.19948984
```

It started from PET-MAD's structure, slightly shaken. In 14 steps F fell by 0.29 eV, E0 ended at −3881.1995 eV, and the largest force ended at 0.082 eV/Å.

Its atoms are P 1 to 16, Tl 17 to 32 and Po 33 to 81. These are the relaxed atoms nearest to the defect, and any others that moved far.

| Atom | From the defect (Å) | Offset x, y, z (Å) | Moved (Å) |
|---|---|---|---|
| Po81 (the defect's) | 0.00 | 0.00 0.00 0.00 |  |
| Po61 | 3.06 | −0.11 −3.04 0.35 | 0.12 |
| Po58 | 3.13 | 0.60 −0.34 −3.06 | 0.11 |
| Po67 | 3.47 | −0.31 3.46 0.06 | 0.09 |
| Tl25 | 3.57 | −3.55 0.00 −0.37 | 2.01 |
| Tl21 | 3.63 | 1.80 −1.13 2.94 | 0.35 |
| Po60 | 3.64 | −0.60 1.99 2.99 | 0.16 |
| Po55 | 4.32 | 2.92 3.18 −0.01 | 0.07 |
| Po70 | 4.43 | −2.68 −0.35 −3.51 | 0.29 |
| Tl17 | 4.44 | 4.44 −0.02 0.05 | 0.52 |
| Po49 | 4.47 | 3.16 −3.15 0.40 | 0.17 |
| Po48 | 4.59 | 2.66 2.23 3.00 | 0.03 |
| Po63 | 4.61 | 0.64 2.79 −3.61 | 0.07 |
| Po73 | 4.71 | −3.33 −3.31 0.34 | 0.35 |
| Tl30 | 6.76 | −1.12 0.16 −6.67 | 0.37 |

E_defect − E_perfect = −3881.1995 − (−3822.1692) = −59.030 eV.

With the second sampling of k the same atoms gave this.

```
   1 F= -.38801791E+04 E0= -.38801096E+04  d E =-.138973E+00
```

There the difference is −3880.1096 − (−3821.1209) = −58.989 eV, which is the one used, as that mesh is denser. The error bar is √(0.042² + 0.004²), which is rounded to 0.04 eV.

Against the pure elements, E_f = −58.989 − (−59.029) = 0.04 ± 0.04 eV. It becomes 0.04 − (0.08) = −0.04 eV when fixed by the rival phases.

#### The Po-on-Tl antisite, on site Tl8

##### Charge 0

VASP printed this energy after each step of the relaxation, in eV, and then these last iterations.

```
   1 F= -.38274906E+04 E0= -.38274469E+04  d E =-.872606E-01
   1 F= -.38276383E+04 E0= -.38275950E+04  d E =-.382764E+04
   2 F= -.38276768E+04 E0= -.38276342E+04  d E =-.382768E+04
   3 F= -.38276979E+04 E0= -.38276558E+04  d E =-.382770E+04
   4 F= -.38277102E+04 E0= -.38276686E+04  d E =-.382771E+04
   5 F= -.38277057E+04 E0= -.38276651E+04  d E =-.382771E+04
   6 F= -.38277233E+04 E0= -.38276822E+04  d E =-.382772E+04
   7 F= -.38277272E+04 E0= -.38276852E+04  d E =-.382773E+04
   8 F= -.38277269E+04 E0= -.38276848E+04  d E =-.382773E+04
   9 F= -.38277327E+04 E0= -.38276909E+04  d E =-.382773E+04
  10 F= -.38277367E+04 E0= -.38276954E+04  d E =-.382774E+04
  11 F= -.38277429E+04 E0= -.38277013E+04  d E =-.382774E+04
  12 F= -.38277451E+04 E0= -.38277032E+04  d E =-.382775E+04
  13 F= -.38277465E+04 E0= -.38277044E+04  d E =-.382775E+04
   1 F= -.38277474E+04 E0= -.38277051E+04  d E =-.845455E-01

       N       E                     dE             d eps       ncg     rms          rms(c)
...
DAV:   3    -0.382773851405E+04    0.83780E-02   -0.63039E-01 12435   0.169E+00    0.240E+00
DAV:   4    -0.382774864990E+04   -0.10136E-01   -0.10465E-01 12420   0.936E-01    0.909E-01
DAV:   5    -0.382774849829E+04    0.15161E-03   -0.13294E-02 11250   0.363E-01    0.408E-01
DAV:   6    -0.382774720836E+04    0.12899E-02   -0.57460E-03 11745   0.222E-01    0.167E-01
DAV:   7    -0.382774738233E+04   -0.17397E-03   -0.19940E-03  9990   0.955E-02    0.825E-02
DAV:   8    -0.382774737591E+04    0.64190E-05   -0.94380E-05  4950   0.438E-02
   1 F= -.38277474E+04 E0= -.38277051E+04  d E =-.845455E-01

  free  energy   TOTEN  =     -3827.74737591 eV
  energy  without entropy=    -3827.66283045  energy(sigma->0) =    -3827.70510318
```

It started from PET-MAD's structure, slightly shaken. In 15 steps F fell by 0.26 eV, E0 ended at −3827.7051 eV, and the largest force ended at 0.013 eV/Å.

Its atoms are P 1 to 16, Tl 17 to 31 and Po 32 to 80. These are the relaxed atoms nearest to the defect, and any others that moved far.

| Atom | From the defect (Å) | Offset x, y, z (Å) | Moved (Å) |
|---|---|---|---|
| Po32 (the defect's) | 0.00 | 0.00 0.00 0.00 | 0.93 |
| Po76 | 3.05 | 0.18 −0.22 3.04 | 0.46 |
| Po41 | 3.25 | −0.17 −3.23 −0.32 | 0.08 |
| Po71 | 3.28 | 0.59 3.23 0.01 | 0.16 |
| Tl27 | 3.43 | 2.91 0.40 −1.79 | 0.50 |
| Po56 | 3.46 | −0.56 0.25 −3.41 | 0.04 |
| Tl20 | 3.56 | −3.48 0.26 −0.70 | 1.01 |
| P3 | 4.05 | −0.39 −2.60 −3.08 | 0.09 |
| Po40 | 4.26 | −3.08 −0.34 2.93 | 0.33 |
| Po35 | 4.44 | −2.63 3.58 0.03 | 0.17 |
| Po77 | 4.48 | 3.06 −3.25 −0.39 | 0.07 |
| Po57 | 4.52 | 0.29 3.09 3.29 | 0.22 |
| Po64 | 4.67 | 3.44 −0.33 3.14 | 0.23 |
| Po39 | 4.78 | 0.00 −3.75 2.96 | 0.06 |

E_defect − E_perfect = −3827.7051 − (−3822.1692) = −5.536 eV.

With the second sampling of k the same atoms gave this.

```
   1 F= -.38267401E+04 E0= -.38266698E+04  d E =-.140549E+00
```

There the difference is −3826.6698 − (−3821.1209) = −5.549 eV, which is the one used, as that mesh is denser. The error bar is √(0.013² + 0.001²), which is rounded to 0.02 eV.

Against the pure elements, E_f = −5.549 + (−52.809) − (−59.029) = 0.67 ± 0.02 eV. It becomes 0.67 + (−0.34) − (0.08) = 0.25 eV when fixed by the rival phases.

#### The Po-on-P antisite, on site P8

##### Charge 0

VASP printed this energy after each step of the relaxation, in eV, and then these last iterations.

```
   1 F= -.38713437E+04 E0= -.38712974E+04  d E =-.925835E-01
   1 F= -.38714746E+04 E0= -.38714268E+04  d E =-.387147E+04
   2 F= -.38715073E+04 E0= -.38714591E+04  d E =-.387151E+04
   3 F= -.38715121E+04 E0= -.38714639E+04  d E =-.387151E+04
   4 F= -.38715240E+04 E0= -.38714760E+04  d E =-.387152E+04
   5 F= -.38715115E+04 E0= -.38714638E+04  d E =-.387151E+04
   6 F= -.38715364E+04 E0= -.38714884E+04  d E =-.387154E+04
   7 F= -.38715397E+04 E0= -.38714916E+04  d E =-.387154E+04
   8 F= -.38715424E+04 E0= -.38714944E+04  d E =-.387154E+04
   9 F= -.38715452E+04 E0= -.38714975E+04  d E =-.387155E+04
  10 F= -.38715363E+04 E0= -.38714888E+04  d E =-.387154E+04
  11 F= -.38715448E+04 E0= -.38714973E+04  d E =-.387154E+04
  12 F= -.38714817E+04 E0= -.38714337E+04  d E =-.387148E+04
  13 F= -.38715484E+04 E0= -.38715007E+04  d E =-.387155E+04
   1 F= -.38715490E+04 E0= -.38715014E+04  d E =-.952573E-01
   1 F= -.38715304E+04 E0= -.38714833E+04  d E =-.942033E-01
   1 F= -.38715496E+04 E0= -.38715021E+04  d E =-.949832E-01

       N       E                     dE             d eps       ncg     rms          rms(c)
...
DAV:   4    -0.387167036207E+04    0.49284E+00   -0.63189E+00 11595   0.579E+00    0.604E+00
DAV:   5    -0.387155304370E+04    0.11732E+00   -0.80871E-01 12330   0.250E+00    0.316E+00
DAV:   6    -0.387154768509E+04    0.53586E-02   -0.25138E-01 12480   0.126E+00    0.934E-01
DAV:   7    -0.387154932277E+04   -0.16377E-02   -0.37987E-02 11460   0.580E-01    0.494E-01
DAV:   8    -0.387154953099E+04   -0.20822E-03   -0.60332E-03 11220   0.203E-01    0.371E-01
DAV:   9    -0.387154962542E+04   -0.94424E-04   -0.11961E-03  9885   0.914E-02
   1 F= -.38715496E+04 E0= -.38715021E+04  d E =-.949832E-01

  free  energy   TOTEN  =     -3871.54962542 eV
  energy  without entropy=    -3871.45464222  energy(sigma->0) =    -3871.50213382
```

It started from PET-MAD's structure, slightly shaken. In 17 steps F fell by 0.21 eV, E0 ended at −3871.5021 eV, and the largest force ended at 0.021 eV/Å.

Its atoms are P 1 to 15, Tl 16 to 31 and Po 32 to 80. These are the relaxed atoms nearest to the defect, and any others that moved far.

| Atom | From the defect (Å) | Offset x, y, z (Å) | Moved (Å) |
|---|---|---|---|
| Po32 (the defect's) | 0.00 | 0.00 0.00 0.00 | 0.54 |
| P5 | 2.59 | −1.72 1.68 0.97 | 0.17 |
| P1 | 2.61 | 1.70 1.73 0.97 | 0.21 |
| Tl17 | 3.29 | −0.05 −2.74 −1.81 | 0.41 |
| P4 | 3.37 | 3.28 0.75 −0.13 | 0.17 |
| P11 | 3.39 | −3.32 0.71 −0.11 | 0.12 |
| Po54 | 3.45 | −0.25 1.55 −3.08 | 0.19 |
| Po80 | 3.73 | −3.11 −2.04 0.22 | 0.08 |
| Tl19 | 3.75 | −0.24 −2.17 3.05 | 1.04 |
| Po56 | 3.91 | 3.36 −1.99 0.16 | 0.15 |
| Po35 | 4.08 | 1.45 1.04 3.68 | 0.05 |
| Po47 | 4.21 | −1.85 0.99 3.65 | 0.09 |
| Po42 | 4.49 | 2.98 1.71 −2.89 | 0.09 |
| Po50 | 4.69 | −1.25 4.52 0.26 | 0.14 |

E_defect − E_perfect = −3871.5021 − (−3822.1692) = −49.333 eV.

With the second sampling of k the same atoms gave this.

```
   1 F= -.38705593E+04 E0= -.38704824E+04  d E =-.153659E+00
```

There the difference is −3870.4824 − (−3821.1209) = −49.362 eV, which is the one used, as that mesh is denser. The error bar is √(0.029² + 0.002²), which is rounded to 0.03 eV.

Against the pure elements, E_f = −49.362 + (−8.898) − (−59.029) = 0.77 ± 0.03 eV. It becomes 0.77 + (0.08) − (0.08) = 0.77 eV when fixed by the rival phases.

### All the formation energies

| Defect | fixed by the rival phases (eV) | Error bar (eV) |
|---|---|---|
| Tl vacancy | 0.38 | 0.02 |
| Tl interstitial | −0.53 | 0.01 |
| Tl-on-P antisite | 0.96 | 0.04 |
| Tl-on-Po antisite | −0.09 | 0.20 |
| P vacancy | 0.89 | 0.01 |
| P interstitial | 0.63 | 0.11 |
| P-on-Tl antisite | 1.12 | 0.08 |
| P-on-Po antisite | 0.79 | 0.02 |
| Po interstitial | −0.04 | 0.04 |
| Po-on-Tl antisite | 0.25 | 0.02 |
| Po-on-P antisite | 0.77 | 0.03 |

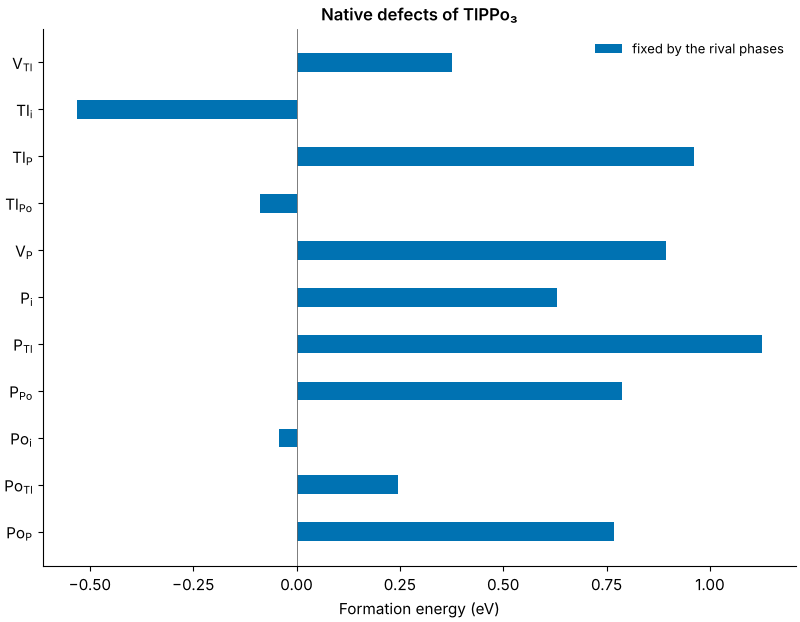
Each defect's formation energy at the chemical potentials that the neighbouring phases fix. V is a vacancy. A subscript i marks an interstitial. A pair of elements is an atom of the first on a site of the second.

### Disorder that keeps the composition

A set of defects that keeps the composition has an energy that depends on no chemical potential. Its members are far apart. In its error bar their changes with k add with their signs.

| Set | Defects | Their E_f against the pure elements (eV) | Sum (eV) | For each defect (eV) |
|---|---|---|---|---|
| Tl Frenkel pair | Tl vacancy, Tl interstitial | (0.72) + (−0.87) | −0.16 ± 0.03 | −0.08 |
| Tl–Po exchange | Tl-on-Po antisite, Po-on-Tl antisite | (−0.51) + (0.67) | 0.16 ± 0.22 | 0.08 |
| P Frenkel pair | P vacancy, P interstitial | (0.81) + (0.71) | 1.52 ± 0.12 | 0.76 |
| P–Po exchange | P-on-Po antisite, Po-on-P antisite | (0.79) + (0.77) | 1.56 ± 0.05 | 0.78 |
| Tl–P exchange | Tl-on-P antisite, P-on-Tl antisite | (0.54) + (1.55) | 2.09 ± 0.11 | 1.04 |

### Limits

The supercell has 80 atoms, and no larger one was tried. Each kind was calculated on one site, from one start. Clusters and impurities are left out, so the cheapest defect is only that among defects of single atoms. The crystal has covalent P–P bonds, so a defect of a whole bonded group, which wasn't tried, could be cheaper. The diagrams, the sets and the equilibrium lack the Po vacancy at 0, for which no run reached a usable energy. The Po vacancy has no usable state. The error bars cover the k-points, and the unfinished relaxation, and leave out the cell's size, the functional and any lower minimum that no start found.
